# Simulated properties of Lu3B8Sb5O24, polymorph S11 (part 2 of 3)

The nominal charges in Lu3B8Sb5O24 are Lu +3, B +3, Sb +3 and O -2. A structure search gave the polymorphs and their orderings their names. “The learned potential” is the interatomic potential of that search. PET-MAD and PET-OMat are open learned potentials, and are named wherever they're used. Our DFT code, like VASP, is a plane-wave DFT code. These logs supplement a report on the compound, whose other calculations supply the inputs that aren't derived here.

S11, an ordered state, as relaxed in r²SCAN+rVV10 with no U, in fractional coordinates:
P1; a 8.079, b 8.090, c 8.269, α 72.2, β 72.6, γ 72.1
Lu 0.083 0.514 0.059
Lu 0.082 0.029 0.541
Lu 0.013 0.542 0.577
B 0.272 0.783 0.287
B 0.278 0.306 0.297
B 0.819 0.804 0.297
B 0.814 0.307 0.294
B 0.820 0.807 0.788
B 0.271 0.787 0.784
B 0.291 0.311 0.783
B 0.805 0.305 0.792
Sb 0.517 0.080 0.040
Sb 0.593 0.556 0.030
Sb 0.039 0.018 0.046
Sb 0.585 0.046 0.530
Sb 0.502 0.563 0.544
O 0.305 0.636 0.903
O 0.736 0.177 0.924
O 0.657 0.791 0.906
O 0.135 0.312 0.900
O 0.273 0.882 0.117
O 0.940 0.782 0.140
O 0.975 0.207 0.316
O 0.725 0.979 0.301
O 0.161 0.462 0.320
O 0.349 0.302 0.119
O 0.442 0.683 0.312
O 0.807 0.458 0.152
O 0.316 0.155 0.422
O 0.795 0.670 0.439
O 0.122 0.795 0.415
O 0.648 0.282 0.401
O 0.452 0.197 0.807
O 0.753 0.482 0.805
O 0.293 0.437 0.623
O 0.342 0.798 0.608
O 0.976 0.686 0.801
O 0.938 0.272 0.653
O 0.156 0.950 0.812
O 0.816 0.955 0.647
Lu has 7 O at 2.19–2.43 Å; B has 3 O at 1.33–1.41 Å; Sb has 3 or 4 O at 2.00–2.41 Å.
By those neighbours, the Lu polyhedra share corners with one another and form sheets; no two B share an anion; no two Sb share an anion. All the bonds between cations and anions together form a three-dimensional network.

A calculation below may use another cell or other axes, or relax the structure again.

## NMR shieldings of Lu3B8Sb5O24, polymorph S11

A magnetic field drives currents in the electrons, whose own field at a nucleus is −σB. The shielding tensor σ has principal values σ₁₁ ≤ σ₂₂ ≤ σ₃₃. Their mean is the isotropic shielding, which places a line under fast spinning. The span σ₃₃ − σ₁₁ and the skew, 3(mean − σ₂₂)/span, give the shape of a powder's line at rest. A spectrum shows shifts and not shieldings, δ = σ(reference) − σ, so each reference here is calculated too.

VASP finds the currents by linear response with gauge-including projectors (GIPAW), at a cutoff of 600 eV and with scalar relativity. It has that response neither for hybrids nor with the kinetic-energy density, so the functional is r²SCAN-L, the form of r²SCAN that takes the density's Laplacian in its place, on the structures as r²SCAN+rVV10 relaxed them. Its gaps are too narrow, which tends to stretch the differences between sites. The k-meshes are moved off Γ, which makes them converge faster, and each crystal is run on two. Their difference is the error bar, which leaves out the functional's error, vibrations and spin–orbit coupling. That last omission matters at and beside Sb.

VASP lists each atom's tensor without and with the field of the sample's own magnetisation. The first is used here, and that field is added for a sphere from the valence electrons' susceptibility, since spherical cores add nothing to another nucleus's isotropic shielding. VASP has two approximations to that susceptibility, and this is the one called vGv, whereas its own second column takes pGv. The tensors are then averaged over the crystal's symmetry, of which VASP may use only a part.

Polymorph S11 has the space group P1 and 40 atoms in its cell.

For reference, LuB3O6, Sb2O3 and LuBO3 are relaxed in the same way and put through the same calculation. They made up the lowest mixture of competing phases at 0 K in the learned potential of the structure search. DFT may favour another mixture, so a sample that split could hold other phases, with other spectra.

### Lu3B8Sb5O24, polymorph S11

Within 0.02 Å its space group is P1, and its cell of 40 atoms has these vectors in Å, which fix x, y and z: a₁ = (8.0787, 0.0000, 0.0000); a₂ = (2.4858, 7.6986, 0.0000); a₃ = (2.4748, 1.8510, 7.6699). Each atom's number in VASP's tables for this cell (a supercell has its own), its site and its fractional coordinates are:

```
  1 B1    0.27214 0.78304 0.28705
  2 B2    0.27823 0.30582 0.29669
  3 B3    0.81861 0.80413 0.29713
  4 B4    0.81353 0.30710 0.29429
  5 B5    0.81971 0.80733 0.78837
  6 B6    0.27075 0.78725 0.78412
  7 B7    0.29065 0.31118 0.78264
  8 B8    0.80494 0.30503 0.79160
  9 O1    0.30542 0.63593 0.90332
 10 O2    0.73610 0.17676 0.92446
 11 O3    0.65746 0.79110 0.90559
 12 O4    0.13475 0.31220 0.90008
 13 O5    0.27343 0.88245 0.11743
 14 O6    0.94003 0.78244 0.14001
 15 O7    0.97474 0.20651 0.31575
 16 O8    0.72512 0.97879 0.30127
 17 O9    0.16091 0.46240 0.32022
 18 O10   0.34895 0.30224 0.11939
 19 O11   0.44170 0.68274 0.31170
 20 O12   0.80690 0.45756 0.15249
 21 O13   0.31620 0.15498 0.42187
 22 O14   0.79488 0.66957 0.43857
 23 O15   0.12192 0.79484 0.41523
 24 O16   0.64817 0.28240 0.40091
 25 O17   0.45171 0.19671 0.80726
 26 O18   0.75292 0.48196 0.80475
 27 O19   0.29329 0.43708 0.62282
 28 O20   0.34152 0.79766 0.60753
 29 O21   0.97575 0.68559 0.80128
 30 O22   0.93845 0.27189 0.65251
 31 O23   0.15632 0.94967 0.81244
 32 O24   0.81551 0.95451 0.64695
 33 Sb1   0.51703 0.07962 0.04014
 34 Sb2   0.59343 0.55634 0.02956
 35 Sb3   0.03909 0.01823 0.04595
 36 Sb4   0.58496 0.04610 0.52961
 37 Sb5   0.50229 0.56303 0.54361
 38 Lu1   0.08292 0.51361 0.05868
 39 Lu2   0.08155 0.02939 0.54139
 40 Lu3   0.01348 0.54197 0.57673
```

| Site | Atoms in the cell | Neighbours (within 1.2 times either atom's nearest, as they are or scaled by covalent radii, with no atom but hydrogen between; a cation among anions lists only those) |
| --- | --- | --- |
| B1 | 1 | 3 O at 1.35–1.40 Å |
| B2 | 1 | 3 O at 1.36–1.41 Å |
| B3 | 1 | 3 O at 1.34–1.40 Å |
| B4 | 1 | 3 O at 1.34–1.41 Å |
| B5 | 1 | 3 O at 1.35–1.39 Å |
| B6 | 1 | 3 O at 1.33–1.40 Å |
| B7 | 1 | 3 O at 1.34–1.40 Å |
| B8 | 1 | 3 O at 1.35–1.39 Å |
| O1 | 1 | 1 B at 1.33 Å; 1 Lu at 2.19 Å |
| O2 | 1 | 1 B at 1.37 Å; 1 Sb at 2.01 Å |
| O3 | 1 | 1 B at 1.39 Å; 1 Sb at 2.01 Å |
| O4 | 1 | 1 B at 1.34 Å; 1 Lu at 2.26 Å |
| O5 | 1 | 1 B at 1.39 Å; 1 Sb at 2.03 Å |
| O6 | 1 | 1 B at 1.40 Å; 1 Sb at 2.13 Å; 1 Lu at 2.32 Å |
| O7 | 1 | 1 B at 1.34 Å; 1 Lu at 2.20 Å |
| O8 | 1 | 1 B at 1.39 Å; 1 Sb at 2.03 Å |
| O9 | 1 | 1 B at 1.36 Å; 2 Lu at 2.28–2.31 Å |
| O10 | 1 | 1 B at 1.41 Å; 1 Sb at 2.05 Å; 1 Lu at 2.38 Å |
| O11 | 1 | 1 B at 1.40 Å; 1 Sb at 2.00 Å |
| O12 | 1 | 1 B at 1.41 Å; 1 Sb at 2.09 Å; 1 Lu at 2.27 Å |
| O13 | 1 | 1 B at 1.36 Å; 1 Lu at 2.25 Å; 1 Sb at 2.41 Å |
| O14 | 1 | 1 B at 1.34 Å; 1 Lu at 2.20 Å |
| O15 | 1 | 1 B at 1.35 Å; 2 Lu at 2.33–2.34 Å |
| O16 | 1 | 1 B at 1.40 Å; 1 Sb at 2.02 Å |
| O17 | 1 | 1 B at 1.38 Å; 1 Sb at 2.02 Å |
| O18 | 1 | 1 B at 1.39 Å; 1 Sb at 2.06 Å; 1 Lu at 2.43 Å |
| O19 | 1 | 1 B at 1.40 Å; 1 Sb at 2.08 Å; 1 Lu at 2.26 Å |
| O20 | 1 | 1 B at 1.39 Å; 1 Sb at 2.06 Å; 1 Lu at 2.42 Å |
| O21 | 1 | 1 B at 1.35 Å; 2 Lu at 2.38–2.40 Å |
| O22 | 1 | 1 B at 1.35 Å; 2 Lu at 2.26–2.30 Å |
| O23 | 1 | 1 B at 1.40 Å; 1 Sb at 2.04 Å; 1 Lu at 2.34 Å |
| O24 | 1 | 1 B at 1.39 Å; 1 Sb at 2.18 Å; 1 Lu at 2.26 Å |
| Sb1 | 1 | 3 O at 2.01–2.05 Å |
| Sb2 | 1 | 3 O at 2.01–2.09 Å |
| Sb3 | 1 | 3 O at 2.03–2.13 Å |
| Sb4 | 1 | 4 O at 2.02–2.41 Å |
| Sb5 | 1 | 3 O at 2.00–2.08 Å |
| Lu1 | 1 | 7 O at 2.19–2.40 Å |
| Lu2 | 1 | 7 O at 2.20–2.42 Å |
| Lu3 | 1 | 7 O at 2.20–2.43 Å |

The main mesh makes the crystal repeat after at least 16.2 Å, with 8 k-points. On it r²SCAN-L's least direct gap is 4.07 eV. The ground state ran out of cycles before it met its tolerance, and is used because its last five changed the energy by at most 0.36 μeV per atom. VASP's susceptibility, in 10⁻⁶ cm³ per mole of cells, and its tensors, in ppm, are:

```
Approximate magnetic susceptibility, vGv (10^-6 cm^3/mole)
     1       -262.171636         -4.995531         -6.392238
     2         -5.119809       -249.776509         -5.227400
     3         -6.266094         -5.279520       -249.721361

CSA tensor (J. Mason, Solid State Nucl. Magn. Reson. 2, 285 (1993))
  for chemical shielding  (including the isotropic core contribution)
  BDIR labels direction of applied magnetic field (i.e. B0)
  For BDIR==1, B0 along x-axis, etc.
  Induced field listed along cartesian directions for each BDIR
 ------------------------------------------------------------------------------------------
                 EXCLUDING G=0 CONTRIBUTION              INCLUDING G=0 CONTRIBUTION
 ------------------------------------------------------------------------------------------
  ion  BDIR            X           Y           Z                X           Y           Z
          (   iso_shield        span        skew ) (   iso_shield        span        skew )
 ------------------------------------------------------------------------------------------
    1     1      75.0645      2.1130    -11.0107          84.1246      2.0950    -10.9732
          2       1.4806     72.0867      5.4784           1.4169     80.8461      5.4823
          3     -10.8279      5.5750     79.7197         -10.7723      5.5580     88.5861
          (      75.6236     25.8091      0.1517 ) (      84.5189     25.7234      0.1618 )
    2     1      76.3069     -2.7395      1.9691          85.3670     -2.7575      2.0066
          2      -2.4027     84.9369     -7.9671          -2.4663     93.6963     -7.9632
          3       2.9404     -8.3346     61.0549           2.9960     -8.3517     69.9213
          (      74.0996     29.9082     -0.1506 ) (      82.9949     29.8786     -0.1628 )
    3     1      74.0058      2.2127      1.9538          83.0659      2.1948      1.9913
          2       5.0890     70.0102    -10.6515           5.0253     78.7695    -10.6476
          3       0.8128     -8.8532     79.3759           0.8684     -8.8703     88.2423
          (      74.4640     22.9774     -0.1009 ) (      83.3592     22.9945     -0.1191 )
    4     1      86.4750    -11.5364      4.7126          95.5351    -11.5544      4.7500
          2     -11.1478     75.9880      4.5628         -11.2115     84.7474      4.5667
          3       3.6383      4.8127     64.8941           3.6939      4.7956     73.7605
          (      75.7857     33.4567      0.2240 ) (      84.6810     33.6428      0.2276 )
    5     1      77.4664     -9.1754      6.2398          86.5265     -9.1934      6.2773
          2      -8.2893     79.9905      2.5620          -8.3530     88.7499      2.5659
          3       3.9941      3.3161     66.4672           4.0497      3.2990     75.3336
          (      74.6413     25.5054      0.0526 ) (      83.5366     25.5956      0.0524 )
    6     1      74.5966      3.0477      2.7184          83.6567      3.0297      2.7559
          2       2.6221     75.5814    -16.2012           2.5584     84.3408    -16.1973
          3       4.9393    -14.8428     76.2052           4.9949    -14.8599     85.0716
          (      75.4611     32.5015     -0.0477 ) (      84.3564     32.5048     -0.0604 )
    7     1      80.8531      0.7887    -10.8633          89.9132      0.7707    -10.8258
          2      -1.4737     71.7626      8.9076          -1.5374     80.5220      8.9116
          3      -8.8789      8.2711     72.6863          -8.8233      8.2540     81.5527
          (      75.1007     28.0259      0.0030 ) (      83.9960     28.0610      0.0080 )
    8     1      79.3265     -4.3019     -4.9016          88.3866     -4.3199     -4.8641
          2      -4.0793     68.1893      4.8752          -4.1430     76.9487      4.8791
          3      -1.4346      3.0913     82.5991          -1.3790      3.0743     91.4655
          (      76.7050     19.9979     -0.1285 ) (      85.6003     20.1215     -0.1493 )
    9     1     148.0548     58.2788    -13.2351         157.1149     58.2608    -13.1976
          2      58.6434     13.4629     -6.5146          58.5797     22.2223     -6.5107
          3      -7.0876    -13.8711     45.7480          -7.0321    -13.8882     54.6144
          (      69.0886    180.3187      0.4000 ) (      77.9839    180.4880      0.3998 )
   10     1     149.3308     20.7748     19.2046         158.3909     20.7568     19.2421
          2      22.8586     61.5400     -2.2413          22.7950     70.2993     -2.2374
          3      29.7083    -16.6027    101.5408          29.7638    -16.6197    110.4072
          (     104.1372    110.8117      0.1560 ) (     113.0325    111.0545      0.1572 )
   11     1     120.9448     53.9866     -4.7491         130.0049     53.9686     -4.7116
          2      22.6401    116.8804     32.4708          22.5764    125.6398     32.4747
          3      15.2615     33.9272    110.2151          15.3171     33.9102    119.0815
          (     116.0135    101.9199      0.1866 ) (     124.9087    101.8795      0.1863 )
   12     1      77.8154     91.7838     -8.7662          86.8755     91.7658     -8.7287
          2      99.3202    101.6745     34.3106          99.2565    110.4338     34.3145
          3       4.9367     47.2572     62.9516           4.9922     47.2402     71.8180
          (      80.8138    210.0565      0.2005 ) (      89.7091    209.9428      0.2011 )
   13     1      86.6057     17.9255    -10.5593          95.6658     17.9075    -10.5218
          2      23.4122     91.4233     10.6425          23.3485    100.1826     10.6464
          3      18.7557     -4.7879     88.7473          18.8113     -4.8050     97.6137
          (      88.9254     42.7691      0.0846 ) (      97.8207     42.6705      0.0876 )
   14     1     120.5963     42.8902     38.5695         129.6564     42.8722     38.6070
          2      23.6859     99.1209     14.8887          23.6222    107.8803     14.8926
          3      26.5113     13.0363     74.0969          26.5668     13.0192     82.9633
          (      97.9380    101.9490      0.5935 ) (     106.8333    102.0175      0.5940 )
   15     1      77.9593     -3.7655     83.5769          87.0194     -3.7835     83.6144
          2      14.3823     93.9442     41.4888          14.3187    102.7036     41.4927
          3      80.5908     24.7519     75.6244          80.6464     24.7349     84.4908
          (      82.5093    178.2208     -0.0905 ) (      91.4046    178.2785     -0.0895 )
   16     1      96.7764      2.3832     13.6902         105.8365      2.3652     13.7277
          2       2.6876     90.8726     27.7211           2.6239     99.6320     27.7250
          3       6.8946      7.4591     73.2880           6.9501      7.4420     82.1544
          (      86.9790     46.8456     -0.3503 ) (      95.8743     46.9089     -0.3541 )
   17     1     138.5151     60.3461      5.6642         147.5752     60.3281      5.7017
          2      55.3996     44.6040     24.4264          55.3359     53.3634     24.4303
          3      -2.4988     20.8174     51.1967          -2.4432     20.8004     60.0631
          (      78.1053    159.3119      0.3549 ) (      87.0006    159.4264      0.3555 )
   18     1     124.5688     23.5577      5.3577         133.6289     23.5397      5.3952
          2      28.2826     90.7105      7.5244          28.2189     99.4699      7.5283
          3      -7.4352      8.1101     27.5820          -7.3796      8.0931     36.4484
          (      80.9538    112.2390      0.0854 ) (      89.8491    112.3267      0.0864 )
   19     1     116.7494     16.3507     37.0148         125.8095     16.3327     37.0523
          2      22.9622    139.6342     20.2951          22.8985    148.3936     20.2990
          3      16.6440     17.3796     89.2014          16.6996     17.3625     98.0678
          (     115.1950     91.1791      0.1712 ) (     124.0903     91.1562      0.1687 )
   20     1     106.9201     24.0518     28.2893         115.9802     24.0338     28.3268
          2      23.2826    108.6673     33.4365          23.2189    117.4267     33.4404
          3      33.4872     44.1527     71.5007          33.5427     44.1357     80.3671
          (      95.6960    116.0032      0.2909 ) (     104.5913    116.0467      0.2888 )
   21     1     150.6959     51.0472      1.4371         159.7560     51.0292      1.4746
          2      51.1918     32.3143    -13.8386          51.1282     41.0737    -13.8347
          3       3.5523     -1.7517     43.6196           3.6079     -1.7688     52.4860
          (      75.5433    158.4845      0.5652 ) (      84.4386    158.6668      0.5650 )
   22     1     142.9679     14.2102     58.5457         152.0280     14.1922     58.5832
          2      23.6396     38.2701    -16.7344          23.5760     47.0295    -16.7304
          3      57.6306     -6.2057     21.6160          57.6862     -6.2228     30.4824
          (      67.6180    176.2184      0.4068 ) (      76.5133    176.4163      0.4084 )
   23     1      77.0522     75.5636    -16.2216          86.1123     75.5456    -16.1841
          2      81.3815    128.9055     15.9303          81.3179    137.6649     15.9343
          3     -18.7877     27.7432     70.8439         -18.7321     27.7261     79.7103
          (      92.2672    177.5385      0.1719 ) (     101.1625    177.3616      0.1727 )
   24     1     101.5200     53.6661    -17.3771         110.5801     53.6482    -17.3396
          2      32.8473    131.6652     20.8301          32.7836    140.4246     20.8340
          3      -3.3722     32.6048    111.5217          -3.3166     32.5878    120.3881
          (     114.9023    108.0923     -0.0870 ) (     123.7976    107.9233     -0.0867 )
   25     1     123.7116      3.5741     44.9840         132.7717      3.5561     45.0215
          2      19.1310    104.5427     11.0122          19.0674    113.3021     11.0161
          3      11.3382     13.5220     83.4791          11.3938     13.5050     92.3455
          (     103.9111     76.4538      0.1817 ) (     112.8064     76.5829      0.1835 )
   26     1     105.3780    -21.3909     51.2990         114.4381    -21.4089     51.3365
          2     -15.7700     87.8309     10.4633         -15.8336     96.5903     10.4672
          3      43.7472     -9.1886     97.0766          43.8027     -9.2057    105.9430
          (      96.7618    102.8076      0.2098 ) (     105.6571    102.9490      0.2131 )
   27     1     124.7130     32.0626     22.8914         133.7731     32.0446     22.9289
          2      46.2757    100.7963     41.8959          46.2120    109.5557     41.8999
          3      20.8274     29.3295     82.4046          20.8830     29.3125     91.2710
          (     102.6380    117.3127      0.5027 ) (     111.5333    117.3778      0.5016 )
   28     1     111.2042     17.6912    -14.9652         120.2643     17.6732    -14.9277
          2      11.4911     81.1132     -7.1475          11.4275     89.8726     -7.1436
          3      -9.3905     16.9922     80.0665          -9.3349     16.9751     88.9329
          (      90.7946     52.0180      0.3099 ) (      99.6899     52.0922      0.3144 )
   29     1     107.9260     21.0162     73.9586         116.9861     20.9982     73.9961
          2      37.4913    106.7432     52.5939          37.4277    115.5026     52.5978
          3      73.4834     36.1484     61.9855          73.5390     36.1314     70.8519
          (      92.2182    188.1251      0.1818 ) (     101.1135    188.1820      0.1818 )
   30     1     125.6042     -4.2793     62.6350         134.6643     -4.2973     62.6725
          2     -13.5618     62.4325     12.2656         -13.6255     71.1919     12.2695
          3      61.5750     14.2674     66.9291          61.6305     14.2504     75.7955
          (      84.9886    143.5918      0.3414 ) (      93.8839    143.7859      0.3432 )
   31     1     160.6268     30.7275      9.4343         169.6869     30.7095      9.4718
          2      24.1860    102.0004     35.9034          24.1223    110.7598     35.9073
          3      -5.2806     24.2981    102.3473          -5.2250     24.2810    111.2137
          (     121.6582    105.8795     -0.0247 ) (     130.5535    106.0171     -0.0235 )
   32     1     103.1289     37.4908     28.0289         112.1890     37.4728     28.0664
          2      40.4325     96.9942     26.1397          40.3688    105.7536     26.1437
          3      41.9425     38.9880     49.8309          41.9981     38.9710     58.6973
          (      83.3180    130.8224      0.5123 ) (      92.2133    130.8760      0.5110 )
   33     1    2538.3555    -16.8019     24.1325        2547.4156    -16.8199     24.1700
          2      27.4682   2913.9783   -334.1524          27.4046   2922.7377   -334.1485
          3     -70.1801   -192.1921   2637.7665         -70.1245   -192.2092   2646.6329
          (    2696.7001    599.4286      0.7725 ) (    2705.5954    599.3620      0.7718 )
   34     1    2915.0363     92.9328   -261.1482        2924.0964     92.9148   -261.1107
          2     -12.9934   2513.0444    -44.7115         -13.0570   2521.8037    -44.7076
          3    -200.8706   -128.0728   2550.9336        -200.8150   -128.0898   2559.8000
          (    2659.6714    634.5705      0.5732 ) (    2668.5667    634.6769      0.5733 )
   35     1    2627.9945   -175.7535    -23.9742        2637.0546   -175.7715    -23.9367
          2    -162.8587   2934.1710     34.9180        -162.9224   2942.9304     34.9219
          3     106.2271    -53.8234   2543.0686         106.2827    -53.8404   2551.9350
          (    2701.7447    497.6178      0.7254 ) (    2710.6400    497.5807      0.7251 )
   36     1    2677.5876     56.5929   -301.1090        2686.6477     56.5749   -301.0715
          2     -46.8177   2511.6153     17.9187         -46.8814   2520.3746     17.9226
          3    -255.7160   -113.0691   2769.5236        -255.6604   -113.0862   2778.3900
          (    2652.9088    577.0000      0.7015 ) (    2661.8041    576.9267      0.7020 )
   37     1    2864.8701   -217.9730    172.3983        2873.9302   -217.9910    172.4358
          2    -188.5702   2518.5407   -125.4655        -188.6338   2527.3001   -125.4616
          3      57.3937    -55.3105   2537.9443          57.4493    -55.3275   2546.8107
          (    2640.4517    590.6641      0.6773 ) (    2649.3470    590.9249      0.6772 )
   38     1    6508.5025    141.3563    -66.4619        6517.5626    141.3383    -66.4244
          2     177.2903   6330.5407     36.7237         177.2267   6339.3001     36.7276
          3    -105.5560     67.7656   6448.3331        -105.5004     67.7485   6457.1995
          (    6429.1254    413.2387     -0.2669 ) (    6438.0207    413.2726     -0.2665 )
   39     1    6468.2641     84.8399    -50.9788        6477.3242     84.8220    -50.9413
          2     125.1830   6304.3736    -65.5764         125.1193   6313.1330    -65.5725
          3     -79.3064    -16.4885   6358.0894         -79.2508    -16.5056   6366.9558
          (    6376.9090    297.7748      0.4891 ) (    6385.8043    297.8648      0.4887 )
   40     1    6522.6817     -2.8240    115.6673        6531.7418     -2.8420    115.7048
          2     -32.7926   6401.2928     12.3170         -32.8562   6410.0521     12.3209
          3     148.4433    -33.2248   6355.1395         148.4989    -33.2418   6364.0059
          (    6426.3713    314.9444      0.2595 ) (    6435.2666    315.1315      0.2607 )
```

The susceptibility's mean is -253.9. For a cell of 477.0 Å³ that is -0.884×10⁻⁶ by volume, so the sample's own field adds −(8π/3) × (-0.884) = 7.40 ppm. Atom 1's tensor without that term has the diagonal 75.06, 72.09, 79.72, whose mean is 75.62. With the term, and averaged over like atoms, B1 has 83.03 ppm. Like atoms differ by at most 0.00 ppm before they are averaged.

| Site | σ₁₁ | σ₂₂ | σ₃₃ | Isotropic |
| --- | --- | --- | --- | --- |
| B1 | 70.7 | 81.9 | 96.4 | 83.0 |
| B2 | 65.7 | 83.3 | 95.5 | 81.5 |
| B3 | 69.9 | 83.0 | 92.7 | 81.9 |
| B4 | 67.5 | 80.9 | 101.2 | 83.2 |
| B5 | 69.3 | 81.9 | 94.9 | 82.0 |
| B6 | 66.3 | 83.7 | 98.6 | 82.9 |
| B7 | 68.3 | 82.7 | 96.4 | 82.5 |
| B8 | 73.6 | 85.2 | 93.5 | 84.1 |
| O1 | -1.8 | 52.4 | 178.9 | 76.5 |
| O2 | 58.9 | 105.5 | 170.2 | 111.5 |
| O3 | 75.5 | 116.9 | 177.9 | 123.4 |
| O4 | -9.9 | 74.0 | 200.5 | 88.2 |
| O5 | 75.5 | 94.9 | 118.6 | 96.3 |
| O6 | 64.3 | 85.0 | 166.8 | 105.3 |
| O7 | -2.0 | 95.1 | 176.7 | 89.9 |
| O8 | 68.0 | 99.8 | 115.4 | 94.4 |
| O9 | 15.1 | 66.5 | 174.9 | 85.5 |
| O10 | 33.7 | 85.0 | 146.4 | 88.4 |
| O11 | 79.4 | 117.3 | 171.1 | 122.6 |
| O12 | 50.5 | 91.8 | 167.0 | 103.1 |
| O13 | 18.5 | 52.9 | 177.4 | 82.9 |
| O14 | -1.3 | 50.9 | 175.4 | 75.0 |
| O15 | 16.0 | 89.3 | 193.7 | 99.7 |
| O16 | 66.7 | 125.3 | 175.0 | 122.3 |
| O17 | 75.2 | 106.5 | 152.3 | 111.3 |
| O18 | 56.2 | 96.9 | 159.3 | 104.2 |
| O19 | 61.0 | 90.3 | 178.9 | 110.0 |
| O20 | 74.7 | 92.8 | 127.1 | 98.2 |
| O21 | 11.1 | 88.1 | 199.7 | 99.6 |
| O22 | 28.6 | 76.0 | 172.7 | 92.4 |
| O23 | 75.4 | 129.8 | 181.9 | 129.1 |
| O24 | 36.2 | 68.3 | 167.6 | 90.7 |
| Sb1 | 2481.7 | 2549.9 | 3080.7 | 2704.1 |
| Sb2 | 2410.6 | 2545.6 | 3045.0 | 2667.1 |
| Sb3 | 2520.3 | 2589.2 | 3017.9 | 2709.1 |
| Sb4 | 2439.6 | 2525.2 | 3016.1 | 2660.3 |
| Sb5 | 2419.3 | 2514.3 | 3010.0 | 2647.9 |
| Lu1 | 6211.4 | 6473.3 | 6624.9 | 6436.5 |
| Lu2 | 6259.5 | 6335.8 | 6557.5 | 6384.3 |
| Lu3 | 6289.7 | 6406.5 | 6605.1 | 6433.8 |

The coarser mesh makes the crystal repeat after at least 8.1 Å, with 1 k-points. On it r²SCAN-L's least direct gap is 4.17 eV. VASP's susceptibility, in 10⁻⁶ cm³ per mole of cells, and its tensors, in ppm, are:

```
Approximate magnetic susceptibility, vGv (10^-6 cm^3/mole)
     1       -269.655504          9.433619         -4.680269
     2          5.503872       -278.422012         -0.264055
     3         -5.150217          1.806893       -281.014269

CSA tensor (J. Mason, Solid State Nucl. Magn. Reson. 2, 285 (1993))
  for chemical shielding  (including the isotropic core contribution)
  BDIR labels direction of applied magnetic field (i.e. B0)
  For BDIR==1, B0 along x-axis, etc.
  Induced field listed along cartesian directions for each BDIR
 ------------------------------------------------------------------------------------------
                 EXCLUDING G=0 CONTRIBUTION              INCLUDING G=0 CONTRIBUTION
 ------------------------------------------------------------------------------------------
  ion  BDIR            X           Y           Z                X           Y           Z
          (   iso_shield        span        skew ) (   iso_shield        span        skew )
 ------------------------------------------------------------------------------------------
    1     1      73.3054      2.6866    -12.5844          82.8817      2.2522    -12.5814
          2       3.7890     73.3600      7.7520           3.4831     83.4437      8.0602
          3      -9.9825      5.4842     79.6451         -10.0348      5.6272     89.6740
          (      75.4369     27.8874     -0.0838 ) (      85.3331     28.0670     -0.0559 )
    2     1      75.8986     -4.0408      3.1665          85.4748     -4.4751      3.1696
          2      -4.5340     90.0254     -2.5049          -4.8399    100.1090     -2.1967
          3       3.9695     -5.9447     65.5478           3.9172     -5.8018     75.5767
          (      77.1573     28.0697      0.2123 ) (      87.0535     28.1511      0.2595 )
    3     1      71.9081      2.2588     -1.3612          81.4844      1.8244     -1.3582
          2       1.1273     76.2075     -6.2962           0.8214     86.2911     -5.9880
          3      -3.4066     -6.1979     83.5806          -3.4589     -6.0549     93.6095
          (      77.2321     16.3735      0.8303 ) (      87.1283     16.4571      0.7699 )
    4     1      87.3467    -12.4301      6.0061          96.9229    -12.8645      6.0091
          2     -12.5188     78.4062      4.6150         -12.8247     88.4898      4.9232
          3       5.0756      7.6177     66.9019           5.0233      7.7607     76.9308
          (      77.5516     36.2220      0.0834 ) (      87.4478     36.6435      0.0781 )
    5     1      79.2073     -9.0872      7.7722          88.7836     -9.5216      7.7752
          2      -9.4788     81.4420      2.3021          -9.7847     91.5256      2.6104
          3       4.3684      7.1343     65.0747           4.3161      7.2773     75.1036
          (      75.2413     29.8870     -0.1001 ) (      85.1376     30.3982     -0.0848 )
    6     1      71.9144      5.7407      0.5212          81.4907      5.3063      0.5243
          2      -3.0167     82.8226    -13.1236          -3.3226     92.9062    -12.8153
          3       6.7181    -12.9801     84.3298           6.6657    -12.8371     94.3587
          (      79.6889     29.1454      0.5159 ) (      89.5852     28.7600      0.5559 )
    7     1      80.5354     -3.5125     -3.6892          90.1117     -3.9468     -3.6862
          2       0.2404     73.6859      6.9982          -0.0655     83.7695      7.3064
          3      -8.4648      6.0179     75.8498          -8.5171      6.1609     85.8787
          (      76.6904     19.3423      0.1487 ) (      86.5866     19.5804      0.1923 )
    8     1      81.9531     -3.4769     -6.1867          91.5294     -3.9113     -6.1837
          2      -2.8410     66.9343      3.4546          -3.1469     77.0180      3.7629
          3       2.1033      3.1851     81.7453           2.0510      3.3281     91.7741
          (      76.8776     19.2760     -0.4560 ) (      86.7738     19.4705     -0.4328 )
    9     1     182.4702     68.8916    -10.2992         192.0465     68.4572    -10.2962
          2      67.2169   -157.4213   -130.7786          66.9110   -147.3377   -130.4703
          3     -19.2923   -123.5707     27.8905         -19.3447   -123.4277     37.9194
          (      17.6465    435.6062     -0.4012 ) (      27.5427    434.7197     -0.4022 )
   10     1     182.7028      7.4865     44.4246         192.2791      7.0521     44.4277
          2     -16.5769    169.0240     43.1880         -16.8828    179.1076     43.4962
          3      59.8485    109.5576    125.4222          59.7961    109.7006    135.4511
          (     159.0497    190.3340     -0.3684 ) (     168.9459    190.5169     -0.3716 )
   11     1     174.0475     46.7433     -6.1881         183.6238     46.3090     -6.1850
          2       9.5451    110.5589     11.5879           9.2392    120.6425     11.8962
          3      33.1512    -30.5072    154.1889          33.0988    -30.3642    164.2178
          (     146.2651     90.8727     -0.2793 ) (     156.1614     90.0006     -0.2804 )
   12     1     -28.3497    127.9379    -37.9840         -18.7735    127.5036    -37.9810
          2     119.0589     52.0165     19.0616         118.7530     62.1001     19.3698
          3     -73.7037     52.4327     50.5750         -73.7560     52.5757     60.6039
          (      24.7472    282.8310     -0.5145 ) (      34.6435    282.3649     -0.5182 )
   13     1      50.6716      8.6418      7.8046          60.2479      8.2074      7.8076
          2      33.3629    100.5452     63.6802          33.0570    110.6288     63.9884
          3      18.8995     32.1139    138.3775          18.8472     32.2569    148.4064
          (      96.5314    132.4370      0.5633 ) (     106.4277    132.6901      0.5682 )
   14     1     144.4220     50.6280     16.6739         153.9983     50.1937     16.6769
          2      -5.8089    125.0345     81.8551          -6.1148    135.1182     82.1633
          3      44.2835     15.4963    -14.2148          44.2312     15.6393     -4.1859
          (      85.0806    206.7716     -0.4105 ) (      94.9768    206.4185     -0.4167 )
   15     1     -69.1496     57.9983    145.7387         -59.5733     57.5639    145.7417
          2     -59.0150    119.5743    -10.4745         -59.3209    129.6579    -10.1662
          3     139.1738    -44.7222     59.0176         139.1215    -44.5793     69.0464
          (      36.4807    325.8002     -0.6558 ) (      46.3770    325.9507     -0.6563 )
   16     1     161.7377     66.7579     22.5128         171.3140     66.3235     22.5158
          2      -9.7863    199.4251     45.4471         -10.0922    209.5087     45.7553
          3      20.9782    -12.6978     96.3504          20.9259    -12.5548    106.3793
          (     152.5044    130.5482      0.0910 ) (     162.4007    130.3105      0.0888 )
   17     1     103.7281     80.2223     31.8553         113.3044     79.7879     31.8584
          2      27.8578     75.6863     38.1132          27.5519     85.7699     38.4214
          3     -11.8979     66.9530     85.0746         -11.9502     67.0960     95.1034
          (      88.1630    154.5400      0.0799 ) (      98.0592    154.2291      0.0793 )
   18     1     176.7125     31.2513     26.9540         186.2888     30.8169     26.9570
          2      26.7661    114.1337    -12.9321          26.4602    124.2173    -12.6239
          3       9.3023     31.5090    173.4733           9.2500     31.6520    183.5022
          (     154.7732     99.6482     -0.1358 ) (     164.6694     99.0593     -0.1330 )
   19     1     152.4690     24.9796     49.3760         162.0453     24.5452     49.3790
          2      78.3671    151.1592     18.6616          78.0612    161.2428     18.9698
          3      21.0682     13.7423    113.7914          21.0159     13.8853    123.8203
          (     139.1399    128.6504      0.6127 ) (     149.0361    128.0947      0.6141 )
   20     1      71.0333     59.9028     48.9241          80.6096     59.4684     48.9271
          2      28.2016     93.2825     40.3732          27.8957    103.3661     40.6815
          3      37.7389     45.5651     54.8504          37.6866     45.7080     64.8793
          (      73.0554    143.8256      0.7086 ) (      82.9517    143.7996      0.7041 )
   21     1     206.5125     46.1899     -0.2316         216.0888     45.7556     -0.2285
          2      46.1842    -90.7213   -138.9860          45.8783    -80.6377   -138.6777
          3      -5.4021    -97.4551    -28.9165          -5.4544    -97.3121    -18.8876
          (      28.9583    400.7579     -0.2054 ) (      38.8545    399.8880     -0.2059 )
   22     1     192.7218     16.5543     58.3997         202.2981     16.1199     58.4027
          2      24.4719    -80.2374    -75.5286          24.1660    -70.1538    -75.2204
          3      44.7297   -145.3255    -11.6130          44.6774   -145.1825     -1.5841
          (      33.6238    372.9091     -0.2405 ) (      43.5200    372.1671     -0.2396 )
   23     1      99.5571     78.0555     -9.0804         109.1333     77.6211     -9.0773
          2      70.4969    127.4873     29.8828          70.1910    137.5709     30.1911
          3     -43.2748     29.1514    104.5182         -43.3271     29.2943    114.5471
          (     110.5208    169.6551     -0.2040 ) (     120.4171    169.2042     -0.2086 )
   24     1     163.4290      4.6983     24.6734         173.0053      4.2639     24.6764
          2      32.6784    141.8139      3.3917          32.3725    151.8976      3.6999
          3      43.9995     -3.3492    128.3303          43.9472     -3.2062    138.3592
          (     144.5244     85.3283      0.1883 ) (     154.4207     84.7820      0.1863 )
   25     1     204.8241    -19.0123     58.0201         214.4004    -19.4466     58.0232
          2      92.6193    115.7144    -23.9914          92.3134    125.7980    -23.6832
          3     -16.5034     20.4133     91.0316         -16.5557     20.5563    101.0605
          (     137.1900    136.6273      0.6732 ) (     147.0863    135.8286      0.6742 )
   26     1     192.3319     40.4789     36.0508         201.9081     40.0446     36.0538
          2     -36.4456    219.5481    -65.1295         -36.7515    229.6317    -64.8213
          3      63.6534    -24.1684    164.0784          63.6011    -24.0254    174.1073
          (     191.9861    142.3894     -0.3295 ) (     201.8824    142.2022     -0.3216 )
   27     1     101.4866     18.6201     75.8714         111.0628     18.1857     75.8744
          2      72.9736    178.6102     12.3546          72.6676    188.6938     12.6629
          3      49.3952     69.9098     44.8885          49.3428     70.0528     54.9174
          (     108.3284    220.2143      0.1525 ) (     118.2247    220.1304      0.1510 )
   28     1     106.2326      9.2536     25.7630         115.8088      8.8192     25.7661
          2     -20.3981     72.2566     23.2362         -20.7040     82.3402     23.5444
          3       6.4527     28.1760    178.8418           6.4004     28.3190    188.8707
          (     119.1103    122.9650      0.3282 ) (     129.0066    123.2398      0.3293 )
   29     1     115.8494     32.5457     69.1162         125.4257     32.1114     69.1192
          2      -9.5357    100.9153     -8.7560          -9.8416    110.9989     -8.4477
          3      66.5299      2.5536     38.1657          66.4776      2.6966     48.1946
          (      84.9768    158.2947     -0.2910 ) (      94.8731    157.9112     -0.2952 )
   30     1     142.5227     19.1088     53.6899         152.0990     18.6744     53.6929
          2     -24.5915     66.2390    -10.5322         -24.8974     76.3226    -10.2240
          3      70.8717      4.7616    102.1128          70.8194      4.9045    112.1416
          (     103.6248    131.1342      0.8569 ) (     113.5211    130.9144      0.8553 )
   31     1     144.4463     86.0875     -0.9417         154.0226     85.6531     -0.9387
          2      16.1979    115.1155     43.0560          15.8920    125.1991     43.3643
          3     -18.5185     63.7851    136.1799         -18.5709     63.9281    146.2088
          (     131.9139    148.9203     -0.3666 ) (     141.8102    148.6648     -0.3668 )
   32     1      68.9543     83.1639     22.5182          78.5306     82.7296     22.5212
          2      31.8125     45.4923     59.5153          31.5066     55.5759     59.8235
          3      34.1275     41.7872     40.9013          34.0752     41.9302     50.9301
          (      51.7826    159.7718      0.4931 ) (      61.6789    159.4504      0.4925 )
   33     1    2509.3756    -28.8131    -60.9121        2518.9519    -29.2475    -60.9091
          2      -0.0174   2936.1563   -252.3311          -0.3233   2946.2399   -252.0229
          3     -79.9313   -187.0905   2564.8745         -79.9836   -186.9475   2574.9034
          (    2670.1355    626.4115      0.5301 ) (    2680.0317    626.4666      0.5296 )
   34     1    2815.1313     89.6747   -235.5644        2824.7076     89.2404   -235.5614
          2     -40.0444   2384.7387   -101.3541         -40.3503   2394.8223   -101.0458
          3    -240.5393   -133.4307   2477.6998        -240.5916   -133.2877   2487.7286
          (    2559.1899    676.8354      0.4529 ) (    2569.0862    676.3435      0.4527 )
   35     1    2473.1308   -106.9738   -139.5754        2482.7071   -107.4081   -139.5723
          2    -109.5877   2776.9497    -79.3520        -109.8936   2787.0333    -79.0438
          3      62.6818   -175.7284   2470.2150          62.6295   -175.5854   2480.2439
          (    2573.4319    479.6497      0.3969 ) (    2583.3281    479.9572      0.3971 )
   36     1    2702.9591    -16.9144   -276.3420        2712.5354    -17.3488   -276.3389
          2    -108.0593   2416.3012    -39.7328        -108.3652   2426.3848    -39.4246
          3    -215.6169   -120.1252   2673.2609        -215.6692   -119.9823   2683.2897
          (    2597.5071    607.6219      0.3297 ) (    2607.4033    607.5444      0.3292 )
   37     1    2758.9509   -227.9657     56.3663        2768.5271   -228.4001     56.3693
          2    -165.1769   2397.6814   -167.6441        -165.4828   2407.7650   -167.3359
          3     -27.3435   -131.5026   2448.2543         -27.3958   -131.3597   2458.2832
          (    2534.9622    629.9799      0.0907 ) (    2544.8585    629.8642      0.0916 )
   38     1    6422.6958    197.5809   -111.5160        6432.2720    197.1465   -111.5130
          2     146.0314   6159.8897    -80.3932         145.7255   6169.9733    -80.0850
          3    -103.6274   -155.4398   6307.5230        -103.6797   -155.2968   6317.5519
          (    6296.7028    530.0685      0.2998 ) (    6306.5991    529.1572      0.3005 )
   39     1    6318.1344     84.4925   -115.7988        6327.7106     84.0581   -115.7958
          2      19.4611   6161.2923   -139.3822          19.1552   6171.3759   -139.0739
          3     -67.6188   -213.6018   6104.1870         -67.6711   -213.4588   6114.2158
          (    6194.5379    465.2615     -0.1520 ) (    6204.4341    464.5059     -0.1531 )
   40     1    6422.1811    -76.1634    168.2688        6431.7574    -76.5977    168.2718
          2     -65.3791   6242.6587   -129.9106         -65.6850   6252.7423   -129.6024
          3     133.1873    -92.7699   6318.2030         133.1349    -92.6269   6328.2319
          (    6327.6810    418.5684      0.5520 ) (    6337.5772    418.0731      0.5558 )
```

The susceptibility's mean is -276.4. For a cell of 477.0 Å³ that is -0.962×10⁻⁶ by volume, so the sample's own field adds −(8π/3) × (-0.962) = 8.06 ppm. Atom 1's tensor without that term has the diagonal 73.31, 73.36, 79.65, whose mean is 75.44. With the term, and averaged over like atoms, B1 has 83.50 ppm. Like atoms differ by at most 0.00 ppm before they are averaged.

| Site | σ₁₁ | σ₂₂ | σ₃₃ | Isotropic |
| --- | --- | --- | --- | --- |
| B1 | 69.4 | 84.1 | 97.0 | 83.5 |
| B2 | 72.2 | 83.0 | 100.4 | 85.2 |
| B3 | 79.3 | 80.8 | 95.8 | 85.3 |
| B4 | 67.9 | 84.6 | 104.3 | 85.6 |
| B5 | 67.8 | 84.2 | 97.9 | 83.3 |
| B6 | 75.7 | 82.6 | 105.0 | 87.7 |
| B7 | 75.8 | 83.6 | 94.9 | 84.7 |
| B8 | 73.8 | 88.0 | 93.0 | 84.9 |
| O1 | -221.1 | 84.2 | 214.0 | 25.7 |
| O2 | 60.2 | 190.6 | 250.6 | 167.1 |
| O3 | 104.8 | 162.8 | 195.3 | 154.3 |
| O4 | -132.7 | 81.4 | 149.7 | 32.8 |
| O5 | 50.8 | 79.6 | 183.3 | 104.6 |
| O6 | -24.3 | 121.6 | 182.2 | 93.1 |
| O7 | -154.2 | 115.7 | 172.1 | 44.5 |
| O8 | 97.3 | 156.7 | 227.7 | 160.6 |
| O9 | 21.3 | 92.0 | 175.4 | 96.2 |
| O10 | 110.9 | 167.2 | 210.4 | 162.8 |
| O11 | 96.0 | 121.2 | 224.5 | 147.2 |
| O12 | 26.1 | 47.4 | 169.9 | 81.1 |
| O13 | -177.0 | 64.7 | 223.4 | 37.0 |
| O14 | -159.6 | 71.6 | 213.1 | 41.7 |
| O15 | 28.2 | 130.1 | 197.4 | 118.6 |
| O16 | 112.6 | 147.4 | 197.8 | 152.6 |
| O17 | 92.3 | 114.8 | 228.6 | 145.2 |
| O18 | 121.0 | 215.4 | 263.7 | 200.0 |
| O19 | 11.8 | 105.4 | 232.0 | 116.4 |
| O20 | 72.4 | 113.6 | 195.5 | 127.2 |
| O21 | 6.2 | 108.5 | 164.5 | 93.0 |
| O22 | 64.7 | 74.3 | 196.0 | 111.7 |
| O23 | 56.7 | 158.0 | 205.2 | 140.0 |
| O24 | -6.7 | 33.5 | 152.7 | 59.8 |
| Sb1 | 2420.4 | 2567.4 | 3046.8 | 2678.2 |
| Sb2 | 2279.9 | 2465.3 | 2956.5 | 2567.2 |
| Sb3 | 2373.4 | 2517.8 | 2853.2 | 2581.5 |
| Sb4 | 2335.1 | 2539.0 | 2942.6 | 2605.6 |
| Sb5 | 2237.5 | 2523.9 | 2867.6 | 2543.0 |
| Lu1 | 6066.3 | 6252.0 | 6596.0 | 6304.8 |
| Lu2 | 5958.3 | 6226.4 | 6423.1 | 6202.6 |
| Lu3 | 6165.1 | 6258.4 | 6583.7 | 6335.7 |

| Site | Atoms | Isotropic shielding (ppm) | Span (ppm) | Skew |
| --- | --- | --- | --- | --- |
| B1 | 1 | 83.0 ± 0.5 | 25.7 ± 1.9 | +0.13 |
| B2 | 1 | 81.5 ± 3.7 | 29.8 ± 1.6 | -0.18 |
| B3 | 1 | 81.9 ± 3.4 | 22.8 ± 6.3 | -0.15 |
| B4 | 1 | 83.2 ± 2.4 | 33.7 ± 2.7 | +0.20 |
| B5 | 1 | 82.0 ± 1.3 | 25.6 ± 4.5 | +0.01 |
| B6 | 1 | 82.9 ± 4.9 | 32.3 ± 3.0 | -0.08 |
| B7 | 1 | 82.5 ± 2.2 | 28.1 ± 9.0 | -0.03 |
| B8 | 1 | 84.1 ± 0.8 | 19.9 ± 0.7 | -0.17 |
| O1 | 1 | 76.5 ± 50.8 | 180.7 ± 254.5 | +0.40 |
| O2 | 1 | 111.5 ± 55.6 | 111.3 ± 79.1 | +0.16 |
| O3 | 1 | 123.4 ± 30.9 | 102.4 ± 11.8 | +0.19 |
| O4 | 1 | 88.2 ± 55.4 | 210.4 ± 72.0 | +0.20 |
| O5 | 1 | 96.3 ± 8.3 | 43.1 ± 89.4 | +0.10 |
| O6 | 1 | 105.3 ± 12.2 | 102.5 ± 104.0 | +0.60 |
| O7 | 1 | 89.9 ± 45.4 | 178.7 ± 147.6 | -0.09 |
| O8 | 1 | 94.4 ± 66.2 | 47.4 ± 82.9 | -0.34 |
| O9 | 1 | 85.5 ± 10.7 | 159.9 ± 5.7 | +0.36 |
| O10 | 1 | 88.4 ± 74.5 | 112.7 ± 13.3 | +0.09 |
| O11 | 1 | 122.6 ± 24.6 | 91.7 ± 36.9 | +0.17 |
| O12 | 1 | 103.1 ± 22.0 | 116.6 ± 27.3 | +0.29 |
| O13 | 1 | 82.9 ± 45.9 | 158.9 ± 241.5 | +0.57 |
| O14 | 1 | 75.0 ± 33.3 | 176.7 ± 196.0 | +0.41 |
| O15 | 1 | 99.7 ± 18.9 | 177.7 ± 8.5 | +0.17 |
| O16 | 1 | 122.3 ± 30.3 | 108.3 ± 23.1 | -0.08 |
| O17 | 1 | 111.3 ± 33.9 | 77.1 ± 59.2 | +0.19 |
| O18 | 1 | 104.2 ± 95.9 | 103.1 ± 39.6 | +0.21 |
| O19 | 1 | 110.0 ± 6.3 | 117.9 ± 102.3 | +0.50 |
| O20 | 1 | 98.2 ± 29.0 | 52.4 ± 70.8 | +0.31 |
| O21 | 1 | 99.6 ± 6.6 | 188.7 ± 30.4 | +0.18 |
| O22 | 1 | 92.4 ± 19.3 | 144.1 ± 12.8 | +0.34 |
| O23 | 1 | 129.1 ± 10.9 | 106.5 ± 42.1 | -0.02 |
| O24 | 1 | 90.7 ± 30.9 | 131.4 ± 28.0 | +0.51 |
| Sb1 | 1 | 2704.1 ± 25.9 | 599.0 ± 27.4 | +0.77 |
| Sb2 | 1 | 2667.1 ± 99.8 | 634.4 ± 42.1 | +0.57 |
| Sb3 | 1 | 2709.1 ± 127.7 | 497.6 ± 17.8 | +0.72 |
| Sb4 | 1 | 2660.3 ± 54.7 | 576.5 ± 31.0 | +0.70 |
| Sb5 | 1 | 2647.9 ± 104.8 | 590.6 ± 39.4 | +0.68 |
| Lu1 | 1 | 6436.5 ± 131.8 | 413.5 ± 116.1 | -0.27 |
| Lu2 | 1 | 6384.3 ± 181.7 | 298.0 ± 166.9 | +0.49 |
| Lu3 | 1 | 6433.8 ± 98.0 | 315.4 ± 103.3 | +0.26 |

### LuB3O6, a competing phase

Within 0.02 Å its space group is Pnma, and its cell of 160 atoms has these vectors in Å, which fix x, y and z: a₁ = (0.0000, 7.3348, 0.0000); a₂ = (0.0000, 0.0000, 12.0759); a₃ = (15.7396, 0.0000, 0.0000). Each atom's number in VASP's tables for this cell (a supercell has its own), its site and its fractional coordinates are:

```
  1 B1    0.57646 0.64265 0.39058
  2 B2    0.56983 0.81598 0.28222
  3 B1    0.42354 0.14265 0.10942
  4 B2    0.93017 0.81598 0.28222
  5 B3    0.42092 0.51564 0.84891
  6 B1    0.07646 0.35735 0.60942
  7 B4    0.42595 0.15290 0.55567
  8 B4    0.92595 0.65290 0.94433
  9 B2    0.06983 0.31598 0.21778
 10 B5    0.94088 0.17635 0.96673
 11 B3    0.07908 0.98436 0.34891
 12 B2    0.06983 0.18402 0.71778
 13 B3    0.92092 0.01564 0.65109
 14 B6    0.43117 0.87130 0.74107
 15 B4    0.92595 0.84710 0.44433
 16 B3    0.57908 0.01564 0.65109
 17 B2    0.43017 0.31598 0.21778
 18 B1    0.42354 0.35735 0.60942
 19 B4    0.42595 0.34710 0.05567
 20 B1    0.92354 0.64265 0.39058
 21 B6    0.56883 0.12870 0.25893
 22 B5    0.55912 0.32365 0.46673
 23 B3    0.42092 0.98436 0.34891
 24 B4    0.07405 0.15290 0.55567
 25 B4    0.57405 0.84710 0.44433
 26 B4    0.57405 0.65290 0.94433
 27 B3    0.07908 0.51564 0.84891
 28 B6    0.06883 0.62870 0.24107
 29 B5    0.05912 0.67635 0.53327
 30 B3    0.92092 0.48436 0.15109
 31 B5    0.44088 0.67635 0.53327
 32 B2    0.43017 0.18402 0.71778
 33 B6    0.43117 0.62870 0.24107
 34 B5    0.44088 0.82365 0.03327
 35 B6    0.93117 0.37130 0.75893
 36 B3    0.57908 0.48436 0.15109
 37 B4    0.07405 0.34710 0.05567
 38 B1    0.57646 0.85735 0.89058
 39 B6    0.06883 0.87130 0.74107
 40 B5    0.94088 0.32365 0.46673
 41 B2    0.93017 0.68402 0.78222
 42 B1    0.07646 0.14265 0.10942
 43 B2    0.56983 0.68402 0.78222
 44 B5    0.55912 0.17635 0.96673
 45 B6    0.93117 0.12870 0.25893
 46 B1    0.92354 0.85735 0.89058
 47 B6    0.56883 0.37130 0.75893
 48 B5    0.05912 0.82365 0.03327
 49 O1    0.04250 0.38104 0.40267
 50 O2    0.92507 0.76570 0.37136
 51 O1    0.45750 0.38104 0.40267
 52 O3    0.47713 0.26923 0.77780
 53 O4    0.52722 0.79000 0.52381
 54 O5    0.93276 0.12215 0.04799
 55 O6    0.06308 0.56875 0.93226
 56 O5    0.56724 0.12215 0.04799
 57 O2    0.42507 0.26570 0.12864
 58 O4    0.47278 0.21000 0.47619
 59 O7    0.53481 0.57633 0.31424
 60 O8    0.25000 0.45446 0.84278
 61 O5    0.06724 0.62215 0.45201
 62 O9    0.43134 0.60031 0.78233
 63 O10   0.25000 0.39639 0.57688
 64 O3    0.52287 0.73077 0.22220
 65 O3    0.02287 0.26923 0.77780
 66 O4    0.97278 0.71000 0.02381
 67 O9    0.93134 0.10031 0.71766
 68 O7    0.03481 0.07633 0.18575
 69 O2    0.07493 0.23430 0.62864
 70 O3    0.97713 0.76923 0.72220
 71 O5    0.43276 0.62215 0.45201
 72 O6    0.56308 0.43125 0.06774
 73 O9    0.06866 0.60031 0.78233
 74 O11   0.75000 0.90200 0.45112
 75 O6    0.06308 0.93125 0.43226
 76 O4    0.47278 0.29000 0.97619
 77 O12   0.75000 0.35911 0.72404
 78 O2    0.42507 0.23430 0.62864
 79 O1    0.04250 0.11896 0.90267
 80 O13   0.75000 0.63989 0.75452
 81 O3    0.52287 0.76923 0.72220
 82 O2    0.57493 0.73430 0.87136
 83 O8    0.25000 0.04555 0.34278
 84 O1    0.95750 0.61896 0.59733
 85 O6    0.93692 0.06875 0.56774
 86 O5    0.93276 0.37785 0.54799
 87 O14   0.56834 0.06404 0.33710
 88 O10   0.25000 0.10361 0.07688
 89 O14   0.06834 0.56404 0.16290
 90 O9    0.56866 0.39969 0.21766
 91 O7    0.03481 0.42367 0.68575
 92 O4    0.02722 0.21000 0.47619
 93 O11   0.25000 0.09800 0.54888
 94 O14   0.93166 0.06404 0.33710
 95 O7    0.96519 0.92367 0.81424
 96 O9    0.06866 0.89969 0.28233
 97 O1    0.45750 0.11896 0.90267
 98 O1    0.95750 0.88104 0.09733
 99 O6    0.56308 0.06875 0.56774
100 O15   0.75000 0.30229 0.43196
101 O14   0.43166 0.93596 0.66290
102 O14   0.06834 0.93596 0.66290
103 O3    0.97713 0.73077 0.22220
104 O4    0.02722 0.29000 0.97619
105 O14   0.93166 0.43596 0.83710
106 O12   0.25000 0.64089 0.27596
107 O12   0.75000 0.14089 0.22404
108 O9    0.93134 0.39969 0.21766
109 O1    0.54249 0.61896 0.59733
110 O15   0.25000 0.69771 0.56804
111 O14   0.56834 0.43596 0.83710
112 O7    0.96519 0.57633 0.31424
113 O8    0.75000 0.54555 0.15722
114 O13   0.25000 0.13989 0.74548
115 O10   0.75000 0.60361 0.42312
116 O7    0.53481 0.92367 0.81424
117 O7    0.46519 0.42367 0.68575
118 O6    0.43692 0.93125 0.43226
119 O11   0.25000 0.40200 0.04888
120 O9    0.56866 0.10031 0.71766
121 O3    0.02287 0.23077 0.27780
122 O3    0.47713 0.23077 0.27780
123 O2    0.92507 0.73430 0.87136
124 O13   0.75000 0.86011 0.25452
125 O6    0.43692 0.56875 0.93226
126 O5    0.56724 0.37785 0.54799
127 O15   0.25000 0.80229 0.06804
128 O14   0.43166 0.56404 0.16290
129 O5    0.43276 0.87785 0.95201
130 O4    0.52722 0.71000 0.02381
131 O2    0.57493 0.76570 0.37136
132 O15   0.75000 0.19771 0.93196
133 O11   0.75000 0.59800 0.95112
134 O1    0.54249 0.88104 0.09733
135 O2    0.07493 0.26570 0.12864
136 O5    0.06724 0.87785 0.95201
137 O8    0.75000 0.95446 0.65722
138 O6    0.93692 0.43125 0.06774
139 O13   0.25000 0.36011 0.24548
140 O10   0.75000 0.89639 0.92312
141 O7    0.46519 0.07633 0.18575
142 O4    0.97278 0.79000 0.52381
143 O12   0.25000 0.85911 0.77596
144 O9    0.43134 0.89969 0.28233
145 Lu1   0.25000 0.90854 0.54863
146 Lu1   0.75000 0.40854 0.95137
147 Lu2   0.75000 0.06374 0.82722
148 Lu3   0.25000 0.51060 0.37860
149 Lu1   0.75000 0.09146 0.45137
150 Lu1   0.25000 0.59146 0.04863
151 Lu4   0.25000 0.23715 0.37166
152 Lu3   0.75000 0.48940 0.62139
153 Lu4   0.75000 0.76286 0.62834
154 Lu3   0.25000 0.98940 0.87860
155 Lu2   0.25000 0.56374 0.67278
156 Lu4   0.75000 0.73714 0.12834
157 Lu2   0.25000 0.93626 0.17278
158 Lu4   0.25000 0.26285 0.87166
159 Lu2   0.75000 0.43626 0.32722
160 Lu3   0.75000 0.01060 0.12139
```

| Site | Atoms in the cell | Neighbours (within 1.2 times either atom's nearest, as they are or scaled by covalent radii, with no atom but hydrogen between; a cation among anions lists only those) |
| --- | --- | --- |
| B1 | 8 | 4 O at 1.45–1.52 Å |
| B2 | 8 | 4 O at 1.43–1.53 Å |
| B3 | 8 | 4 O at 1.46–1.47 Å |
| B4 | 8 | 4 O at 1.44–1.51 Å |
| B5 | 8 | 4 O at 1.43–1.53 Å |
| B6 | 8 | 4 O at 1.44–1.52 Å |
| O1 | 8 | 1 B at 1.43 Å; 3 Lu at 2.22–2.54 Å |
| O2 | 8 | 3 B at 1.51–1.53 Å |
| O3 | 8 | 2 B at 1.44 Å; 1 Lu at 2.23 Å |
| O4 | 8 | 2 B at 1.47–1.52 Å; 2 Lu at 2.34–2.52 Å |
| O5 | 8 | 2 B at 1.44–1.45 Å; 1 Lu at 2.22 Å |
| O6 | 8 | 2 B at 1.44–1.46 Å; 1 Lu at 2.30 Å |
| O7 | 8 | 2 B at 1.48–1.52 Å; 2 Lu at 2.32–2.45 Å |
| O8 | 4 | 2 B at 1.46 Å; 1 Lu at 2.36 Å |
| O9 | 8 | 2 B at 1.43–1.47 Å; 1 Lu at 2.22 Å |
| O10 | 4 | 2 B at 1.45 Å; 1 Lu at 2.52 Å |
| O11 | 4 | 2 B at 1.45 Å; 1 Lu at 2.29 Å |
| O12 | 4 | 2 B at 1.45 Å; 1 Lu at 2.26 Å |
| O13 | 4 | 2 B at 1.49 Å; 2 Lu at 2.48–2.77 Å |
| O14 | 8 | 2 B at 1.46 Å; 1 Lu at 2.26 Å |
| O15 | 4 | 2 B at 1.53 Å; 2 Lu at 2.31–2.56 Å |
| Lu1 | 4 | 8 O at 2.26–2.56 Å |
| Lu2 | 4 | 8 O at 2.22–2.54 Å |
| Lu3 | 4 | 8 O at 2.22–2.77 Å |
| Lu4 | 4 | 8 O at 2.23–2.48 Å |

The main mesh makes the crystal repeat after at least 12.1 Å, with 2 k-points. On it r²SCAN-L's least direct gap is 6.24 eV. VASP's susceptibility, in 10⁻⁶ cm³ per mole of cells, and its tensors, in ppm, are:

```
Approximate magnetic susceptibility, vGv (10^-6 cm^3/mole)
     1       -942.553010          0.000000          0.000000
     2          0.000000       -940.531458          0.000000
     3          0.000000         -0.000000       -946.400395

CSA tensor (J. Mason, Solid State Nucl. Magn. Reson. 2, 285 (1993))
  for chemical shielding  (including the isotropic core contribution)
  BDIR labels direction of applied magnetic field (i.e. B0)
  For BDIR==1, B0 along x-axis, etc.
  Induced field listed along cartesian directions for each BDIR
 ------------------------------------------------------------------------------------------
                 EXCLUDING G=0 CONTRIBUTION              INCLUDING G=0 CONTRIBUTION
 ------------------------------------------------------------------------------------------
  ion  BDIR            X           Y           Z                X           Y           Z
          (   iso_shield        span        skew ) (   iso_shield        span        skew )
 ------------------------------------------------------------------------------------------
    1     1      90.0506     -2.5961      1.0783         100.9958     -2.5961      1.0783
          2       2.3763     95.2584     -0.7370           2.3763    106.2072     -0.7370
          3       0.2939     -0.9364     85.9311           0.2939     -0.9364     96.9344
          (      90.4134      9.5873      0.0822 ) (     101.3791      9.5351      0.0887 )
    2     1      85.7433     -1.2408      1.7373          96.6886     -1.2408      1.7373
          2      -0.0216     94.2468      0.2064          -0.0216    105.1957      0.2064
          3       2.7466     -4.3687     92.5727           2.7466     -4.3687    103.5760
          (      90.8543     10.9037     -0.1812 ) (     101.8201     10.9220     -0.1846 )
    3     1      90.0506     -2.5961     -1.0783         100.9958     -2.5961     -1.0783
          2       2.3763     95.2584      0.7370           2.3763    106.2072      0.7370
          3      -0.2939      0.9364     85.9311          -0.2939      0.9364     96.9344
          (      90.4134      9.5873      0.0822 ) (     101.3791      9.5351      0.0887 )
    4     1      85.7433      1.2408      1.7373          96.6886      1.2408      1.7373
          2       0.0216     94.2468     -0.2064           0.0216    105.1957     -0.2064
          3       2.7466      4.3687     92.5727           2.7466      4.3687    103.5760
          (      90.8543     10.9037     -0.1812 ) (     101.8201     10.9220     -0.1846 )
    5     1      90.7793     -1.0236      0.9458         101.7246     -1.0236      0.9458
          2      -0.2250     93.2671      3.0434          -0.2250    104.2160      3.0434
          3       0.4216     -1.2504     90.2730           0.4216     -1.2504    101.2763
          (      91.4398      4.1006      0.1350 ) (     102.4056      4.0710      0.1369 )
    6     1      90.0506      2.5961      1.0783         100.9958      2.5961      1.0783
          2      -2.3763     95.2584      0.7370          -2.3763    106.2072      0.7370
          3       0.2939      0.9364     85.9311           0.2939      0.9364     96.9344
          (      90.4134      9.5873      0.0822 ) (     101.3791      9.5351      0.0887 )
    7     1      88.9621      2.5027     -1.4769          99.9074      2.5027     -1.4769
          2      -0.2211     93.9932      0.3170          -0.2211    104.9420      0.3170
          3      -1.7372     -2.7378     89.2025          -1.7372     -2.7378    100.2058
          (      90.7193      7.2154      0.2987 ) (     101.6851      7.1966      0.2966 )
    8     1      88.9621     -2.5027      1.4769          99.9074     -2.5027      1.4769
          2       0.2211     93.9932      0.3170           0.2211    104.9420      0.3170
          3       1.7372     -2.7378     89.2025           1.7372     -2.7378    100.2058
          (      90.7193      7.2154      0.2987 ) (     101.6851      7.1966      0.2966 )
    9     1      85.7433      1.2408     -1.7373          96.6886      1.2408     -1.7373
          2       0.0216     94.2468      0.2064           0.0216    105.1957      0.2064
          3      -2.7466     -4.3687     92.5727          -2.7466     -4.3687    103.5760
          (      90.8543     10.9037     -0.1812 ) (     101.8201     10.9220     -0.1846 )
   10     1      95.5936     -4.1545      2.6057         106.5389     -4.1545      2.6057
          2      -3.2513     87.3987     -4.8929          -3.2513     98.3475     -4.8929
          3       1.7127     -3.5882     86.6250           1.7127     -3.5882     97.6282
          (      89.8724     15.5068      0.2166 ) (     100.8382     15.4823      0.2161 )
   11     1      90.7793      1.0236     -0.9458         101.7246      1.0236     -0.9458
          2       0.2250     93.2671      3.0434           0.2250    104.2160      3.0434
          3      -0.4216     -1.2504     90.2730          -0.4216     -1.2504    101.2763
          (      91.4398      4.1006      0.1350 ) (     102.4056      4.0710      0.1369 )
   12     1      85.7433      1.2408      1.7373          96.6886      1.2408      1.7373
          2       0.0216     94.2468     -0.2064           0.0216    105.1957     -0.2064
          3       2.7466      4.3687     92.5727           2.7466      4.3687    103.5760
          (      90.8543     10.9037     -0.1812 ) (     101.8201     10.9220     -0.1846 )
   13     1      90.7793      1.0236     -0.9458         101.7246      1.0236     -0.9458
          2       0.2250     93.2671      3.0434           0.2250    104.2160      3.0434
          3      -0.4216     -1.2504     90.2730          -0.4216     -1.2504    101.2763
          (      91.4398      4.1006      0.1350 ) (     102.4056      4.0710      0.1369 )
   14     1      90.3074     -1.3064     -3.4623         101.2526     -1.3064     -3.4623
          2      -6.0134     91.9549     -0.2127          -6.0134    102.9037     -0.2127
          3      -2.8223     -1.7812     92.9336          -2.8223     -1.7812    103.9369
          (      91.7319      9.7419     -0.5391 ) (     102.6977      9.7509     -0.5418 )
   15     1      88.9621     -2.5027     -1.4769          99.9074     -2.5027     -1.4769
          2       0.2211     93.9932     -0.3170           0.2211    104.9420     -0.3170
          3      -1.7372      2.7378     89.2025          -1.7372      2.7378    100.2058
          (      90.7193      7.2154      0.2987 ) (     101.6851      7.1966      0.2966 )
   16     1      90.7793     -1.0236     -0.9458         101.7246     -1.0236     -0.9458
          2      -0.2250     93.2671     -3.0434          -0.2250    104.2160     -3.0434
          3      -0.4216      1.2504     90.2730          -0.4216      1.2504    101.2763
          (      91.4398      4.1006      0.1350 ) (     102.4056      4.0710      0.1369 )
   17     1      85.7433     -1.2408     -1.7373          96.6886     -1.2408     -1.7373
          2      -0.0216     94.2468     -0.2064          -0.0216    105.1957     -0.2064
          3      -2.7466      4.3687     92.5727          -2.7466      4.3687    103.5760
          (      90.8543     10.9037     -0.1812 ) (     101.8201     10.9220     -0.1846 )
   18     1      90.0506     -2.5961      1.0783         100.9958     -2.5961      1.0783
          2       2.3763     95.2584     -0.7370           2.3763    106.2072     -0.7370
          3       0.2939     -0.9364     85.9311           0.2939     -0.9364     96.9344
          (      90.4134      9.5873      0.0822 ) (     101.3791      9.5351      0.0887 )
   19     1      88.9621      2.5027      1.4769          99.9074      2.5027      1.4769
          2      -0.2211     93.9932     -0.3170          -0.2211    104.9420     -0.3170
          3       1.7372      2.7378     89.2025           1.7372      2.7378    100.2058
          (      90.7193      7.2154      0.2987 ) (     101.6851      7.1966      0.2966 )
   20     1      90.0506      2.5961      1.0783         100.9958      2.5961      1.0783
          2      -2.3763     95.2584      0.7370          -2.3763    106.2072      0.7370
          3       0.2939      0.9364     85.9311           0.2939      0.9364     96.9344
          (      90.4134      9.5873      0.0822 ) (     101.3791      9.5351      0.0887 )
   21     1      90.3074     -1.3064     -3.4623         101.2526     -1.3064     -3.4623
          2      -6.0134     91.9549     -0.2127          -6.0134    102.9037     -0.2127
          3      -2.8223     -1.7812     92.9336          -2.8223     -1.7812    103.9369
          (      91.7319      9.7419     -0.5391 ) (     102.6977      9.7509     -0.5418 )
   22     1      95.5936      4.1545     -2.6057         106.5389      4.1545     -2.6057
          2       3.2513     87.3987     -4.8929           3.2513     98.3475     -4.8929
          3      -1.7127     -3.5882     86.6250          -1.7127     -3.5882     97.6282
          (      89.8724     15.5068      0.2166 ) (     100.8382     15.4823      0.2161 )
   23     1      90.7793     -1.0236     -0.9458         101.7246     -1.0236     -0.9458
          2      -0.2250     93.2671     -3.0434          -0.2250    104.2160     -3.0434
          3      -0.4216      1.2504     90.2730          -0.4216      1.2504    101.2763
          (      91.4398      4.1006      0.1350 ) (     102.4056      4.0710      0.1369 )
   24     1      88.9621     -2.5027     -1.4769          99.9074     -2.5027     -1.4769
          2       0.2211     93.9932     -0.3170           0.2211    104.9420     -0.3170
          3      -1.7372      2.7378     89.2025          -1.7372      2.7378    100.2058
          (      90.7193      7.2154      0.2987 ) (     101.6851      7.1966      0.2966 )
   25     1      88.9621      2.5027     -1.4769          99.9074      2.5027     -1.4769
          2      -0.2211     93.9932      0.3170          -0.2211    104.9420      0.3170
          3      -1.7372     -2.7378     89.2025          -1.7372     -2.7378    100.2058
          (      90.7193      7.2154      0.2987 ) (     101.6851      7.1966      0.2966 )
   26     1      88.9621      2.5027      1.4769          99.9074      2.5027      1.4769
          2      -0.2211     93.9932     -0.3170          -0.2211    104.9420     -0.3170
          3       1.7372      2.7378     89.2025           1.7372      2.7378    100.2058
          (      90.7193      7.2154      0.2987 ) (     101.6851      7.1966      0.2966 )
   27     1      90.7793      1.0236      0.9458         101.7246      1.0236      0.9458
          2       0.2250     93.2671     -3.0434           0.2250    104.2160     -3.0434
          3       0.4216      1.2504     90.2730           0.4216      1.2504    101.2763
          (      91.4398      4.1006      0.1350 ) (     102.4056      4.0710      0.1369 )
   28     1      90.3074      1.3064      3.4623         101.2526      1.3064      3.4623
          2       6.0134     91.9549     -0.2127           6.0134    102.9037     -0.2127
          3       2.8223     -1.7812     92.9336           2.8223     -1.7812    103.9369
          (      91.7319      9.7419     -0.5391 ) (     102.6977      9.7509     -0.5418 )
   29     1      95.5936     -4.1545     -2.6057         106.5389     -4.1545     -2.6057
          2      -3.2513     87.3987      4.8929          -3.2513     98.3475      4.8929
          3      -1.7127      3.5882     86.6250          -1.7127      3.5882     97.6282
          (      89.8724     15.5068      0.2166 ) (     100.8382     15.4823      0.2161 )
   30     1      90.7793      1.0236      0.9458         101.7246      1.0236      0.9458
          2       0.2250     93.2671     -3.0434           0.2250    104.2160     -3.0434
          3       0.4216      1.2504     90.2730           0.4216      1.2504    101.2763
          (      91.4398      4.1006      0.1350 ) (     102.4056      4.0710      0.1369 )
   31     1      95.5936      4.1545     -2.6057         106.5389      4.1545     -2.6057
          2       3.2513     87.3987     -4.8929           3.2513     98.3475     -4.8929
          3      -1.7127     -3.5882     86.6250          -1.7127     -3.5882     97.6282
          (      89.8724     15.5068      0.2166 ) (     100.8382     15.4823      0.2161 )
   32     1      85.7433     -1.2408      1.7373          96.6886     -1.2408      1.7373
          2      -0.0216     94.2468      0.2064          -0.0216    105.1957      0.2064
          3       2.7466     -4.3687     92.5727           2.7466     -4.3687    103.5760
          (      90.8543     10.9037     -0.1812 ) (     101.8201     10.9220     -0.1846 )
   33     1      90.3074     -1.3064      3.4623         101.2526     -1.3064      3.4623
          2      -6.0134     91.9549      0.2127          -6.0134    102.9037      0.2127
          3       2.8223      1.7812     92.9336           2.8223      1.7812    103.9369
          (      91.7319      9.7419     -0.5391 ) (     102.6977      9.7509     -0.5418 )
   34     1      95.5936      4.1545      2.6057         106.5389      4.1545      2.6057
          2       3.2513     87.3987      4.8929           3.2513     98.3475      4.8929
          3       1.7127      3.5882     86.6250           1.7127      3.5882     97.6282
          (      89.8724     15.5068      0.2166 ) (     100.8382     15.4823      0.2161 )
   35     1      90.3074      1.3064      3.4623         101.2526      1.3064      3.4623
          2       6.0134     91.9549     -0.2127           6.0134    102.9037     -0.2127
          3       2.8223     -1.7812     92.9336           2.8223     -1.7812    103.9369
          (      91.7319      9.7419     -0.5391 ) (     102.6977      9.7509     -0.5418 )
   36     1      90.7793     -1.0236      0.9458         101.7246     -1.0236      0.9458
          2      -0.2250     93.2671      3.0434          -0.2250    104.2160      3.0434
          3       0.4216     -1.2504     90.2730           0.4216     -1.2504    101.2763
          (      91.4398      4.1006      0.1350 ) (     102.4056      4.0710      0.1369 )
   37     1      88.9621     -2.5027      1.4769          99.9074     -2.5027      1.4769
          2       0.2211     93.9932      0.3170           0.2211    104.9420      0.3170
          3       1.7372     -2.7378     89.2025           1.7372     -2.7378    100.2058
          (      90.7193      7.2154      0.2987 ) (     101.6851      7.1966      0.2966 )
   38     1      90.0506     -2.5961     -1.0783         100.9958     -2.5961     -1.0783
          2       2.3763     95.2584      0.7370           2.3763    106.2072      0.7370
          3      -0.2939      0.9364     85.9311          -0.2939      0.9364     96.9344
          (      90.4134      9.5873      0.0822 ) (     101.3791      9.5351      0.0887 )
   39     1      90.3074      1.3064     -3.4623         101.2526      1.3064     -3.4623
          2       6.0134     91.9549      0.2127           6.0134    102.9037      0.2127
          3      -2.8223      1.7812     92.9336          -2.8223      1.7812    103.9369
          (      91.7319      9.7419     -0.5391 ) (     102.6977      9.7509     -0.5418 )
   40     1      95.5936     -4.1545     -2.6057         106.5389     -4.1545     -2.6057
          2      -3.2513     87.3987      4.8929          -3.2513     98.3475      4.8929
          3      -1.7127      3.5882     86.6250          -1.7127      3.5882     97.6282
          (      89.8724     15.5068      0.2166 ) (     100.8382     15.4823      0.2161 )
   41     1      85.7433      1.2408     -1.7373          96.6886      1.2408     -1.7373
          2       0.0216     94.2468      0.2064           0.0216    105.1957      0.2064
          3      -2.7466     -4.3687     92.5727          -2.7466     -4.3687    103.5760
          (      90.8543     10.9037     -0.1812 ) (     101.8201     10.9220     -0.1846 )
   42     1      90.0506      2.5961     -1.0783         100.9958      2.5961     -1.0783
          2      -2.3763     95.2584     -0.7370          -2.3763    106.2072     -0.7370
          3      -0.2939     -0.9364     85.9311          -0.2939     -0.9364     96.9344
          (      90.4134      9.5873      0.0822 ) (     101.3791      9.5351      0.0887 )
   43     1      85.7433     -1.2408     -1.7373          96.6886     -1.2408     -1.7373
          2      -0.0216     94.2468     -0.2064          -0.0216    105.1957     -0.2064
          3      -2.7466      4.3687     92.5727          -2.7466      4.3687    103.5760
          (      90.8543     10.9037     -0.1812 ) (     101.8201     10.9220     -0.1846 )
   44     1      95.5936      4.1545      2.6057         106.5389      4.1545      2.6057
          2       3.2513     87.3987      4.8929           3.2513     98.3475      4.8929
          3       1.7127      3.5882     86.6250           1.7127      3.5882     97.6282
          (      89.8724     15.5068      0.2166 ) (     100.8382     15.4823      0.2161 )
   45     1      90.3074      1.3064     -3.4623         101.2526      1.3064     -3.4623
          2       6.0134     91.9549      0.2127           6.0134    102.9037      0.2127
          3      -2.8223      1.7812     92.9336          -2.8223      1.7812    103.9369
          (      91.7319      9.7419     -0.5391 ) (     102.6977      9.7509     -0.5418 )
   46     1      90.0506      2.5961     -1.0783         100.9958      2.5961     -1.0783
          2      -2.3763     95.2584     -0.7370          -2.3763    106.2072     -0.7370
          3      -0.2939     -0.9364     85.9311          -0.2939     -0.9364     96.9344
          (      90.4134      9.5873      0.0822 ) (     101.3791      9.5351      0.0887 )
   47     1      90.3074     -1.3064      3.4623         101.2526     -1.3064      3.4623
          2      -6.0134     91.9549      0.2127          -6.0134    102.9037      0.2127
          3       2.8223      1.7812     92.9336           2.8223      1.7812    103.9369
          (      91.7319      9.7419     -0.5391 ) (     102.6977      9.7509     -0.5418 )
   48     1      95.5936     -4.1545      2.6057         106.5389     -4.1545      2.6057
          2      -3.2513     87.3987     -4.8929          -3.2513     98.3475     -4.8929
          3       1.7127     -3.5882     86.6250           1.7127     -3.5882     97.6282
          (      89.8724     15.5068      0.2166 ) (     100.8382     15.4823      0.2161 )
   49     1      81.8850     21.9477     41.9786          92.8303     21.9477     41.9786
          2      12.2848    123.1875      9.4905          12.2848    134.1364      9.4905
          3      26.8286      9.3185    124.0837          26.8286      9.3185    135.0870
          (     109.7188     92.1325     -0.1848 ) (     120.6845     92.1521     -0.1847 )
   50     1     206.2985      4.2406     -1.8372         217.2438      4.2406     -1.8372
          2      -1.0183    223.8601      0.3270          -1.0183    234.8089      0.3270
          3      -0.6126     -4.9116    201.9309          -0.6126     -4.9116    212.9342
          (     210.6965     22.8054      0.5695 ) (     221.6623     22.7547      0.5732 )
   51     1      81.8850    -21.9477     41.9786          92.8303    -21.9477     41.9786
          2     -12.2848    123.1875     -9.4905         -12.2848    134.1364     -9.4905
          3      26.8286     -9.3185    124.0837          26.8286     -9.3185    135.0870
          (     109.7188     92.1325     -0.1848 ) (     120.6845     92.1521     -0.1847 )
   52     1     163.5930     -8.0851    -28.4779         174.5383     -8.0851    -28.4779
          2      -0.2954    184.2808    -13.4177          -0.2954    195.2296    -13.4177
          3     -23.9076    -16.8653    133.6711         -23.9076    -16.8653    144.6744
          (     160.5150     73.9730     -0.6824 ) (     171.4808     73.9408     -0.6822 )
   53     1     174.3779      4.2744     18.2707         185.3232      4.2744     18.2707
          2       6.6824    192.4421    -19.5803           6.6824    203.3909    -19.5803
          3      17.5850     -7.1698    162.2465          17.5850     -7.1698    173.2498
          (     176.3555     52.4400     -0.5671 ) (     187.3213     52.4152     -0.5670 )
   54     1     144.3573    -21.7974     15.7604         155.3025    -21.7974     15.7604
          2     -34.4572    165.3900      6.4549         -34.4572    176.3388      6.4549
          3       7.3288      6.7129    196.4920           7.3288      6.7129    207.4953
          (     168.7464     76.4783     -0.6301 ) (     179.7122     76.5312     -0.6289 )
   55     1     180.4770     10.1254    -16.8273         191.4223     10.1254    -16.8273
          2      18.4045    177.3536     40.7544          18.4045    188.3025     40.7544
          3     -34.2149     27.3454    156.4646         -34.2149     27.3454    167.4679
          (     171.4318     85.8723     -0.7451 ) (     182.3975     85.8665     -0.7445 )
   56     1     144.3573     21.7974     15.7604         155.3025     21.7974     15.7604
          2      34.4572    165.3900     -6.4549          34.4572    176.3388     -6.4549
          3       7.3288     -6.7129    196.4920           7.3288     -6.7129    207.4953
          (     168.7464     76.4783     -0.6301 ) (     179.7122     76.5312     -0.6289 )
   57     1     206.2985     -4.2406      1.8372         217.2438     -4.2406      1.8372
          2       1.0183    223.8601      0.3270           1.0183    234.8089      0.3270
          3       0.6126     -4.9116    201.9309           0.6126     -4.9116    212.9342
          (     210.6965     22.8054      0.5695 ) (     221.6623     22.7547      0.5732 )
   58     1     174.3779      4.2744     18.2707         185.3232      4.2744     18.2707
          2       6.6824    192.4421    -19.5803           6.6824    203.3909    -19.5803
          3      17.5850     -7.1698    162.2465          17.5850     -7.1698    173.2498
          (     176.3555     52.4400     -0.5671 ) (     187.3213     52.4152     -0.5670 )
   59     1     159.4949    -14.8870    -15.7563         170.4402    -14.8870    -15.7563
          2      -4.8355    197.1280     -1.7678          -4.8355    208.0768     -1.7678
          3     -19.6341    -17.9560    192.3607         -19.6341    -17.9560    203.3640
          (     182.9945     56.9838     -0.6539 ) (     193.9603     57.0041     -0.6537 )
   60     1     187.3387      0.0000     -7.9906         198.2839      0.0000     -7.9906
          2      -0.0000    152.3320     -0.0000          -0.0000    163.2809     -0.0000
          3      -8.3781      0.0000    204.8929          -8.3781      0.0000    215.8962
          (     181.5212     55.7846     -0.1395 ) (     192.4870     55.8313     -0.1387 )
   61     1     144.3573    -21.7974    -15.7604         155.3025    -21.7974    -15.7604
          2     -34.4572    165.3900     -6.4549         -34.4572    176.3388     -6.4549
          3      -7.3288     -6.7129    196.4920          -7.3288     -6.7129    207.4953
          (     168.7464     76.4783     -0.6301 ) (     179.7122     76.5312     -0.6289 )
   62     1     166.2550     30.8609     29.4772         177.2002     30.8609     29.4772
          2      20.5922    173.3131    -16.7332          20.5922    184.2619    -16.7332
          3      20.5543    -10.7438    137.1342          20.5543    -10.7438    148.1375
          (     158.9007     84.4368     -0.3225 ) (     169.8665     84.4064     -0.3228 )
   63     1     196.7224      0.0000      3.9188         207.6676      0.0000      3.9188
          2      -0.0000    170.4618      0.0000          -0.0000    181.4106      0.0000
          3      -7.2899      0.0000    200.6468          -7.2899      0.0000    211.6501
          (     189.2770     30.8096     -0.6642 ) (     200.2428     30.8571     -0.6618 )
   64     1     163.5930     -8.0851    -28.4779         174.5383     -8.0851    -28.4779
          2      -0.2954    184.2808    -13.4177          -0.2954    195.2296    -13.4177
          3     -23.9076    -16.8653    133.6711         -23.9076    -16.8653    144.6744
          (     160.5150     73.9730     -0.6824 ) (     171.4808     73.9408     -0.6822 )
   65     1     163.5930      8.0851    -28.4779         174.5383      8.0851    -28.4779
          2       0.2954    184.2808     13.4177           0.2954    195.2296     13.4177
          3     -23.9076     16.8653    133.6711         -23.9076     16.8653    144.6744
          (     160.5150     73.9730     -0.6824 ) (     171.4808     73.9408     -0.6822 )
   66     1     174.3779     -4.2744    -18.2707         185.3232     -4.2744    -18.2707
          2      -6.6824    192.4421    -19.5803          -6.6824    203.3909    -19.5803
          3     -17.5850     -7.1698    162.2465         -17.5850     -7.1698    173.2498
          (     176.3555     52.4400     -0.5671 ) (     187.3213     52.4152     -0.5670 )
   67     1     166.2550    -30.8609    -29.4772         177.2002    -30.8609    -29.4772
          2     -20.5922    173.3131    -16.7332         -20.5922    184.2619    -16.7332
          3     -20.5543    -10.7438    137.1342         -20.5543    -10.7438    148.1375
          (     158.9007     84.4368     -0.3225 ) (     169.8665     84.4064     -0.3228 )
   68     1     159.4949     14.8870     15.7563         170.4402     14.8870     15.7563
          2       4.8355    197.1280     -1.7678           4.8355    208.0768     -1.7678
          3      19.6341    -17.9560    192.3607          19.6341    -17.9560    203.3640
          (     182.9945     56.9838     -0.6539 ) (     193.9603     57.0041     -0.6537 )
   69     1     206.2985      4.2406     -1.8372         217.2438      4.2406     -1.8372
          2      -1.0183    223.8601      0.3270          -1.0183    234.8089      0.3270
          3      -0.6126     -4.9116    201.9309          -0.6126     -4.9116    212.9342
          (     210.6965     22.8054      0.5695 ) (     221.6623     22.7547      0.5732 )
   70     1     163.5930      8.0851     28.4779         174.5383      8.0851     28.4779
          2       0.2954    184.2808    -13.4177           0.2954    195.2296    -13.4177
          3      23.9076    -16.8653    133.6711          23.9076    -16.8653    144.6744
          (     160.5150     73.9730     -0.6824 ) (     171.4808     73.9408     -0.6822 )
   71     1     144.3573     21.7974    -15.7604         155.3025     21.7974    -15.7604
          2      34.4572    165.3900      6.4549          34.4572    176.3388      6.4549
          3      -7.3288      6.7129    196.4920          -7.3288      6.7129    207.4953
          (     168.7464     76.4783     -0.6301 ) (     179.7122     76.5312     -0.6289 )
   72     1     180.4770    -10.1254    -16.8273         191.4223    -10.1254    -16.8273
          2     -18.4045    177.3536    -40.7544         -18.4045    188.3025    -40.7544
          3     -34.2149    -27.3454    156.4646         -34.2149    -27.3454    167.4679
          (     171.4318     85.8723     -0.7451 ) (     182.3975     85.8665     -0.7445 )
   73     1     166.2550    -30.8609     29.4772         177.2002    -30.8609     29.4772
          2     -20.5922    173.3131     16.7332         -20.5922    184.2619     16.7332
          3      20.5543     10.7438    137.1342          20.5543     10.7438    148.1375
          (     158.9007     84.4368     -0.3225 ) (     169.8665     84.4064     -0.3228 )
   74     1     173.4981      0.0000      7.3266         184.4434      0.0000      7.3266
          2       0.0000    125.7030      0.0000           0.0000    136.6519      0.0000
          3      -2.2031      0.0000    186.0594          -2.2031      0.0000    197.0627
          (     161.7535     60.8588     -0.5542 ) (     172.7193     60.9111     -0.5528 )
   75     1     180.4770     10.1254     16.8273         191.4223     10.1254     16.8273
          2      18.4045    177.3536    -40.7544          18.4045    188.3025    -40.7544
          3      34.2149    -27.3454    156.4646          34.2149    -27.3454    167.4679
          (     171.4318     85.8723     -0.7451 ) (     182.3975     85.8665     -0.7445 )
   76     1     174.3779      4.2744    -18.2707         185.3232      4.2744    -18.2707
          2       6.6824    192.4421     19.5803           6.6824    203.3909     19.5803
          3     -17.5850      7.1698    162.2465         -17.5850      7.1698    173.2498
          (     176.3555     52.4400     -0.5671 ) (     187.3213     52.4152     -0.5670 )
   77     1     200.7849     -0.0000    -10.3586         211.7301     -0.0000    -10.3586
          2       0.0000    100.3612      0.0000           0.0000    111.3100      0.0000
          3      -9.3610      0.0000    204.1233          -9.3610      0.0000    215.1265
          (     168.4231    112.0930     -0.6432 ) (     179.3889    112.1233     -0.6431 )
   78     1     206.2985     -4.2406     -1.8372         217.2438     -4.2406     -1.8372
          2       1.0183    223.8601     -0.3270           1.0183    234.8089     -0.3270
          3      -0.6126      4.9116    201.9309          -0.6126      4.9116    212.9342
          (     210.6965     22.8054      0.5695 ) (     221.6623     22.7547      0.5732 )
   79     1      81.8850     21.9477    -41.9786          92.8303     21.9477    -41.9786
          2      12.2848    123.1875     -9.4905          12.2848    134.1364     -9.4905
          3     -26.8286     -9.3185    124.0837         -26.8286     -9.3185    135.0870
          (     109.7188     92.1325     -0.1848 ) (     120.6845     92.1521     -0.1847 )
   80     1     204.9699      0.0000     29.2074         215.9151      0.0000     29.2074
          2       0.0000    185.0308      0.0000           0.0000    195.9796      0.0000
          3      23.1006      0.0000    201.7419          23.1006      0.0000    212.7452
          (     197.2475     52.4075      0.6993 ) (     208.2133     52.4040      0.7003 )
   81     1     163.5930     -8.0851     28.4779         174.5383     -8.0851     28.4779
          2      -0.2954    184.2808     13.4177          -0.2954    195.2296     13.4177
          3      23.9076     16.8653    133.6711          23.9076     16.8653    144.6744
          (     160.5150     73.9730     -0.6824 ) (     171.4808     73.9408     -0.6822 )
   82     1     206.2985     -4.2406      1.8372         217.2438     -4.2406      1.8372
          2       1.0183    223.8601      0.3270           1.0183    234.8089      0.3270
          3       0.6126     -4.9116    201.9309           0.6126     -4.9116    212.9342
          (     210.6965     22.8054      0.5695 ) (     221.6623     22.7547      0.5732 )
   83     1     187.3387      0.0000      7.9906         198.2839      0.0000      7.9906
          2       0.0000    152.3320      0.0000           0.0000    163.2809      0.0000
          3       8.3781      0.0000    204.8929           8.3781      0.0000    215.8962
          (     181.5212     55.7846     -0.1395 ) (     192.4870     55.8313     -0.1387 )
   84     1      81.8850     21.9477     41.9786          92.8303     21.9477     41.9786
          2      12.2848    123.1875      9.4905          12.2848    134.1364      9.4905
          3      26.8286      9.3185    124.0837          26.8286      9.3185    135.0870
          (     109.7188     92.1325     -0.1848 ) (     120.6845     92.1521     -0.1847 )
   85     1     180.4770     10.1254     16.8273         191.4223     10.1254     16.8273
          2      18.4045    177.3536    -40.7544          18.4045    188.3025    -40.7544
          3      34.2149    -27.3454    156.4646          34.2149    -27.3454    167.4679
          (     171.4318     85.8723     -0.7451 ) (     182.3975     85.8665     -0.7445 )
   86     1     144.3573    -21.7974    -15.7604         155.3025    -21.7974    -15.7604
          2     -34.4572    165.3900     -6.4549         -34.4572    176.3388     -6.4549
          3      -7.3288     -6.7129    196.4920          -7.3288     -6.7129    207.4953
          (     168.7464     76.4783     -0.6301 ) (     179.7122     76.5312     -0.6289 )
   87     1     173.5271     29.3410     25.9735         184.4724     29.3410     25.9735
          2      28.4447    159.4763     -6.6232          28.4447    170.4252     -6.6232
          3      26.7208     -0.8145    167.3987          26.7208     -0.8145    178.4019
          (     166.8007     79.7997     -0.0283 ) (     177.7665     79.7995     -0.0288 )
   88     1     196.7224      0.0000     -3.9188         207.6676      0.0000     -3.9188
          2       0.0000    170.4618     -0.0000           0.0000    181.4106      0.0000
          3       7.2899      0.0000    200.6468           7.2899      0.0000    211.6501
          (     189.2770     30.8096     -0.6642 ) (     200.2428     30.8571     -0.6618 )
   89     1     173.5271    -29.3410    -25.9735         184.4724    -29.3410    -25.9735
          2     -28.4447    159.4763     -6.6232         -28.4447    170.4252     -6.6232
          3     -26.7208     -0.8145    167.3987         -26.7208     -0.8145    178.4019
          (     166.8007     79.7997     -0.0283 ) (     177.7665     79.7995     -0.0288 )
   90     1     166.2550     30.8609     29.4772         177.2002     30.8609     29.4772
          2      20.5922    173.3131    -16.7332          20.5922    184.2619    -16.7332
          3      20.5543    -10.7438    137.1342          20.5543    -10.7438    148.1375
          (     158.9007     84.4368     -0.3225 ) (     169.8665     84.4064     -0.3228 )
   91     1     159.4949     14.8870    -15.7563         170.4402     14.8870    -15.7563
          2       4.8355    197.1280      1.7678           4.8355    208.0768      1.7678
          3     -19.6341     17.9560    192.3607         -19.6341     17.9560    203.3640
          (     182.9945     56.9838     -0.6539 ) (     193.9603     57.0041     -0.6537 )
   92     1     174.3779     -4.2744     18.2707         185.3232     -4.2744     18.2707
          2      -6.6824    192.4421     19.5803          -6.6824    203.3909     19.5803
          3      17.5850      7.1698    162.2465          17.5850      7.1698    173.2498
          (     176.3555     52.4400     -0.5671 ) (     187.3213     52.4152     -0.5670 )
   93     1     173.4981      0.0000      7.3266         184.4434      0.0000      7.3266
          2       0.0000    125.7030      0.0000           0.0000    136.6519      0.0000
          3      -2.2031      0.0000    186.0594          -2.2031      0.0000    197.0627
          (     161.7535     60.8588     -0.5542 ) (     172.7193     60.9111     -0.5528 )
   94     1     173.5271    -29.3410     25.9735         184.4724    -29.3410     25.9735
          2     -28.4447    159.4763      6.6232         -28.4447    170.4252      6.6232
          3      26.7208      0.8145    167.3987          26.7208      0.8145    178.4019
          (     166.8007     79.7997     -0.0283 ) (     177.7665     79.7995     -0.0288 )
   95     1     159.4949     14.8870     15.7563         170.4402     14.8870     15.7563
          2       4.8355    197.1280     -1.7678           4.8355    208.0768     -1.7678
          3      19.6341    -17.9560    192.3607          19.6341    -17.9560    203.3640
          (     182.9945     56.9838     -0.6539 ) (     193.9603     57.0041     -0.6537 )
   96     1     166.2550    -30.8609    -29.4772         177.2002    -30.8609    -29.4772
          2     -20.5922    173.3131    -16.7332         -20.5922    184.2619    -16.7332
          3     -20.5543    -10.7438    137.1342         -20.5543    -10.7438    148.1375
          (     158.9007     84.4368     -0.3225 ) (     169.8665     84.4064     -0.3228 )
   97     1      81.8850    -21.9477    -41.9786          92.8303    -21.9477    -41.9786
          2     -12.2848    123.1875      9.4905         -12.2848    134.1364      9.4905
          3     -26.8286      9.3185    124.0837         -26.8286      9.3185    135.0870
          (     109.7188     92.1325     -0.1848 ) (     120.6845     92.1521     -0.1847 )
   98     1      81.8850     21.9477    -41.9786          92.8303     21.9477    -41.9786
          2      12.2848    123.1875     -9.4905          12.2848    134.1364     -9.4905
          3     -26.8286     -9.3185    124.0837         -26.8286     -9.3185    135.0870
          (     109.7188     92.1325     -0.1848 ) (     120.6845     92.1521     -0.1847 )
   99     1     180.4770    -10.1254     16.8273         191.4223    -10.1254     16.8273
          2     -18.4045    177.3536     40.7544         -18.4045    188.3025     40.7544
          3      34.2149     27.3454    156.4646          34.2149     27.3454    167.4679
          (     171.4318     85.8723     -0.7451 ) (     182.3975     85.8665     -0.7445 )
  100     1     184.6050      0.0000     -0.6477         195.5502      0.0000     -0.6477
          2       0.0000     78.4280      0.0000           0.0000     89.3768      0.0000
          3      13.3583      0.0000    183.4950          13.3583      0.0000    194.4983
          (     148.8427    112.0015     -0.7722 ) (     159.8085    112.0245     -0.7723 )
  101     1     173.5271     29.3410     25.9735         184.4724     29.3410     25.9735
          2      28.4447    159.4763     -6.6232          28.4447    170.4252     -6.6232
          3      26.7208     -0.8145    167.3987          26.7208     -0.8145    178.4019
          (     166.8007     79.7997     -0.0283 ) (     177.7665     79.7995     -0.0288 )
  102     1     173.5271    -29.3410     25.9735         184.4724    -29.3410     25.9735
          2     -28.4447    159.4763      6.6232         -28.4447    170.4252      6.6232
          3      26.7208      0.8145    167.3987          26.7208      0.8145    178.4019
          (     166.8007     79.7997     -0.0283 ) (     177.7665     79.7995     -0.0288 )
  103     1     163.5930      8.0851    -28.4779         174.5383      8.0851    -28.4779
          2       0.2954    184.2808     13.4177           0.2954    195.2296     13.4177
          3     -23.9076     16.8653    133.6711         -23.9076     16.8653    144.6744
          (     160.5150     73.9730     -0.6824 ) (     171.4808     73.9408     -0.6822 )
  104     1     174.3779     -4.2744    -18.2707         185.3232     -4.2744    -18.2707
          2      -6.6824    192.4421    -19.5803          -6.6824    203.3909    -19.5803
          3     -17.5850     -7.1698    162.2465         -17.5850     -7.1698    173.2498
          (     176.3555     52.4400     -0.5671 ) (     187.3213     52.4152     -0.5670 )
  105     1     173.5271    -29.3410    -25.9735         184.4724    -29.3410    -25.9735
          2     -28.4447    159.4763     -6.6232         -28.4447    170.4252     -6.6232
          3     -26.7208     -0.8145    167.3987         -26.7208     -0.8145    178.4019
          (     166.8007     79.7997     -0.0283 ) (     177.7665     79.7995     -0.0288 )
  106     1     200.7849     -0.0000    -10.3586         211.7301     -0.0000    -10.3586
          2       0.0000    100.3612      0.0000           0.0000    111.3100      0.0000
          3      -9.3610      0.0000    204.1233          -9.3610      0.0000    215.1265
          (     168.4231    112.0930     -0.6432 ) (     179.3889    112.1233     -0.6431 )
  107     1     200.7849      0.0000     10.3586         211.7301      0.0000     10.3586
          2       0.0000    100.3612      0.0000           0.0000    111.3100      0.0000
          3       9.3610      0.0000    204.1233           9.3610      0.0000    215.1265
          (     168.4231    112.0930     -0.6432 ) (     179.3889    112.1233     -0.6431 )
  108     1     166.2550    -30.8609     29.4772         177.2002    -30.8609     29.4772
          2     -20.5922    173.3131     16.7332         -20.5922    184.2619     16.7332
          3      20.5543     10.7438    137.1342          20.5543     10.7438    148.1375
          (     158.9007     84.4368     -0.3225 ) (     169.8665     84.4064     -0.3228 )
  109     1      81.8850    -21.9477     41.9786          92.8303    -21.9477     41.9786
          2     -12.2848    123.1875     -9.4905         -12.2848    134.1364     -9.4905
          3      26.8286     -9.3185    124.0837          26.8286     -9.3185    135.0870
          (     109.7188     92.1325     -0.1848 ) (     120.6845     92.1521     -0.1847 )
  110     1     184.6050      0.0000     -0.6477         195.5502      0.0000     -0.6477
          2       0.0000     78.4280      0.0000           0.0000     89.3768      0.0000
          3      13.3583      0.0000    183.4950          13.3583      0.0000    194.4983
          (     148.8427    112.0015     -0.7722 ) (     159.8085    112.0245     -0.7723 )
  111     1     173.5271     29.3410    -25.9735         184.4724     29.3410    -25.9735
          2      28.4447    159.4763      6.6232          28.4447    170.4252      6.6232
          3     -26.7208      0.8145    167.3987         -26.7208      0.8145    178.4019
          (     166.8007     79.7997     -0.0283 ) (     177.7665     79.7995     -0.0288 )
  112     1     159.4949     14.8870    -15.7563         170.4402     14.8870    -15.7563
          2       4.8355    197.1280      1.7678           4.8355    208.0768      1.7678
          3     -19.6341     17.9560    192.3607         -19.6341     17.9560    203.3640
          (     182.9945     56.9838     -0.6539 ) (     193.9603     57.0041     -0.6537 )
  113     1     187.3387     -0.0000     -7.9906         198.2839     -0.0000     -7.9906
          2       0.0000    152.3320      0.0000           0.0000    163.2809      0.0000
          3      -8.3781      0.0000    204.8929          -8.3781      0.0000    215.8962
          (     181.5212     55.7846     -0.1395 ) (     192.4870     55.8313     -0.1387 )
  114     1     204.9699      0.0000    -29.2074         215.9151      0.0000    -29.2074
          2      -0.0000    185.0308      0.0000          -0.0000    195.9796      0.0000
          3     -23.1006      0.0000    201.7419         -23.1006      0.0000    212.7452
          (     197.2475     52.4075      0.6993 ) (     208.2133     52.4040      0.7003 )
  115     1     196.7224     -0.0000      3.9188         207.6676     -0.0000      3.9188
          2       0.0000    170.4618      0.0000           0.0000    181.4106      0.0000
          3      -7.2899      0.0000    200.6468          -7.2899      0.0000    211.6501
          (     189.2770     30.8096     -0.6642 ) (     200.2428     30.8571     -0.6618 )
  116     1     159.4949    -14.8870     15.7563         170.4402    -14.8870     15.7563
          2      -4.8355    197.1280      1.7678          -4.8355    208.0768      1.7678
          3      19.6341     17.9560    192.3607          19.6341     17.9560    203.3640
          (     182.9945     56.9838     -0.6539 ) (     193.9603     57.0041     -0.6537 )
  117     1     159.4949    -14.8870    -15.7563         170.4402    -14.8870    -15.7563
          2      -4.8355    197.1280     -1.7678          -4.8355    208.0768     -1.7678
          3     -19.6341    -17.9560    192.3607         -19.6341    -17.9560    203.3640
          (     182.9945     56.9838     -0.6539 ) (     193.9603     57.0041     -0.6537 )
  118     1     180.4770    -10.1254     16.8273         191.4223    -10.1254     16.8273
          2     -18.4045    177.3536     40.7544         -18.4045    188.3025     40.7544
          3      34.2149     27.3454    156.4646          34.2149     27.3454    167.4679
          (     171.4318     85.8723     -0.7451 ) (     182.3975     85.8665     -0.7445 )
  119     1     173.4981      0.0000     -7.3266         184.4434      0.0000     -7.3266
          2       0.0000    125.7030     -0.0000           0.0000    136.6519     -0.0000
          3       2.2031      0.0000    186.0594           2.2031      0.0000    197.0627
          (     161.7535     60.8588     -0.5542 ) (     172.7193     60.9111     -0.5528 )
  120     1     166.2550     30.8609    -29.4772         177.2002     30.8609    -29.4772
          2      20.5922    173.3131     16.7332          20.5922    184.2619     16.7332
          3     -20.5543     10.7438    137.1342         -20.5543     10.7438    148.1375
          (     158.9007     84.4368     -0.3225 ) (     169.8665     84.4064     -0.3228 )
  121     1     163.5930      8.0851     28.4779         174.5383      8.0851     28.4779
          2       0.2954    184.2808    -13.4177           0.2954    195.2296    -13.4177
          3      23.9076    -16.8653    133.6711          23.9076    -16.8653    144.6744
          (     160.5150     73.9730     -0.6824 ) (     171.4808     73.9408     -0.6822 )
  122     1     163.5930     -8.0851     28.4779         174.5383     -8.0851     28.4779
          2      -0.2954    184.2808     13.4177          -0.2954    195.2296     13.4177
          3      23.9076     16.8653    133.6711          23.9076     16.8653    144.6744
          (     160.5150     73.9730     -0.6824 ) (     171.4808     73.9408     -0.6822 )
  123     1     206.2985      4.2406      1.8372         217.2438      4.2406      1.8372
          2      -1.0183    223.8601     -0.3270          -1.0183    234.8089     -0.3270
          3       0.6126      4.9116    201.9309           0.6126      4.9116    212.9342
          (     210.6965     22.8054      0.5695 ) (     221.6623     22.7547      0.5732 )
  124     1     204.9699      0.0000    -29.2074         215.9151      0.0000    -29.2074
          2       0.0000    185.0308      0.0000           0.0000    195.9796      0.0000
          3     -23.1006      0.0000    201.7419         -23.1006      0.0000    212.7452
          (     197.2475     52.4075      0.6993 ) (     208.2133     52.4040      0.7003 )
  125     1     180.4770    -10.1254    -16.8273         191.4223    -10.1254    -16.8273
          2     -18.4045    177.3536    -40.7544         -18.4045    188.3025    -40.7544
          3     -34.2149    -27.3454    156.4646         -34.2149    -27.3454    167.4679
          (     171.4318     85.8723     -0.7451 ) (     182.3975     85.8665     -0.7445 )
  126     1     144.3573     21.7974    -15.7604         155.3025     21.7974    -15.7604
          2      34.4572    165.3900      6.4549          34.4572    176.3388      6.4549
          3      -7.3288      6.7129    196.4920          -7.3288      6.7129    207.4953
          (     168.7464     76.4783     -0.6301 ) (     179.7122     76.5312     -0.6289 )
  127     1     184.6050      0.0000      0.6477         195.5502      0.0000      0.6477
          2       0.0000     78.4280      0.0000           0.0000     89.3768      0.0000
          3     -13.3583      0.0000    183.4950         -13.3583      0.0000    194.4983
          (     148.8427    112.0015     -0.7722 ) (     159.8085    112.0245     -0.7723 )
  128     1     173.5271     29.3410    -25.9735         184.4724     29.3410    -25.9735
          2      28.4447    159.4763      6.6232          28.4447    170.4252      6.6232
          3     -26.7208      0.8145    167.3987         -26.7208      0.8145    178.4019
          (     166.8007     79.7997     -0.0283 ) (     177.7665     79.7995     -0.0288 )
  129     1     144.3573     21.7974     15.7604         155.3025     21.7974     15.7604
          2      34.4572    165.3900     -6.4549          34.4572    176.3388     -6.4549
          3       7.3288     -6.7129    196.4920           7.3288     -6.7129    207.4953
          (     168.7464     76.4783     -0.6301 ) (     179.7122     76.5312     -0.6289 )
  130     1     174.3779      4.2744    -18.2707         185.3232      4.2744    -18.2707
          2       6.6824    192.4421     19.5803           6.6824    203.3909     19.5803
          3     -17.5850      7.1698    162.2465         -17.5850      7.1698    173.2498
          (     176.3555     52.4400     -0.5671 ) (     187.3213     52.4152     -0.5670 )
  131     1     206.2985     -4.2406     -1.8372         217.2438     -4.2406     -1.8372
          2       1.0183    223.8601     -0.3270           1.0183    234.8089     -0.3270
          3      -0.6126      4.9116    201.9309          -0.6126      4.9116    212.9342
          (     210.6965     22.8054      0.5695 ) (     221.6623     22.7547      0.5732 )
  132     1     184.6050     -0.0000      0.6477         195.5502     -0.0000      0.6477
          2      -0.0000     78.4280      0.0000          -0.0000     89.3768      0.0000
          3     -13.3583      0.0000    183.4950         -13.3583      0.0000    194.4983
          (     148.8427    112.0015     -0.7722 ) (     159.8085    112.0245     -0.7723 )
  133     1     173.4981      0.0000     -7.3266         184.4434      0.0000     -7.3266
          2       0.0000    125.7030     -0.0000           0.0000    136.6519      0.0000
          3       2.2031      0.0000    186.0594           2.2031      0.0000    197.0627
          (     161.7535     60.8588     -0.5542 ) (     172.7193     60.9111     -0.5528 )
  134     1      81.8850    -21.9477    -41.9786          92.8303    -21.9477    -41.9786
          2     -12.2848    123.1875      9.4905         -12.2848    134.1364      9.4905
          3     -26.8286      9.3185    124.0837         -26.8286      9.3185    135.0870
          (     109.7188     92.1325     -0.1848 ) (     120.6845     92.1521     -0.1847 )
  135     1     206.2985      4.2406      1.8372         217.2438      4.2406      1.8372
          2      -1.0183    223.8601     -0.3270          -1.0183    234.8089     -0.3270
          3       0.6126      4.9116    201.9309           0.6126      4.9116    212.9342
          (     210.6965     22.8054      0.5695 ) (     221.6623     22.7547      0.5732 )
  136     1     144.3573    -21.7974     15.7604         155.3025    -21.7974     15.7604
          2     -34.4572    165.3900      6.4549         -34.4572    176.3388      6.4549
          3       7.3288      6.7129    196.4920           7.3288      6.7129    207.4953
          (     168.7464     76.4783     -0.6301 ) (     179.7122     76.5312     -0.6289 )
  137     1     187.3387      0.0000      7.9906         198.2839      0.0000      7.9906
          2      -0.0000    152.3320      0.0000          -0.0000    163.2809      0.0000
          3       8.3781      0.0000    204.8929           8.3781      0.0000    215.8962
          (     181.5212     55.7846     -0.1395 ) (     192.4870     55.8313     -0.1387 )
  138     1     180.4770     10.1254    -16.8273         191.4223     10.1254    -16.8273
          2      18.4045    177.3536     40.7544          18.4045    188.3025     40.7544
          3     -34.2149     27.3454    156.4646         -34.2149     27.3454    167.4679
          (     171.4318     85.8723     -0.7451 ) (     182.3975     85.8665     -0.7445 )
  139     1     204.9699      0.0000     29.2074         215.9151      0.0000     29.2074
          2       0.0000    185.0308     -0.0000           0.0000    195.9796     -0.0000
          3      23.1006      0.0000    201.7419          23.1006      0.0000    212.7452
          (     197.2475     52.4075      0.6993 ) (     208.2133     52.4040      0.7003 )
  140     1     196.7224      0.0000     -3.9188         207.6676      0.0000     -3.9188
          2       0.0000    170.4618      0.0000           0.0000    181.4106      0.0000
          3       7.2899     -0.0000    200.6468           7.2899     -0.0000    211.6501
          (     189.2770     30.8096     -0.6642 ) (     200.2428     30.8571     -0.6618 )
  141     1     159.4949    -14.8870     15.7563         170.4402    -14.8870     15.7563
          2      -4.8355    197.1280      1.7678          -4.8355    208.0768      1.7678
          3      19.6341     17.9560    192.3607          19.6341     17.9560    203.3640
          (     182.9945     56.9838     -0.6539 ) (     193.9603     57.0041     -0.6537 )
  142     1     174.3779     -4.2744     18.2707         185.3232     -4.2744     18.2707
          2      -6.6824    192.4421     19.5803          -6.6824    203.3909     19.5803
          3      17.5850      7.1698    162.2465          17.5850      7.1698    173.2498
          (     176.3555     52.4400     -0.5671 ) (     187.3213     52.4152     -0.5670 )
  143     1     200.7849      0.0000     10.3586         211.7301      0.0000     10.3586
          2      -0.0000    100.3612      0.0000          -0.0000    111.3100      0.0000
          3       9.3610      0.0000    204.1233           9.3610      0.0000    215.1265
          (     168.4231    112.0930     -0.6432 ) (     179.3889    112.1233     -0.6431 )
  144     1     166.2550     30.8609    -29.4772         177.2002     30.8609    -29.4772
          2      20.5922    173.3131     16.7332          20.5922    184.2619     16.7332
          3     -20.5543     10.7438    137.1342         -20.5543     10.7438    148.1375
          (     158.9007     84.4368     -0.3225 ) (     169.8665     84.4064     -0.3228 )
  145     1    6866.6711      0.0000     92.0354        6877.6163      0.0000     92.0354
          2       0.0000   6493.4363      0.0000           0.0000   6504.3852      0.0000
          3      94.5629      0.0000   6548.2129          94.5629      0.0000   6559.2162
          (    6636.1068    398.5555      0.8522 ) (    6647.0726    398.5559      0.8519 )
  146     1    6866.6711      0.0000    -92.0354        6877.6163      0.0000    -92.0354
          2       0.0000   6493.4363     -0.0000           0.0000   6504.3852     -0.0000
          3     -94.5629      0.0000   6548.2129         -94.5629      0.0000   6559.2162
          (    6636.1068    398.5555      0.8522 ) (    6647.0726    398.5559      0.8519 )
  147     1    6695.9357      0.0000     68.8850        6706.8810      0.0000     68.8850
          2       0.0000   6299.2839      0.0000           0.0000   6310.2327      0.0000
          3     107.7102      0.0000   6560.6216         107.7102      0.0000   6571.6249
          (    6518.6137    440.2330      0.0107 ) (    6529.5795    440.2408      0.0105 )
  148     1    6304.8306     -0.0000    -97.9193        6315.7759     -0.0000    -97.9193
          2       0.0000   6240.6277      0.0000           0.0000   6251.5765      0.0000
          3    -118.2620      0.0000   6619.2180        -118.2620      0.0000   6630.2213
          (    6388.2254    412.1673      0.8514 ) (    6399.1912    412.2166      0.8514 )
  149     1    6866.6711      0.0000     92.0354        6877.6163      0.0000     92.0354
          2       0.0000   6493.4363      0.0000           0.0000   6504.3852      0.0000
          3      94.5629      0.0000   6548.2129          94.5629      0.0000   6559.2162
          (    6636.1068    398.5555      0.8522 ) (    6647.0726    398.5559      0.8519 )
  150     1    6866.6711      0.0000    -92.0354        6877.6163      0.0000    -92.0354
          2       0.0000   6493.4363      0.0000           0.0000   6504.3852      0.0000
          3     -94.5629      0.0000   6548.2129         -94.5629      0.0000   6559.2162
          (    6636.1068    398.5555      0.8522 ) (    6647.0726    398.5559      0.8519 )
  151     1    6397.6766      0.0000    141.0727        6408.6219      0.0000    141.0727
          2       0.0000   6533.4546      0.0000           0.0000   6544.4035      0.0000
          3     141.7904      0.0000   6272.4998         141.7904      0.0000   6283.5031
          (    6401.2104    353.0279     -0.7524 ) (    6412.1761    352.9908     -0.7525 )
  152     1    6304.8306      0.0000    -97.9193        6315.7759      0.0000    -97.9193
          2       0.0000   6240.6277      0.0000           0.0000   6251.5765      0.0000
          3    -118.2620      0.0000   6619.2180        -118.2620      0.0000   6630.2213
          (    6388.2254    412.1673      0.8514 ) (    6399.1912    412.2166      0.8514 )
  153     1    6397.6766      0.0000    141.0727        6408.6219      0.0000    141.0727
          2       0.0000   6533.4546      0.0000           0.0000   6544.4035      0.0000
          3     141.7904     -0.0000   6272.4998         141.7904     -0.0000   6283.5031
          (    6401.2104    353.0279     -0.7524 ) (    6412.1761    352.9908     -0.7525 )
  154     1    6304.8306     -0.0000     97.9193        6315.7759     -0.0000     97.9193
          2       0.0000   6240.6277      0.0000           0.0000   6251.5765      0.0000
          3     118.2620     -0.0000   6619.2180         118.2620     -0.0000   6630.2213
          (    6388.2254    412.1673      0.8514 ) (    6399.1912    412.2166      0.8514 )
  155     1    6695.9357     -0.0000    -68.8850        6706.8810     -0.0000    -68.8850
          2      -0.0000   6299.2839      0.0000          -0.0000   6310.2327      0.0000
          3    -107.7102      0.0000   6560.6216        -107.7102      0.0000   6571.6249
          (    6518.6137    440.2330      0.0107 ) (    6529.5795    440.2408      0.0105 )
  156     1    6397.6766      0.0000   -141.0727        6408.6219      0.0000   -141.0727
          2       0.0000   6533.4546      0.0000           0.0000   6544.4035      0.0000
          3    -141.7904      0.0000   6272.4998        -141.7904      0.0000   6283.5031
          (    6401.2104    353.0279     -0.7524 ) (    6412.1761    352.9908     -0.7525 )
  157     1    6695.9357     -0.0000     68.8850        6706.8810     -0.0000     68.8850
          2      -0.0000   6299.2839      0.0000          -0.0000   6310.2327      0.0000
          3     107.7102      0.0000   6560.6216         107.7102      0.0000   6571.6249
          (    6518.6137    440.2330      0.0107 ) (    6529.5795    440.2408      0.0105 )
  158     1    6397.6766      0.0000   -141.0727        6408.6219      0.0000   -141.0727
          2       0.0000   6533.4546      0.0000           0.0000   6544.4035      0.0000
          3    -141.7904      0.0000   6272.4998        -141.7904      0.0000   6283.5031
          (    6401.2104    353.0279     -0.7524 ) (    6412.1761    352.9908     -0.7525 )
  159     1    6695.9357      0.0000    -68.8850        6706.8810      0.0000    -68.8850
          2       0.0000   6299.2839      0.0000           0.0000   6310.2327      0.0000
          3    -107.7102      0.0000   6560.6216        -107.7102      0.0000   6571.6249
          (    6518.6137    440.2330      0.0107 ) (    6529.5795    440.2408      0.0105 )
  160     1    6304.8306      0.0000     97.9193        6315.7759      0.0000     97.9193
          2       0.0000   6240.6277      0.0000           0.0000   6251.5765      0.0000
          3     118.2620      0.0000   6619.2180         118.2620      0.0000   6630.2213
          (    6388.2254    412.1673      0.8514 ) (    6399.1912    412.2166      0.8514 )
```

The susceptibility's mean is -943.2. For a cell of 1394.1 Å³ that is -1.123×10⁻⁶ by volume, so the sample's own field adds −(8π/3) × (-1.123) = 9.41 ppm. Atom 1's tensor without that term has the diagonal 90.05, 95.26, 85.93, whose mean is 90.41. With the term, and averaged over like atoms, B1 has 99.82 ppm. Like atoms differ by at most 0.00 ppm before they are averaged.

| Site | σ₁₁ | σ₂₂ | σ₃₃ | Isotropic |
| --- | --- | --- | --- | --- |
| B1 | 95.2 | 99.6 | 104.7 | 99.8 |
| B2 | 94.5 | 100.9 | 105.4 | 100.3 |
| B3 | 98.9 | 100.7 | 103.0 | 100.9 |
| B4 | 96.9 | 99.4 | 104.1 | 100.1 |
| B5 | 92.1 | 98.2 | 107.6 | 99.3 |
| B6 | 95.4 | 102.9 | 105.1 | 101.1 |
| O1 | 70.2 | 124.8 | 162.4 | 119.1 |
| O2 | 210.9 | 215.8 | 233.6 | 220.1 |
| O3 | 124.5 | 186.7 | 198.5 | 169.9 |
| O4 | 154.6 | 195.7 | 207.0 | 185.8 |
| O5 | 131.9 | 194.2 | 208.4 | 178.2 |
| O6 | 127.3 | 202.2 | 213.1 | 180.8 |
| O7 | 157.7 | 204.8 | 214.7 | 192.4 |
| O8 | 161.7 | 193.5 | 217.6 | 190.9 |
| O9 | 121.6 | 177.4 | 206.0 | 168.3 |
| O10 | 179.8 | 205.5 | 210.7 | 198.7 |
| O11 | 135.1 | 182.4 | 196.0 | 171.2 |
| O12 | 109.7 | 201.9 | 221.9 | 177.8 |
| O13 | 186.6 | 194.4 | 239.0 | 206.7 |
| O14 | 135.9 | 177.0 | 215.7 | 176.2 |
| O15 | 87.8 | 187.1 | 199.9 | 158.3 |
| Lu1 | 6502.8 | 6532.3 | 6901.4 | 6645.5 |
| Lu2 | 6308.7 | 6526.5 | 6748.9 | 6528.0 |
| Lu3 | 6250.0 | 6280.7 | 6662.2 | 6397.6 |
| Lu4 | 6189.9 | 6499.2 | 6542.8 | 6410.6 |

The coarser mesh makes the crystal repeat after at least 7.3 Å, with 1 k-points. On it r²SCAN-L's least direct gap is 6.40 eV. VASP's susceptibility, in 10⁻⁶ cm³ per mole of cells, and its tensors, in ppm, are:

```
Approximate magnetic susceptibility, vGv (10^-6 cm^3/mole)
     1       -962.351856          0.000000          0.000000
     2          0.000000       -946.455085          0.000000
     3          0.000000          0.000000       -936.397622

CSA tensor (J. Mason, Solid State Nucl. Magn. Reson. 2, 285 (1993))
  for chemical shielding  (including the isotropic core contribution)
  BDIR labels direction of applied magnetic field (i.e. B0)
  For BDIR==1, B0 along x-axis, etc.
  Induced field listed along cartesian directions for each BDIR
 ------------------------------------------------------------------------------------------
                 EXCLUDING G=0 CONTRIBUTION              INCLUDING G=0 CONTRIBUTION
 ------------------------------------------------------------------------------------------
  ion  BDIR            X           Y           Z                X           Y           Z
          (   iso_shield        span        skew ) (   iso_shield        span        skew )
 ------------------------------------------------------------------------------------------
    1     1      90.7351     -2.4581      2.2886         101.7502     -2.4581      2.2886
          2       2.4842     94.9516     -1.3560           2.4842    105.9890     -1.3560
          3       1.8293     -0.8052     88.6474           1.8293     -0.8052     99.4088
          (      91.4447      7.8897     -0.1749 ) (     102.3827      8.0894     -0.1780 )
    2     1      88.2595     -1.2303      2.6797          99.2746     -1.2303      2.6797
          2      -0.0099     94.0880      0.1891          -0.0099    105.1254      0.1891
          3       2.5982     -4.3838     91.9856           2.5982     -4.3838    102.7470
          (      91.4444      9.0444     -0.0373 ) (     102.3823      9.0331     -0.0296 )
    3     1      90.7351     -2.4581     -2.2886         101.7502     -2.4581     -2.2886
          2       2.4842     94.9516      1.3560           2.4842    105.9890      1.3560
          3      -1.8293      0.8052     88.6474          -1.8293      0.8052     99.4088
          (      91.4447      7.8897     -0.1749 ) (     102.3827      8.0894     -0.1780 )
    4     1      88.2595      1.2303      2.6797          99.2746      1.2303      2.6797
          2       0.0099     94.0880     -0.1891           0.0099    105.1254     -0.1891
          3       2.5982      4.3838     91.9856           2.5982      4.3838    102.7470
          (      91.4444      9.0444     -0.0373 ) (     102.3823      9.0331     -0.0296 )
    5     1      94.6302     -1.1666      0.2681         105.6452     -1.1666      0.2681
          2      -0.5182     93.0968      3.2277          -0.5182    104.1343      3.2277
          3       0.4060     -0.7518     90.6887           0.4060     -0.7518    101.4501
          (      92.8052      4.9387     -0.3181 ) (     103.7432      5.1479     -0.3332 )
    6     1      90.7351      2.4581      2.2886         101.7502      2.4581      2.2886
          2      -2.4842     94.9516      1.3560          -2.4842    105.9890      1.3560
          3       1.8293      0.8052     88.6474           1.8293      0.8052     99.4088
          (      91.4447      7.8897     -0.1749 ) (     102.3827      8.0894     -0.1780 )
    7     1      92.0266      2.2584     -1.2926         103.0416      2.2584     -1.2926
          2      -0.1336     93.9372      0.6352          -0.1336    104.9746      0.6352
          3      -1.5404     -2.7441     88.9185          -1.5404     -2.7441     99.6799
          (      91.6274      6.5273     -0.0580 ) (     102.5654      6.7517     -0.0876 )
    8     1      92.0266     -2.2584      1.2926         103.0416     -2.2584      1.2926
          2       0.1336     93.9372      0.6352           0.1336    104.9746      0.6352
          3       1.5404     -2.7441     88.9185           1.5404     -2.7441     99.6799
          (      91.6274      6.5273     -0.0580 ) (     102.5654      6.7517     -0.0876 )
    9     1      88.2595      1.2303     -2.6797          99.2746      1.2303     -2.6797
          2       0.0099     94.0880      0.1891           0.0099    105.1254      0.1891
          3      -2.5982     -4.3838     91.9856          -2.5982     -4.3838    102.7470
          (      91.4444      9.0444     -0.0373 ) (     102.3823      9.0331     -0.0296 )
   10     1      93.4946     -2.4375      5.0920         104.5097     -2.4375      5.0920
          2      -2.9507     87.2266     -5.2731          -2.9507     98.2640     -5.2731
          3       2.3487     -3.7995     87.2495           2.3487     -3.7995     98.0108
          (      89.3236     14.6316      0.2599 ) (     100.2615     14.7071      0.2530 )
   11     1      94.6302      1.1666     -0.2681         105.6452      1.1666     -0.2681
          2       0.5182     93.0968      3.2277           0.5182    104.1343      3.2277
          3      -0.4060     -0.7518     90.6887          -0.4060     -0.7518    101.4501
          (      92.8052      4.9387     -0.3181 ) (     103.7432      5.1479     -0.3332 )
   12     1      88.2595      1.2303      2.6797          99.2746      1.2303      2.6797
          2       0.0099     94.0880     -0.1891           0.0099    105.1254     -0.1891
          3       2.5982      4.3838     91.9856           2.5982      4.3838    102.7470
          (      91.4444      9.0444     -0.0373 ) (     102.3823      9.0331     -0.0296 )
   13     1      94.6302      1.1666     -0.2681         105.6452      1.1666     -0.2681
          2       0.5182     93.0968      3.2277           0.5182    104.1343      3.2277
          3      -0.4060     -0.7518     90.6887          -0.4060     -0.7518    101.4501
          (      92.8052      4.9387     -0.3181 ) (     103.7432      5.1479     -0.3332 )
   14     1      88.7808     -2.3907     -0.9257          99.7959     -2.3907     -0.9257
          2      -6.0646     91.8564     -0.2005          -6.0646    102.8938     -0.2005
          3      -1.7322     -0.1696     91.2379          -1.7322     -0.1696    101.9993
          (      90.6251      9.3565     -0.2439 ) (     101.5630      9.3685     -0.1933 )
   15     1      92.0266     -2.2584     -1.2926         103.0416     -2.2584     -1.2926
          2       0.1336     93.9372     -0.6352           0.1336    104.9746     -0.6352
          3      -1.5404      2.7441     88.9185          -1.5404      2.7441     99.6799
          (      91.6274      6.5273     -0.0580 ) (     102.5654      6.7517     -0.0876 )
   16     1      94.6302     -1.1666     -0.2681         105.6452     -1.1666     -0.2681
          2      -0.5182     93.0968     -3.2277          -0.5182    104.1343     -3.2277
          3      -0.4060      0.7518     90.6887          -0.4060      0.7518    101.4501
          (      92.8052      4.9387     -0.3181 ) (     103.7432      5.1479     -0.3332 )
   17     1      88.2595     -1.2303     -2.6797          99.2746     -1.2303     -2.6797
          2      -0.0099     94.0880     -0.1891          -0.0099    105.1254     -0.1891
          3      -2.5982      4.3838     91.9856          -2.5982      4.3838    102.7470
          (      91.4444      9.0444     -0.0373 ) (     102.3823      9.0331     -0.0296 )
   18     1      90.7351     -2.4581      2.2886         101.7502     -2.4581      2.2886
          2       2.4842     94.9516     -1.3560           2.4842    105.9890     -1.3560
          3       1.8293     -0.8052     88.6474           1.8293     -0.8052     99.4088
          (      91.4447      7.8897     -0.1749 ) (     102.3827      8.0894     -0.1780 )
   19     1      92.0266      2.2584      1.2926         103.0416      2.2584      1.2926
          2      -0.1336     93.9372     -0.6352          -0.1336    104.9746     -0.6352
          3       1.5404      2.7441     88.9185           1.5404      2.7441     99.6799
          (      91.6274      6.5273     -0.0580 ) (     102.5654      6.7517     -0.0876 )
   20     1      90.7351      2.4581      2.2886         101.7502      2.4581      2.2886
          2      -2.4842     94.9516      1.3560          -2.4842    105.9890      1.3560
          3       1.8293      0.8052     88.6474           1.8293      0.8052     99.4088
          (      91.4447      7.8897     -0.1749 ) (     102.3827      8.0894     -0.1780 )
   21     1      88.7808     -2.3907     -0.9257          99.7959     -2.3907     -0.9257
          2      -6.0646     91.8564     -0.2005          -6.0646    102.8938     -0.2005
          3      -1.7322     -0.1696     91.2379          -1.7322     -0.1696    101.9993
          (      90.6251      9.3565     -0.2439 ) (     101.5630      9.3685     -0.1933 )
   22     1      93.4946      2.4375     -5.0920         104.5097      2.4375     -5.0920
          2       2.9507     87.2266     -5.2731           2.9507     98.2640     -5.2731
          3      -2.3487     -3.7995     87.2495          -2.3487     -3.7995     98.0108
          (      89.3236     14.6316      0.2599 ) (     100.2615     14.7071      0.2530 )
   23     1      94.6302     -1.1666     -0.2681         105.6452     -1.1666     -0.2681
          2      -0.5182     93.0968     -3.2277          -0.5182    104.1343     -3.2277
          3      -0.4060      0.7518     90.6887          -0.4060      0.7518    101.4501
          (      92.8052      4.9387     -0.3181 ) (     103.7432      5.1479     -0.3332 )
   24     1      92.0266     -2.2584     -1.2926         103.0416     -2.2584     -1.2926
          2       0.1336     93.9372     -0.6352           0.1336    104.9746     -0.6352
          3      -1.5404      2.7441     88.9185          -1.5404      2.7441     99.6799
          (      91.6274      6.5273     -0.0580 ) (     102.5654      6.7517     -0.0876 )
   25     1      92.0266      2.2584     -1.2926         103.0416      2.2584     -1.2926
          2      -0.1336     93.9372      0.6352          -0.1336    104.9746      0.6352
          3      -1.5404     -2.7441     88.9185          -1.5404     -2.7441     99.6799
          (      91.6274      6.5273     -0.0580 ) (     102.5654      6.7517     -0.0876 )
   26     1      92.0266      2.2584      1.2926         103.0416      2.2584      1.2926
          2      -0.1336     93.9372     -0.6352          -0.1336    104.9746     -0.6352
          3       1.5404      2.7441     88.9185           1.5404      2.7441     99.6799
          (      91.6274      6.5273     -0.0580 ) (     102.5654      6.7517     -0.0876 )
   27     1      94.6302      1.1666      0.2681         105.6452      1.1666      0.2681
          2       0.5182     93.0968     -3.2277           0.5182    104.1343     -3.2277
          3       0.4060      0.7518     90.6887           0.4060      0.7518    101.4501
          (      92.8052      4.9387     -0.3181 ) (     103.7432      5.1479     -0.3332 )
   28     1      88.7808      2.3907      0.9257          99.7959      2.3907      0.9257
          2       6.0646     91.8564     -0.2005           6.0646    102.8938     -0.2005
          3       1.7322     -0.1696     91.2379           1.7322     -0.1696    101.9993
          (      90.6251      9.3565     -0.2439 ) (     101.5630      9.3685     -0.1933 )
   29     1      93.4946     -2.4375     -5.0920         104.5097     -2.4375     -5.0920
          2      -2.9507     87.2266      5.2731          -2.9507     98.2640      5.2731
          3      -2.3487      3.7995     87.2495          -2.3487      3.7995     98.0108
          (      89.3236     14.6316      0.2599 ) (     100.2615     14.7071      0.2530 )
   30     1      94.6302      1.1666      0.2681         105.6452      1.1666      0.2681
          2       0.5182     93.0968     -3.2277           0.5182    104.1343     -3.2277
          3       0.4060      0.7518     90.6887           0.4060      0.7518    101.4501
          (      92.8052      4.9387     -0.3181 ) (     103.7432      5.1479     -0.3332 )
   31     1      93.4946      2.4375     -5.0920         104.5097      2.4375     -5.0920
          2       2.9507     87.2266     -5.2731           2.9507     98.2640     -5.2731
          3      -2.3487     -3.7995     87.2495          -2.3487     -3.7995     98.0108
          (      89.3236     14.6316      0.2599 ) (     100.2615     14.7071      0.2530 )
   32     1      88.2595     -1.2303      2.6797          99.2746     -1.2303      2.6797
          2      -0.0099     94.0880      0.1891          -0.0099    105.1254      0.1891
          3       2.5982     -4.3838     91.9856           2.5982     -4.3838    102.7470
          (      91.4444      9.0444     -0.0373 ) (     102.3823      9.0331     -0.0296 )
   33     1      88.7808     -2.3907      0.9257          99.7959     -2.3907      0.9257
          2      -6.0646     91.8564      0.2005          -6.0646    102.8938      0.2005
          3       1.7322      0.1696     91.2379           1.7322      0.1696    101.9993
          (      90.6251      9.3565     -0.2439 ) (     101.5630      9.3685     -0.1933 )
   34     1      93.4946      2.4375      5.0920         104.5097      2.4375      5.0920
          2       2.9507     87.2266      5.2731           2.9507     98.2640      5.2731
          3       2.3487      3.7995     87.2495           2.3487      3.7995     98.0108
          (      89.3236     14.6316      0.2599 ) (     100.2615     14.7071      0.2530 )
   35     1      88.7808      2.3907      0.9257          99.7959      2.3907      0.9257
          2       6.0646     91.8564     -0.2005           6.0646    102.8938     -0.2005
          3       1.7322     -0.1696     91.2379           1.7322     -0.1696    101.9993
          (      90.6251      9.3565     -0.2439 ) (     101.5630      9.3685     -0.1933 )
   36     1      94.6302     -1.1666      0.2681         105.6452     -1.1666      0.2681
          2      -0.5182     93.0968      3.2277          -0.5182    104.1343      3.2277
          3       0.4060     -0.7518     90.6887           0.4060     -0.7518    101.4501
          (      92.8052      4.9387     -0.3181 ) (     103.7432      5.1479     -0.3332 )
   37     1      92.0266     -2.2584      1.2926         103.0416     -2.2584      1.2926
          2       0.1336     93.9372      0.6352           0.1336    104.9746      0.6352
          3       1.5404     -2.7441     88.9185           1.5404     -2.7441     99.6799
          (      91.6274      6.5273     -0.0580 ) (     102.5654      6.7517     -0.0876 )
   38     1      90.7351     -2.4581     -2.2886         101.7502     -2.4581     -2.2886
          2       2.4842     94.9516      1.3560           2.4842    105.9890      1.3560
          3      -1.8293      0.8052     88.6474          -1.8293      0.8052     99.4088
          (      91.4447      7.8897     -0.1749 ) (     102.3827      8.0894     -0.1780 )
   39     1      88.7808      2.3907     -0.9257          99.7959      2.3907     -0.9257
          2       6.0646     91.8564      0.2005           6.0646    102.8938      0.2005
          3      -1.7322      0.1696     91.2379          -1.7322      0.1696    101.9993
          (      90.6251      9.3565     -0.2439 ) (     101.5630      9.3685     -0.1933 )
   40     1      93.4946     -2.4375     -5.0920         104.5097     -2.4375     -5.0920
          2      -2.9507     87.2266      5.2731          -2.9507     98.2640      5.2731
          3      -2.3487      3.7995     87.2495          -2.3487      3.7995     98.0108
          (      89.3236     14.6316      0.2599 ) (     100.2615     14.7071      0.2530 )
   41     1      88.2595      1.2303     -2.6797          99.2746      1.2303     -2.6797
          2       0.0099     94.0880      0.1891           0.0099    105.1254      0.1891
          3      -2.5982     -4.3838     91.9856          -2.5982     -4.3838    102.7470
          (      91.4444      9.0444     -0.0373 ) (     102.3823      9.0331     -0.0296 )
   42     1      90.7351      2.4581     -2.2886         101.7502      2.4581     -2.2886
          2      -2.4842     94.9516     -1.3560          -2.4842    105.9890     -1.3560
          3      -1.8293     -0.8052     88.6474          -1.8293     -0.8052     99.4088
          (      91.4447      7.8897     -0.1749 ) (     102.3827      8.0894     -0.1780 )
   43     1      88.2595     -1.2303     -2.6797          99.2746     -1.2303     -2.6797
          2      -0.0099     94.0880     -0.1891          -0.0099    105.1254     -0.1891
          3      -2.5982      4.3838     91.9856          -2.5982      4.3838    102.7470
          (      91.4444      9.0444     -0.0373 ) (     102.3823      9.0331     -0.0296 )
   44     1      93.4946      2.4375      5.0920         104.5097      2.4375      5.0920
          2       2.9507     87.2266      5.2731           2.9507     98.2640      5.2731
          3       2.3487      3.7995     87.2495           2.3487      3.7995     98.0108
          (      89.3236     14.6316      0.2599 ) (     100.2615     14.7071      0.2530 )
   45     1      88.7808      2.3907     -0.9257          99.7959      2.3907     -0.9257
          2       6.0646     91.8564      0.2005           6.0646    102.8938      0.2005
          3      -1.7322      0.1696     91.2379          -1.7322      0.1696    101.9993
          (      90.6251      9.3565     -0.2439 ) (     101.5630      9.3685     -0.1933 )
   46     1      90.7351      2.4581     -2.2886         101.7502      2.4581     -2.2886
          2      -2.4842     94.9516     -1.3560          -2.4842    105.9890     -1.3560
          3      -1.8293     -0.8052     88.6474          -1.8293     -0.8052     99.4088
          (      91.4447      7.8897     -0.1749 ) (     102.3827      8.0894     -0.1780 )
   47     1      88.7808     -2.3907      0.9257          99.7959     -2.3907      0.9257
          2      -6.0646     91.8564      0.2005          -6.0646    102.8938      0.2005
          3       1.7322      0.1696     91.2379           1.7322      0.1696    101.9993
          (      90.6251      9.3565     -0.2439 ) (     101.5630      9.3685     -0.1933 )
   48     1      93.4946     -2.4375      5.0920         104.5097     -2.4375      5.0920
          2      -2.9507     87.2266     -5.2731          -2.9507     98.2640     -5.2731
          3       2.3487     -3.7995     87.2495           2.3487     -3.7995     98.0108
          (      89.3236     14.6316      0.2599 ) (     100.2615     14.7071      0.2530 )
   49     1      86.6185     27.0953     44.8337          97.6336     27.0953     44.8337
          2      11.3957    120.6371     13.6160          11.3957    131.6745     13.6160
          3      25.6043     12.5943    132.2146          25.6043     12.5943    142.9760
          (     113.1567     96.8208      0.0291 ) (     124.0947     96.7257      0.0282 )
   50     1     206.1396      3.1760      1.8932         217.1546      3.1760      1.8932
          2      -0.6603    222.9695      0.4580          -0.6603    234.0069      0.4580
          3      -2.7141     -7.9502    203.9003          -2.7141     -7.9502    214.6617
          (     211.0031     20.5958      0.7212 ) (     221.9411     20.8524      0.7013 )
   51     1      86.6185    -27.0953     44.8337          97.6336    -27.0953     44.8337
          2     -11.3957    120.6371    -13.6160         -11.3957    131.6745    -13.6160
          3      25.6043    -12.5943    132.2146          25.6043    -12.5943    142.9760
          (     113.1567     96.8208      0.0291 ) (     124.0947     96.7257      0.0282 )
   52     1     161.5888     -8.8064    -23.4252         172.6039     -8.8064    -23.4252
          2      -1.5050    183.3160    -13.8644          -1.5050    194.3534    -13.8644
          3     -35.2946    -18.8395    138.4949         -35.2946    -18.8395    149.2562
          (     161.1332     75.4428     -0.7046 ) (     172.0712     75.5767     -0.7051 )
   53     1     162.9991      4.5134      7.5391         174.0141      4.5134      7.5391
          2       4.3500    188.9849    -18.0557           4.3500    200.0223    -18.0557
          3       0.2486     -6.4386    167.1204           0.2486     -6.4386    177.8818
          (     173.0348     37.8259      0.4310 ) (     183.9727     37.9149      0.4319 )
   54     1     156.6868    -22.5199     17.6220         167.7019    -22.5199     17.6220
          2     -32.2257    164.2037      5.8103         -32.2257    175.2411      5.8103
          3      16.8111      6.2107    193.2520          16.8111      6.2107    204.0134
          (     171.3808     72.6637     -0.5533 ) (     182.3188     72.4836     -0.5564 )
   55     1     180.3072     11.7202    -15.5027         191.3222     11.7202    -15.5027
          2      17.1060    176.3737     40.7789          17.1060    187.4111     40.7789
          3     -28.7939     24.8993    160.7136         -28.7939     24.8993    171.4750
          (     172.4648     80.0375     -0.7276 ) (     183.4028     80.0628     -0.7301 )
   56     1     156.6868     22.5199     17.6220         167.7019     22.5199     17.6220
          2      32.2257    164.2037     -5.8103          32.2257    175.2411     -5.8103
          3      16.8111     -6.2107    193.2520          16.8111     -6.2107    204.0134
          (     171.3808     72.6637     -0.5533 ) (     182.3188     72.4836     -0.5564 )
   57     1     206.1396     -3.1760     -1.8932         217.1546     -3.1760     -1.8932
          2       0.6603    222.9695      0.4580           0.6603    234.0069      0.4580
          3       2.7141     -7.9502    203.9003           2.7141     -7.9502    214.6617
          (     211.0031     20.5958      0.7212 ) (     221.9411     20.8524      0.7013 )
   58     1     162.9991      4.5134      7.5391         174.0141      4.5134      7.5391
          2       4.3500    188.9849    -18.0557           4.3500    200.0223    -18.0557
          3       0.2486     -6.4386    167.1204           0.2486     -6.4386    177.8818
          (     173.0348     37.8259      0.4310 ) (     183.9727     37.9149      0.4319 )
   59     1     181.6201     -5.4074     -3.9723         192.6352     -5.4074     -3.9723
          2      -5.8292    193.3561     -2.8201          -5.8292    204.3935     -2.8201
          3      -3.7228    -20.0451    194.8991          -3.7228    -20.0451    205.6604
          (     189.9584     30.2604      0.1081 ) (     200.8964     30.1852      0.1073 )
   60     1     209.3770     -0.0000    -19.0097         220.3920     -0.0000    -19.0097
          2       0.0000    150.2923      0.0000           0.0000    161.3298      0.0000
          3     -10.7497      0.0000    229.2206         -10.7497      0.0000    239.9820
          (     196.2966     86.8907     -0.1767 ) (     207.2346     86.6714     -0.1779 )
   61     1     156.6868    -22.5199    -17.6220         167.7019    -22.5199    -17.6220
          2     -32.2257    164.2037     -5.8103         -32.2257    175.2411     -5.8103
          3     -16.8111     -6.2107    193.2520         -16.8111     -6.2107    204.0134
          (     171.3808     72.6637     -0.5533 ) (     182.3188     72.4836     -0.5564 )
   62     1     169.1194     31.4257     36.1427         180.1345     31.4257     36.1427
          2      22.3615    166.5524    -18.7987          22.3615    177.5898    -18.7987
          3      32.4465    -20.6709    147.8506          32.4465    -20.6709    158.6119
          (     161.1741     93.7888     -0.5535 ) (     172.1121     93.8703     -0.5526 )
   63     1     213.7661     -0.0000     -9.2845         224.7811     -0.0000     -9.2845
          2       0.0000    173.4002      0.0000           0.0000    184.4376      0.0000
          3     -19.9976     -0.0000    216.1353         -19.9976     -0.0000    226.8967
          (     201.1005     56.2394      0.0447 ) (     212.0385     56.0805      0.0470 )
   64     1     161.5888     -8.8064    -23.4252         172.6039     -8.8064    -23.4252
          2      -1.5050    183.3160    -13.8644          -1.5050    194.3534    -13.8644
          3     -35.2946    -18.8395    138.4949         -35.2946    -18.8395    149.2562
          (     161.1332     75.4428     -0.7046 ) (     172.0712     75.5767     -0.7051 )
   65     1     161.5888      8.8064    -23.4252         172.6039      8.8064    -23.4252
          2       1.5050    183.3160     13.8644           1.5050    194.3534     13.8644
          3     -35.2946     18.8395    138.4949         -35.2946     18.8395    149.2562
          (     161.1332     75.4428     -0.7046 ) (     172.0712     75.5767     -0.7051 )
   66     1     162.9991     -4.5134     -7.5391         174.0141     -4.5134     -7.5391
          2      -4.3500    188.9849    -18.0557          -4.3500    200.0223    -18.0557
          3      -0.2486     -6.4386    167.1204          -0.2486     -6.4386    177.8818
          (     173.0348     37.8259      0.4310 ) (     183.9727     37.9149      0.4319 )
   67     1     169.1194    -31.4257    -36.1427         180.1345    -31.4257    -36.1427
          2     -22.3615    166.5524    -18.7987         -22.3615    177.5898    -18.7987
          3     -32.4465    -20.6709    147.8506         -32.4465    -20.6709    158.6119
          (     161.1741     93.7888     -0.5535 ) (     172.1121     93.8703     -0.5526 )
   68     1     181.6201      5.4074      3.9723         192.6352      5.4074      3.9723
          2       5.8292    193.3561     -2.8201           5.8292    204.3935     -2.8201
          3       3.7228    -20.0451    194.8991           3.7228    -20.0451    205.6604
          (     189.9584     30.2604      0.1081 ) (     200.8964     30.1852      0.1073 )
   69     1     206.1396      3.1760      1.8932         217.1546      3.1760      1.8932
          2      -0.6603    222.9695      0.4580          -0.6603    234.0069      0.4580
          3      -2.7141     -7.9502    203.9003          -2.7141     -7.9502    214.6617
          (     211.0031     20.5958      0.7212 ) (     221.9411     20.8524      0.7013 )
   70     1     161.5888      8.8064     23.4252         172.6039      8.8064     23.4252
          2       1.5050    183.3160    -13.8644           1.5050    194.3534    -13.8644
          3      35.2946    -18.8395    138.4949          35.2946    -18.8395    149.2562
          (     161.1332     75.4428     -0.7046 ) (     172.0712     75.5767     -0.7051 )
   71     1     156.6868     22.5199    -17.6220         167.7019     22.5199    -17.6220
          2      32.2257    164.2037      5.8103          32.2257    175.2411      5.8103
          3     -16.8111      6.2107    193.2520         -16.8111      6.2107    204.0134
          (     171.3808     72.6637     -0.5533 ) (     182.3188     72.4836     -0.5564 )
   72     1     180.3072    -11.7202    -15.5027         191.3222    -11.7202    -15.5027
          2     -17.1060    176.3737    -40.7789         -17.1060    187.4111    -40.7789
          3     -28.7939    -24.8993    160.7136         -28.7939    -24.8993    171.4750
          (     172.4648     80.0375     -0.7276 ) (     183.4028     80.0628     -0.7301 )
   73     1     169.1194    -31.4257     36.1427         180.1345    -31.4257     36.1427
          2     -22.3615    166.5524     18.7987         -22.3615    177.5898     18.7987
          3      32.4465     20.6709    147.8506          32.4465     20.6709    158.6119
          (     161.1741     93.7888     -0.5535 ) (     172.1121     93.8703     -0.5526 )
   74     1     181.4317     -0.0000     18.4570         192.4468     -0.0000     18.4570
          2       0.0000    125.9880      0.0000           0.0000    137.0254      0.0000
          3       4.6252     -0.0000    203.4510           4.6252     -0.0000    214.2123
          (     170.2902     82.4036     -0.2258 ) (     181.2282     82.1671     -0.2278 )
   75     1     180.3072     11.7202     15.5027         191.3222     11.7202     15.5027
          2      17.1060    176.3737    -40.7789          17.1060    187.4111    -40.7789
          3      28.7939    -24.8993    160.7136          28.7939    -24.8993    171.4750
          (     172.4648     80.0375     -0.7276 ) (     183.4028     80.0628     -0.7301 )
   76     1     162.9991      4.5134     -7.5391         174.0141      4.5134     -7.5391
          2       4.3500    188.9849     18.0557           4.3500    200.0223     18.0557
          3      -0.2486      6.4386    167.1204          -0.2486      6.4386    177.8818
          (     173.0348     37.8259      0.4310 ) (     183.9727     37.9149      0.4319 )
   77     1     227.5412      0.0000     -5.7569         238.5563      0.0000     -5.7569
          2       0.0000     97.6733      0.0000           0.0000    108.7107      0.0000
          3      -9.0867      0.0000    229.8501          -9.0867      0.0000    240.6115
          (     185.0215    138.5334     -0.7831 ) (     195.9595    138.3658     -0.7834 )
   78     1     206.1396     -3.1760      1.8932         217.1546     -3.1760      1.8932
          2       0.6603    222.9695     -0.4580           0.6603    234.0069     -0.4580
          3      -2.7141      7.9502    203.9003          -2.7141      7.9502    214.6617
          (     211.0031     20.5958      0.7212 ) (     221.9411     20.8524      0.7013 )
   79     1      86.6185     27.0953    -44.8337          97.6336     27.0953    -44.8337
          2      11.3957    120.6371    -13.6160          11.3957    131.6745    -13.6160
          3     -25.6043    -12.5943    132.2146         -25.6043    -12.5943    142.9760
          (     113.1567     96.8208      0.0291 ) (     124.0947     96.7257      0.0282 )
   80     1     225.4929      0.0000     34.4856         236.5080      0.0000     34.4856
          2      -0.0000    181.3456      0.0000          -0.0000    192.3830      0.0000
          3      40.7705      0.0000    235.1368          40.7705      0.0000    245.8982
          (     213.9918     86.9050      0.7461 ) (     224.9297     86.7399      0.7487 )
   81     1     161.5888     -8.8064     23.4252         172.6039     -8.8064     23.4252
          2      -1.5050    183.3160     13.8644          -1.5050    194.3534     13.8644
          3      35.2946     18.8395    138.4949          35.2946     18.8395    149.2562
          (     161.1332     75.4428     -0.7046 ) (     172.0712     75.5767     -0.7051 )
   82     1     206.1396     -3.1760     -1.8932         217.1546     -3.1760     -1.8932
          2       0.6603    222.9695      0.4580           0.6603    234.0069      0.4580
          3       2.7141     -7.9502    203.9003           2.7141     -7.9502    214.6617
          (     211.0031     20.5958      0.7212 ) (     221.9411     20.8524      0.7013 )
   83     1     209.3770      0.0000     19.0097         220.3920      0.0000     19.0097
          2       0.0000    150.2923      0.0000           0.0000    161.3298      0.0000
          3      10.7497      0.0000    229.2206          10.7497      0.0000    239.9820
          (     196.2966     86.8907     -0.1767 ) (     207.2346     86.6714     -0.1779 )
   84     1      86.6185     27.0953     44.8337          97.6336     27.0953     44.8337
          2      11.3957    120.6371     13.6160          11.3957    131.6745     13.6160
          3      25.6043     12.5943    132.2146          25.6043     12.5943    142.9760
          (     113.1567     96.8208      0.0291 ) (     124.0947     96.7257      0.0282 )
   85     1     180.3072     11.7202     15.5027         191.3222     11.7202     15.5027
          2      17.1060    176.3737    -40.7789          17.1060    187.4111    -40.7789
          3      28.7939    -24.8993    160.7136          28.7939    -24.8993    171.4750
          (     172.4648     80.0375     -0.7276 ) (     183.4028     80.0628     -0.7301 )
   86     1     156.6868    -22.5199    -17.6220         167.7019    -22.5199    -17.6220
          2     -32.2257    164.2037     -5.8103         -32.2257    175.2411     -5.8103
          3     -16.8111     -6.2107    193.2520         -16.8111     -6.2107    204.0134
          (     171.3808     72.6637     -0.5533 ) (     182.3188     72.4836     -0.5564 )
   87     1     171.7794     31.4679     23.7004         182.7945     31.4679     23.7004
          2      25.8459    159.0573     -7.4376          25.8459    170.0947     -7.4376
          3      20.6071     -1.9220    159.0812          20.6071     -1.9220    169.8426
          (     163.3060     74.5035     -0.0122 ) (     174.2439     74.5311     -0.0093 )
   88     1     213.7661      0.0000      9.2845         224.7811      0.0000      9.2845
          2       0.0000    173.4002      0.0000           0.0000    184.4376      0.0000
          3      19.9976     -0.0000    216.1353          19.9976     -0.0000    226.8967
          (     201.1005     56.2394      0.0447 ) (     212.0385     56.0805      0.0470 )
   89     1     171.7794    -31.4679    -23.7004         182.7945    -31.4679    -23.7004
          2     -25.8459    159.0573     -7.4376         -25.8459    170.0947     -7.4376
          3     -20.6071     -1.9220    159.0812         -20.6071     -1.9220    169.8426
          (     163.3060     74.5035     -0.0122 ) (     174.2439     74.5311     -0.0093 )
   90     1     169.1194     31.4257     36.1427         180.1345     31.4257     36.1427
          2      22.3615    166.5524    -18.7987          22.3615    177.5898    -18.7987
          3      32.4465    -20.6709    147.8506          32.4465    -20.6709    158.6119
          (     161.1741     93.7888     -0.5535 ) (     172.1121     93.8703     -0.5526 )
   91     1     181.6201      5.4074     -3.9723         192.6352      5.4074     -3.9723
          2       5.8292    193.3561      2.8201           5.8292    204.3935      2.8201
          3      -3.7228     20.0451    194.8991          -3.7228     20.0451    205.6604
          (     189.9584     30.2604      0.1081 ) (     200.8964     30.1852      0.1073 )
   92     1     162.9991     -4.5134      7.5391         174.0141     -4.5134      7.5391
          2      -4.3500    188.9849     18.0557          -4.3500    200.0223     18.0557
          3       0.2486      6.4386    167.1204           0.2486      6.4386    177.8818
          (     173.0348     37.8259      0.4310 ) (     183.9727     37.9149      0.4319 )
   93     1     181.4317     -0.0000     18.4570         192.4468     -0.0000     18.4570
          2      -0.0000    125.9880      0.0000          -0.0000    137.0254      0.0000
          3       4.6252      0.0000    203.4510           4.6252      0.0000    214.2123
          (     170.2902     82.4036     -0.2258 ) (     181.2282     82.1671     -0.2278 )
   94     1     171.7794    -31.4679     23.7004         182.7945    -31.4679     23.7004
          2     -25.8459    159.0573      7.4376         -25.8459    170.0947      7.4376
          3      20.6071      1.9220    159.0812          20.6071      1.9220    169.8426
          (     163.3060     74.5035     -0.0122 ) (     174.2439     74.5311     -0.0093 )
   95     1     181.6201      5.4074      3.9723         192.6352      5.4074      3.9723
          2       5.8292    193.3561     -2.8201           5.8292    204.3935     -2.8201
          3       3.7228    -20.0451    194.8991           3.7228    -20.0451    205.6604
          (     189.9584     30.2604      0.1081 ) (     200.8964     30.1852      0.1073 )
   96     1     169.1194    -31.4257    -36.1427         180.1345    -31.4257    -36.1427
          2     -22.3615    166.5524    -18.7987         -22.3615    177.5898    -18.7987
          3     -32.4465    -20.6709    147.8506         -32.4465    -20.6709    158.6119
          (     161.1741     93.7888     -0.5535 ) (     172.1121     93.8703     -0.5526 )
   97     1      86.6185    -27.0953    -44.8337          97.6336    -27.0953    -44.8337
          2     -11.3957    120.6371     13.6160         -11.3957    131.6745     13.6160
          3     -25.6043     12.5943    132.2146         -25.6043     12.5943    142.9760
          (     113.1567     96.8208      0.0291 ) (     124.0947     96.7257      0.0282 )
   98     1      86.6185     27.0953    -44.8337          97.6336     27.0953    -44.8337
          2      11.3957    120.6371    -13.6160          11.3957    131.6745    -13.6160
          3     -25.6043    -12.5943    132.2146         -25.6043    -12.5943    142.9760
          (     113.1567     96.8208      0.0291 ) (     124.0947     96.7257      0.0282 )
   99     1     180.3072    -11.7202     15.5027         191.3222    -11.7202     15.5027
          2     -17.1060    176.3737     40.7789         -17.1060    187.4111     40.7789
          3      28.7939     24.8993    160.7136          28.7939     24.8993    171.4750
          (     172.4648     80.0375     -0.7276 ) (     183.4028     80.0628     -0.7301 )
  100     1     259.9552      0.0000     14.0910         270.9703      0.0000     14.0910
          2       0.0000     78.2251      0.0000           0.0000     89.2625      0.0000
          3      41.7449     -0.0000    225.3092          41.7449     -0.0000    236.0706
          (     187.8298    197.2629     -0.3338 ) (     198.7678    197.1808     -0.3321 )
  101     1     171.7794     31.4679     23.7004         182.7945     31.4679     23.7004
          2      25.8459    159.0573     -7.4376          25.8459    170.0947     -7.4376
          3      20.6071     -1.9220    159.0812          20.6071     -1.9220    169.8426
          (     163.3060     74.5035     -0.0122 ) (     174.2439     74.5311     -0.0093 )
  102     1     171.7794    -31.4679     23.7004         182.7945    -31.4679     23.7004
          2     -25.8459    159.0573      7.4376         -25.8459    170.0947      7.4376
          3      20.6071      1.9220    159.0812          20.6071      1.9220    169.8426
          (     163.3060     74.5035     -0.0122 ) (     174.2439     74.5311     -0.0093 )
  103     1     161.5888      8.8064    -23.4252         172.6039      8.8064    -23.4252
          2       1.5050    183.3160     13.8644           1.5050    194.3534     13.8644
          3     -35.2946     18.8395    138.4949         -35.2946     18.8395    149.2562
          (     161.1332     75.4428     -0.7046 ) (     172.0712     75.5767     -0.7051 )
  104     1     162.9991     -4.5134     -7.5391         174.0141     -4.5134     -7.5391
          2      -4.3500    188.9849    -18.0557          -4.3500    200.0223    -18.0557
          3      -0.2486     -6.4386    167.1204          -0.2486     -6.4386    177.8818
          (     173.0348     37.8259      0.4310 ) (     183.9727     37.9149      0.4319 )
  105     1     171.7794    -31.4679    -23.7004         182.7945    -31.4679    -23.7004
          2     -25.8459    159.0573     -7.4376         -25.8459    170.0947     -7.4376
          3     -20.6071     -1.9220    159.0812         -20.6071     -1.9220    169.8426
          (     163.3060     74.5035     -0.0122 ) (     174.2439     74.5311     -0.0093 )
  106     1     227.5412      0.0000     -5.7569         238.5563      0.0000     -5.7569
          2      -0.0000     97.6733      0.0000          -0.0000    108.7107      0.0000
          3      -9.0867      0.0000    229.8501          -9.0867      0.0000    240.6115
          (     185.0215    138.5334     -0.7831 ) (     195.9595    138.3658     -0.7834 )
  107     1     227.5412     -0.0000      5.7569         238.5563     -0.0000      5.7569
          2       0.0000     97.6733      0.0000           0.0000    108.7107      0.0000
          3       9.0867      0.0000    229.8501           9.0867      0.0000    240.6115
          (     185.0215    138.5334     -0.7831 ) (     195.9595    138.3658     -0.7834 )
  108     1     169.1194    -31.4257     36.1427         180.1345    -31.4257     36.1427
          2     -22.3615    166.5524     18.7987         -22.3615    177.5898     18.7987
          3      32.4465     20.6709    147.8506          32.4465     20.6709    158.6119
          (     161.1741     93.7888     -0.5535 ) (     172.1121     93.8703     -0.5526 )
  109     1      86.6185    -27.0953     44.8337          97.6336    -27.0953     44.8337
          2     -11.3957    120.6371    -13.6160         -11.3957    131.6745    -13.6160
          3      25.6043    -12.5943    132.2146          25.6043    -12.5943    142.9760
          (     113.1567     96.8208      0.0291 ) (     124.0947     96.7257      0.0282 )
  110     1     259.9552     -0.0000     14.0910         270.9703     -0.0000     14.0910
          2       0.0000     78.2251      0.0000           0.0000     89.2625      0.0000
          3      41.7449     -0.0000    225.3092          41.7449     -0.0000    236.0706
          (     187.8298    197.2629     -0.3338 ) (     198.7678    197.1808     -0.3321 )
  111     1     171.7794     31.4679    -23.7004         182.7945     31.4679    -23.7004
          2      25.8459    159.0573      7.4376          25.8459    170.0947      7.4376
          3     -20.6071      1.9220    159.0812         -20.6071      1.9220    169.8426
          (     163.3060     74.5035     -0.0122 ) (     174.2439     74.5311     -0.0093 )
  112     1     181.6201      5.4074     -3.9723         192.6352      5.4074     -3.9723
          2       5.8292    193.3561      2.8201           5.8292    204.3935      2.8201
          3      -3.7228     20.0451    194.8991          -3.7228     20.0451    205.6604
          (     189.9584     30.2604      0.1081 ) (     200.8964     30.1852      0.1073 )
  113     1     209.3770      0.0000    -19.0097         220.3920      0.0000    -19.0097
          2       0.0000    150.2923      0.0000           0.0000    161.3298      0.0000
          3     -10.7497      0.0000    229.2206         -10.7497      0.0000    239.9820
          (     196.2966     86.8907     -0.1767 ) (     207.2346     86.6714     -0.1779 )
  114     1     225.4929      0.0000    -34.4856         236.5080      0.0000    -34.4856
          2       0.0000    181.3456      0.0000           0.0000    192.3830      0.0000
          3     -40.7705      0.0000    235.1368         -40.7705      0.0000    245.8982
          (     213.9918     86.9050      0.7461 ) (     224.9297     86.7399      0.7487 )
  115     1     213.7661     -0.0000     -9.2845         224.7811     -0.0000     -9.2845
          2       0.0000    173.4002     -0.0000           0.0000    184.4376     -0.0000
          3     -19.9976     -0.0000    216.1353         -19.9976     -0.0000    226.8967
          (     201.1005     56.2394      0.0447 ) (     212.0385     56.0805      0.0470 )
  116     1     181.6201     -5.4074      3.9723         192.6352     -5.4074      3.9723
          2      -5.8292    193.3561      2.8201          -5.8292    204.3935      2.8201
          3       3.7228     20.0451    194.8991           3.7228     20.0451    205.6604
          (     189.9584     30.2604      0.1081 ) (     200.8964     30.1852      0.1073 )
  117     1     181.6201     -5.4074     -3.9723         192.6352     -5.4074     -3.9723
          2      -5.8292    193.3561     -2.8201          -5.8292    204.3935     -2.8201
          3      -3.7228    -20.0451    194.8991          -3.7228    -20.0451    205.6604
          (     189.9584     30.2604      0.1081 ) (     200.8964     30.1852      0.1073 )
  118     1     180.3072    -11.7202     15.5027         191.3222    -11.7202     15.5027
          2     -17.1060    176.3737     40.7789         -17.1060    187.4111     40.7789
          3      28.7939     24.8993    160.7136          28.7939     24.8993    171.4750
          (     172.4648     80.0375     -0.7276 ) (     183.4028     80.0628     -0.7301 )
  119     1     181.4317     -0.0000    -18.4570         192.4468     -0.0000    -18.4570
          2       0.0000    125.9880     -0.0000           0.0000    137.0254     -0.0000
          3      -4.6252      0.0000    203.4510          -4.6252      0.0000    214.2123
          (     170.2902     82.4036     -0.2258 ) (     181.2282     82.1671     -0.2278 )
  120     1     169.1194     31.4257    -36.1427         180.1345     31.4257    -36.1427
          2      22.3615    166.5524     18.7987          22.3615    177.5898     18.7987
          3     -32.4465     20.6709    147.8506         -32.4465     20.6709    158.6119
          (     161.1741     93.7888     -0.5535 ) (     172.1121     93.8703     -0.5526 )
  121     1     161.5888      8.8064     23.4252         172.6039      8.8064     23.4252
          2       1.5050    183.3160    -13.8644           1.5050    194.3534    -13.8644
          3      35.2946    -18.8395    138.4949          35.2946    -18.8395    149.2562
          (     161.1332     75.4428     -0.7046 ) (     172.0712     75.5767     -0.7051 )
  122     1     161.5888     -8.8064     23.4252         172.6039     -8.8064     23.4252
          2      -1.5050    183.3160     13.8644          -1.5050    194.3534     13.8644
          3      35.2946     18.8395    138.4949          35.2946     18.8395    149.2562
          (     161.1332     75.4428     -0.7046 ) (     172.0712     75.5767     -0.7051 )
  123     1     206.1396      3.1760     -1.8932         217.1546      3.1760     -1.8932
          2      -0.6603    222.9695     -0.4580          -0.6603    234.0069     -0.4580
          3       2.7141      7.9502    203.9003           2.7141      7.9502    214.6617
          (     211.0031     20.5958      0.7212 ) (     221.9411     20.8524      0.7013 )
  124     1     225.4929      0.0000    -34.4856         236.5080      0.0000    -34.4856
          2       0.0000    181.3456      0.0000           0.0000    192.3830      0.0000
          3     -40.7705      0.0000    235.1368         -40.7705      0.0000    245.8982
          (     213.9918     86.9050      0.7461 ) (     224.9297     86.7399      0.7487 )
  125     1     180.3072    -11.7202    -15.5027         191.3222    -11.7202    -15.5027
          2     -17.1060    176.3737    -40.7789         -17.1060    187.4111    -40.7789
          3     -28.7939    -24.8993    160.7136         -28.7939    -24.8993    171.4750
          (     172.4648     80.0375     -0.7276 ) (     183.4028     80.0628     -0.7301 )
  126     1     156.6868     22.5199    -17.6220         167.7019     22.5199    -17.6220
          2      32.2257    164.2037      5.8103          32.2257    175.2411      5.8103
          3     -16.8111      6.2107    193.2520         -16.8111      6.2107    204.0134
          (     171.3808     72.6637     -0.5533 ) (     182.3188     72.4836     -0.5564 )
  127     1     259.9552     -0.0000    -14.0910         270.9703     -0.0000    -14.0910
          2      -0.0000     78.2251      0.0000          -0.0000     89.2625      0.0000
          3     -41.7449      0.0000    225.3092         -41.7449      0.0000    236.0706
          (     187.8298    197.2629     -0.3338 ) (     198.7678    197.1808     -0.3321 )
  128     1     171.7794     31.4679    -23.7004         182.7945     31.4679    -23.7004
          2      25.8459    159.0573      7.4376          25.8459    170.0947      7.4376
          3     -20.6071      1.9220    159.0812         -20.6071      1.9220    169.8426
          (     163.3060     74.5035     -0.0122 ) (     174.2439     74.5311     -0.0093 )
  129     1     156.6868     22.5199     17.6220         167.7019     22.5199     17.6220
          2      32.2257    164.2037     -5.8103          32.2257    175.2411     -5.8103
          3      16.8111     -6.2107    193.2520          16.8111     -6.2107    204.0134
          (     171.3808     72.6637     -0.5533 ) (     182.3188     72.4836     -0.5564 )
  130     1     162.9991      4.5134     -7.5391         174.0141      4.5134     -7.5391
          2       4.3500    188.9849     18.0557           4.3500    200.0223     18.0557
          3      -0.2486      6.4386    167.1204          -0.2486      6.4386    177.8818
          (     173.0348     37.8259      0.4310 ) (     183.9727     37.9149      0.4319 )
  131     1     206.1396     -3.1760      1.8932         217.1546     -3.1760      1.8932
          2       0.6603    222.9695     -0.4580           0.6603    234.0069     -0.4580
          3      -2.7141      7.9502    203.9003          -2.7141      7.9502    214.6617
          (     211.0031     20.5958      0.7212 ) (     221.9411     20.8524      0.7013 )
  132     1     259.9552      0.0000    -14.0910         270.9703      0.0000    -14.0910
          2      -0.0000     78.2251      0.0000          -0.0000     89.2625      0.0000
          3     -41.7449     -0.0000    225.3092         -41.7449     -0.0000    236.0706
          (     187.8298    197.2629     -0.3338 ) (     198.7678    197.1808     -0.3321 )
  133     1     181.4317     -0.0000    -18.4570         192.4468     -0.0000    -18.4570
          2       0.0000    125.9880     -0.0000           0.0000    137.0254     -0.0000
          3      -4.6252      0.0000    203.4510          -4.6252      0.0000    214.2123
          (     170.2902     82.4036     -0.2258 ) (     181.2282     82.1671     -0.2278 )
  134     1      86.6185    -27.0953    -44.8337          97.6336    -27.0953    -44.8337
          2     -11.3957    120.6371     13.6160         -11.3957    131.6745     13.6160
          3     -25.6043     12.5943    132.2146         -25.6043     12.5943    142.9760
          (     113.1567     96.8208      0.0291 ) (     124.0947     96.7257      0.0282 )
  135     1     206.1396      3.1760     -1.8932         217.1546      3.1760     -1.8932
          2      -0.6603    222.9695     -0.4580          -0.6603    234.0069     -0.4580
          3       2.7141      7.9502    203.9003           2.7141      7.9502    214.6617
          (     211.0031     20.5958      0.7212 ) (     221.9411     20.8524      0.7013 )
  136     1     156.6868    -22.5199     17.6220         167.7019    -22.5199     17.6220
          2     -32.2257    164.2037      5.8103         -32.2257    175.2411      5.8103
          3      16.8111      6.2107    193.2520          16.8111      6.2107    204.0134
          (     171.3808     72.6637     -0.5533 ) (     182.3188     72.4836     -0.5564 )
  137     1     209.3770      0.0000     19.0097         220.3920      0.0000     19.0097
          2       0.0000    150.2923      0.0000           0.0000    161.3298      0.0000
          3      10.7497     -0.0000    229.2206          10.7497     -0.0000    239.9820
          (     196.2966     86.8907     -0.1767 ) (     207.2346     86.6714     -0.1779 )
  138     1     180.3072     11.7202    -15.5027         191.3222     11.7202    -15.5027
          2      17.1060    176.3737     40.7789          17.1060    187.4111     40.7789
          3     -28.7939     24.8993    160.7136         -28.7939     24.8993    171.4750
          (     172.4648     80.0375     -0.7276 ) (     183.4028     80.0628     -0.7301 )
  139     1     225.4929      0.0000     34.4856         236.5080      0.0000     34.4856
          2      -0.0000    181.3456      0.0000          -0.0000    192.3830      0.0000
          3      40.7705      0.0000    235.1368          40.7705      0.0000    245.8982
          (     213.9918     86.9050      0.7461 ) (     224.9297     86.7399      0.7487 )
  140     1     213.7661      0.0000      9.2845         224.7811      0.0000      9.2845
          2       0.0000    173.4002      0.0000           0.0000    184.4376      0.0000
          3      19.9976     -0.0000    216.1353          19.9976     -0.0000    226.8967
          (     201.1005     56.2394      0.0447 ) (     212.0385     56.0805      0.0470 )
  141     1     181.6201     -5.4074      3.9723         192.6352     -5.4074      3.9723
          2      -5.8292    193.3561      2.8201          -5.8292    204.3935      2.8201
          3       3.7228     20.0451    194.8991           3.7228     20.0451    205.6604
          (     189.9584     30.2604      0.1081 ) (     200.8964     30.1852      0.1073 )
  142     1     162.9991     -4.5134      7.5391         174.0141     -4.5134      7.5391
          2      -4.3500    188.9849     18.0557          -4.3500    200.0223     18.0557
          3       0.2486      6.4386    167.1204           0.2486      6.4386    177.8818
          (     173.0348     37.8259      0.4310 ) (     183.9727     37.9149      0.4319 )
  143     1     227.5412      0.0000      5.7569         238.5563      0.0000      5.7569
          2       0.0000     97.6733     -0.0000           0.0000    108.7107     -0.0000
          3       9.0867      0.0000    229.8501           9.0867      0.0000    240.6115
          (     185.0215    138.5334     -0.7831 ) (     195.9595    138.3658     -0.7834 )
  144     1     169.1194     31.4257    -36.1427         180.1345     31.4257    -36.1427
          2      22.3615    166.5524     18.7987          22.3615    177.5898     18.7987
          3     -32.4465     20.6709    147.8506         -32.4465     20.6709    158.6119
          (     161.1741     93.7888     -0.5535 ) (     172.1121     93.8703     -0.5526 )
  145     1    6917.7477      0.0000      7.0269        6928.7628      0.0000      7.0269
          2       0.0000   6494.0655      0.0000           0.0000   6505.1030      0.0000
          3      30.5205      0.0000   6635.6312          30.5205      0.0000   6646.3926
          (    6682.4815    424.9260      0.3395 ) (    6693.4195    424.9026      0.3408 )
  146     1    6917.7477      0.0000     -7.0269        6928.7628      0.0000     -7.0269
          2       0.0000   6494.0655      0.0000           0.0000   6505.1030      0.0000
          3     -30.5205      0.0000   6635.6312         -30.5205      0.0000   6646.3926
          (    6682.4815    424.9260      0.3395 ) (    6693.4195    424.9026      0.3408 )
  147     1    6783.0723      0.0000     -1.4827        6794.0874      0.0000     -1.4827
          2       0.0000   6291.4888     -0.0000           0.0000   6302.5262     -0.0000
          3      33.8179      0.0000   6631.1221          33.8179      0.0000   6641.8835
          (    6568.5611    493.2847     -0.3701 ) (    6579.4990    493.2596     -0.3691 )
  148     1    6516.1854      0.0000     30.2312        6527.2005      0.0000     30.2312
          2       0.0000   6222.3043      0.0000           0.0000   6233.3417      0.0000
          3     -26.7355      0.0000   6677.4529         -26.7355      0.0000   6688.2142
          (    6471.9809    455.1675     -0.2912 ) (    6482.9188    454.8915     -0.2919 )
  149     1    6917.7477      0.0000      7.0269        6928.7628      0.0000      7.0269
          2       0.0000   6494.0655      0.0000           0.0000   6505.1030      0.0000
          3      30.5205      0.0000   6635.6312          30.5205      0.0000   6646.3926
          (    6682.4815    424.9260      0.3395 ) (    6693.4195    424.9026      0.3408 )
  150     1    6917.7477      0.0000     -7.0269        6928.7628      0.0000     -7.0269
          2       0.0000   6494.0655      0.0000           0.0000   6505.1030      0.0000
          3     -30.5205      0.0000   6635.6312         -30.5205      0.0000   6646.3926
          (    6682.4815    424.9260      0.3395 ) (    6693.4195    424.9026      0.3408 )
  151     1    6363.0421      0.0000    119.1534        6374.0572      0.0000    119.1534
          2       0.0000   6510.7720      0.0000           0.0000   6521.8094      0.0000
          3     130.8142     -0.0000   6344.5386         130.8142     -0.0000   6355.3000
          (    6406.1176    282.3074     -0.7757 ) (    6417.0555    282.4660     -0.7749 )
  152     1    6516.1854     -0.0000     30.2312        6527.2005     -0.0000     30.2312
          2       0.0000   6222.3043     -0.0000           0.0000   6233.3417     -0.0000
          3     -26.7355     -0.0000   6677.4529         -26.7355     -0.0000   6688.2142
          (    6471.9809    455.1675     -0.2912 ) (    6482.9188    454.8915     -0.2919 )
  153     1    6363.0421      0.0000    119.1534        6374.0572      0.0000    119.1534
          2       0.0000   6510.7720      0.0000           0.0000   6521.8094      0.0000
          3     130.8142     -0.0000   6344.5386         130.8142     -0.0000   6355.3000
          (    6406.1176    282.3074     -0.7757 ) (    6417.0555    282.4660     -0.7749 )
  154     1    6516.1854     -0.0000    -30.2312        6527.2005     -0.0000    -30.2312
          2       0.0000   6222.3043      0.0000           0.0000   6233.3417      0.0000
          3      26.7355      0.0000   6677.4529          26.7355      0.0000   6688.2142
          (    6471.9809    455.1675     -0.2912 ) (    6482.9188    454.8915     -0.2919 )
  155     1    6783.0723      0.0000      1.4827        6794.0874      0.0000      1.4827
          2       0.0000   6291.4888      0.0000           0.0000   6302.5262      0.0000
          3     -33.8179     -0.0000   6631.1221         -33.8179     -0.0000   6641.8835
          (    6568.5611    493.2847     -0.3701 ) (    6579.4990    493.2596     -0.3691 )
  156     1    6363.0421      0.0000   -119.1534        6374.0572      0.0000   -119.1534
          2       0.0000   6510.7720      0.0000           0.0000   6521.8094      0.0000
          3    -130.8142      0.0000   6344.5386        -130.8142      0.0000   6355.3000
          (    6406.1176    282.3074     -0.7757 ) (    6417.0555    282.4660     -0.7749 )
  157     1    6783.0723      0.0000     -1.4827        6794.0874      0.0000     -1.4827
          2       0.0000   6291.4888     -0.0000           0.0000   6302.5262     -0.0000
          3      33.8179     -0.0000   6631.1221          33.8179     -0.0000   6641.8835
          (    6568.5611    493.2847     -0.3701 ) (    6579.4990    493.2596     -0.3691 )
  158     1    6363.0421      0.0000   -119.1534        6374.0572      0.0000   -119.1534
          2       0.0000   6510.7720      0.0000           0.0000   6521.8094      0.0000
          3    -130.8142      0.0000   6344.5386        -130.8142      0.0000   6355.3000
          (    6406.1176    282.3074     -0.7757 ) (    6417.0555    282.4660     -0.7749 )
  159     1    6783.0723      0.0000      1.4827        6794.0874      0.0000      1.4827
          2       0.0000   6291.4888     -0.0000           0.0000   6302.5262     -0.0000
          3     -33.8179     -0.0000   6631.1221         -33.8179     -0.0000   6641.8835
          (    6568.5611    493.2847     -0.3701 ) (    6579.4990    493.2596     -0.3691 )
  160     1    6516.1854     -0.0000    -30.2312        6527.2005     -0.0000    -30.2312
          2      -0.0000   6222.3043      0.0000          -0.0000   6233.3417      0.0000
          3      26.7355      0.0000   6677.4529          26.7355      0.0000   6688.2142
          (    6471.9809    455.1675     -0.2912 ) (    6482.9188    454.8915     -0.2919 )
```

The susceptibility's mean is -948.4. For a cell of 1394.1 Å³ that is -1.130×10⁻⁶ by volume, so the sample's own field adds −(8π/3) × (-1.130) = 9.46 ppm. Atom 1's tensor without that term has the diagonal 90.74, 94.95, 88.65, whose mean is 91.44. With the term, and averaged over like atoms, B1 has 100.91 ppm. Like atoms differ by at most 0.00 ppm before they are averaged.

| Site | σ₁₁ | σ₂₂ | σ₃₃ | Isotropic |
| --- | --- | --- | --- | --- |
| B1 | 96.7 | 101.4 | 104.6 | 100.9 |
| B2 | 96.4 | 101.0 | 105.3 | 100.9 |
| B3 | 99.4 | 102.8 | 104.6 | 102.3 |
| B4 | 97.7 | 101.3 | 104.3 | 101.1 |
| B5 | 92.0 | 97.5 | 106.8 | 98.8 |
| B6 | 95.1 | 100.7 | 104.4 | 100.1 |
| O1 | 74.8 | 121.6 | 171.5 | 122.6 |
| O2 | 212.5 | 215.7 | 233.2 | 220.5 |
| O3 | 124.0 | 188.4 | 199.4 | 170.6 |
| O4 | 166.3 | 177.1 | 204.1 | 182.5 |
| O5 | 137.9 | 194.2 | 210.4 | 180.8 |
| O6 | 132.2 | 201.4 | 212.2 | 181.9 |
| O7 | 184.9 | 198.4 | 215.0 | 199.4 |
| O8 | 159.7 | 211.0 | 246.6 | 205.8 |
| O9 | 115.1 | 187.9 | 209.0 | 170.6 |
| O10 | 182.8 | 209.7 | 239.1 | 210.6 |
| O11 | 135.4 | 186.1 | 217.8 | 179.8 |
| O12 | 107.1 | 230.7 | 245.7 | 194.5 |
| O13 | 190.8 | 201.9 | 277.7 | 223.5 |
| O14 | 135.4 | 173.0 | 209.9 | 172.8 |
| O15 | 87.7 | 219.2 | 285.0 | 197.3 |
| Lu1 | 6503.5 | 6643.7 | 6928.6 | 6691.9 |
| Lu2 | 6300.9 | 6638.8 | 6794.4 | 6578.0 |
| Lu3 | 6231.7 | 6525.8 | 6686.8 | 6481.4 |
| Lu4 | 6237.9 | 6488.6 | 6520.2 | 6415.6 |

| Site | Atoms | Isotropic shielding (ppm) | Span (ppm) | Skew |
| --- | --- | --- | --- | --- |
| B1 | 8 | 99.8 ± 1.1 | 9.5 ± 1.6 | +0.08 |
| B2 | 8 | 100.3 ± 0.6 | 10.9 ± 2.0 | -0.18 |
| B3 | 8 | 100.9 ± 1.4 | 4.1 ± 1.1 | +0.13 |
| B4 | 8 | 100.1 ± 1.0 | 7.2 ± 0.6 | +0.30 |
| B5 | 8 | 99.3 ± 0.5 | 15.5 ± 0.7 | +0.22 |
| B6 | 8 | 101.1 ± 1.1 | 9.7 ± 0.4 | -0.54 |
| O1 | 8 | 119.1 ± 3.5 | 92.1 ± 4.6 | -0.18 |
| O2 | 8 | 220.1 ± 0.4 | 22.8 ± 2.1 | +0.57 |
| O3 | 8 | 169.9 ± 0.7 | 73.9 ± 1.5 | -0.68 |
| O4 | 8 | 185.8 ± 3.3 | 52.4 ± 14.6 | -0.57 |
| O5 | 8 | 178.2 ± 2.7 | 76.5 ± 4.0 | -0.63 |
| O6 | 8 | 180.8 ± 1.1 | 85.9 ± 5.8 | -0.74 |
| O7 | 8 | 192.4 ± 7.0 | 57.0 ± 26.8 | -0.65 |
| O8 | 4 | 190.9 ± 14.8 | 55.8 ± 31.0 | -0.14 |
| O9 | 8 | 168.3 ± 2.3 | 84.4 ± 9.5 | -0.32 |
| O10 | 4 | 198.7 ± 11.9 | 30.9 ± 25.4 | -0.66 |
| O11 | 4 | 171.2 ± 8.6 | 60.9 ± 21.4 | -0.55 |
| O12 | 4 | 177.8 ± 16.7 | 112.1 ± 26.4 | -0.64 |
| O13 | 4 | 206.7 ± 16.8 | 52.4 ± 34.5 | +0.70 |
| O14 | 8 | 176.2 ± 3.4 | 79.8 ± 5.3 | -0.03 |
| O15 | 4 | 158.3 ± 39.0 | 112.0 ± 85.3 | -0.77 |
| Lu1 | 4 | 6645.5 ± 46.4 | 398.6 ± 26.5 | +0.85 |
| Lu2 | 4 | 6528.0 ± 50.0 | 440.3 ± 53.2 | +0.01 |
| Lu3 | 4 | 6397.6 ± 83.8 | 412.2 ± 42.8 | +0.85 |
| Lu4 | 4 | 6410.6 ± 5.0 | 353.0 ± 70.7 | -0.75 |

### Sb2O3, a competing phase

Within 0.02 Å its space group is Fd-3m, and its cell of 20 atoms has these vectors in Å, which fix x, y and z: a₁ = (0.0000, 5.5518, 5.5518); a₂ = (5.5518, 0.0000, 5.5518); a₃ = (5.5518, 5.5518, 0.0000). Each atom's number in VASP's tables for this cell (a supercell has its own), its site and its fractional coordinates are:

```
  1 O1    0.68750 0.31249 0.31250
  2 O1    0.93750 0.56250 0.56250
  3 O1    0.68750 0.68750 0.31250
  4 O1    0.31249 0.68751 0.31250
  5 O1    0.68750 0.31249 0.68750
  6 O1    0.31249 0.31249 0.68750
  7 O1    0.56250 0.56250 0.93750
  8 O1    0.93750 0.93751 0.56250
  9 O1    0.31250 0.68751 0.68750
 10 O1    0.56250 0.93751 0.56250
 11 O1    0.93750 0.56249 0.93751
 12 O1    0.56250 0.93751 0.93751
 13 Sb1   0.86603 0.40192 0.86603
 14 Sb1   0.38397 0.38397 0.84808
 15 Sb1   0.84808 0.38397 0.38397
 16 Sb1   0.38397 0.38397 0.38397
 17 Sb1   0.40192 0.86603 0.86603
 18 Sb1   0.86603 0.86603 0.86603
 19 Sb1   0.86603 0.86603 0.40192
 20 Sb1   0.38397 0.84808 0.38397
```

| Site | Atoms in the cell | Neighbours (within 1.2 times either atom's nearest, as they are or scaled by covalent radii, with no atom but hydrogen between; a cation among anions lists only those) |
| --- | --- | --- |
| O1 | 12 | 2 Sb at 1.99 Å |
| Sb1 | 8 | 3 O at 1.99 Å |

The main mesh makes the crystal repeat after at least 33.3 Å, with 108 k-points. On it r²SCAN-L's least direct gap is 3.59 eV. VASP's susceptibility, in 10⁻⁶ cm³ per mole of cells, and its tensors, in ppm, are:

```
Approximate magnetic susceptibility, vGv (10^-6 cm^3/mole)
     1       -128.145298          0.000000          0.000000
     2          0.000000       -128.145298          0.000000
     3         -0.000000          0.000000       -128.145298

CSA tensor (J. Mason, Solid State Nucl. Magn. Reson. 2, 285 (1993))
  for chemical shielding  (including the isotropic core contribution)
  BDIR labels direction of applied magnetic field (i.e. B0)
  For BDIR==1, B0 along x-axis, etc.
  Induced field listed along cartesian directions for each BDIR
 ------------------------------------------------------------------------------------------
                 EXCLUDING G=0 CONTRIBUTION              INCLUDING G=0 CONTRIBUTION
 ------------------------------------------------------------------------------------------
  ion  BDIR            X           Y           Z                X           Y           Z
          (   iso_shield        span        skew ) (   iso_shield        span        skew )
 ------------------------------------------------------------------------------------------
    1     1      34.3814     -0.0000      0.0000          41.0751     -0.0000      0.0000
          2      -0.0000     93.4906    -32.4078          -0.0000    100.1844    -32.4078
          3      -0.0000    -32.4078     93.4906          -0.0000    -32.4078    100.1844
          (      73.7875     91.5171      0.4165 ) (      80.4813     91.5171      0.4165 )
    2     1      34.3814     -0.0000      0.0000          41.0751     -0.0000      0.0000
          2      -0.0000     93.4906     32.4078          -0.0000    100.1844     32.4078
          3       0.0000     32.4078     93.4906           0.0000     32.4078    100.1844
          (      73.7875     91.5171      0.4165 ) (      80.4813     91.5171      0.4165 )
    3     1      93.4906     32.4078      0.0000         100.1844     32.4078     -0.0000
          2      32.4078     93.4906      0.0000          32.4078    100.1844      0.0000
          3      -0.0000     -0.0000     34.3814          -0.0000     -0.0000     41.0751
          (      73.7875     91.5171      0.4165 ) (      80.4813     91.5171      0.4165 )
    4     1      93.4906     -0.0000    -32.4078         100.1844     -0.0000    -32.4078
          2      -0.0000     34.3814     -0.0000          -0.0000     41.0751     -0.0000
          3     -32.4078      0.0000     93.4906         -32.4078      0.0000    100.1844
          (      73.7875     91.5171      0.4165 ) (      80.4813     91.5171      0.4165 )
    5     1      93.4906      0.0000     32.4078         100.1844      0.0000     32.4078
          2      -0.0000     34.3814      0.0000          -0.0000     41.0751      0.0000
          3      32.4078      0.0000     93.4906          32.4078      0.0000    100.1844
          (      73.7875     91.5171      0.4165 ) (      80.4813     91.5171      0.4165 )
    6     1      93.4906    -32.4078      0.0000         100.1844    -32.4078      0.0000
          2     -32.4078     93.4906      0.0000         -32.4078    100.1844      0.0000
          3       0.0000      0.0000     34.3814           0.0000      0.0000     41.0751
          (      73.7875     91.5171      0.4165 ) (      80.4813     91.5171      0.4165 )
    7     1      93.4906     32.4078     -0.0000         100.1844     32.4078     -0.0000
          2      32.4078     93.4906     -0.0000          32.4078    100.1844     -0.0000
          3       0.0000     -0.0000     34.3814           0.0000     -0.0000     41.0751
          (      73.7875     91.5171      0.4165 ) (      80.4813     91.5171      0.4165 )
    8     1      93.4906    -32.4078      0.0000         100.1844    -32.4078      0.0000
          2     -32.4078     93.4906      0.0000         -32.4078    100.1844      0.0000
          3       0.0000      0.0000     34.3814           0.0000      0.0000     41.0751
          (      73.7875     91.5171      0.4165 ) (      80.4813     91.5171      0.4165 )
    9     1      34.3814      0.0000      0.0000          41.0751      0.0000      0.0000
          2      -0.0000     93.4906     32.4078          -0.0000    100.1844     32.4078
          3       0.0000     32.4078     93.4906           0.0000     32.4078    100.1844
          (      73.7875     91.5171      0.4165 ) (      80.4813     91.5171      0.4165 )
   10     1      93.4906      0.0000     32.4078         100.1844      0.0000     32.4078
          2      -0.0000     34.3814      0.0000          -0.0000     41.0751      0.0000
          3      32.4078      0.0000     93.4906          32.4078      0.0000    100.1844
          (      73.7875     91.5171      0.4165 ) (      80.4813     91.5171      0.4165 )
   11     1      93.4906     -0.0000    -32.4078         100.1844     -0.0000    -32.4078
          2      -0.0000     34.3814     -0.0000          -0.0000     41.0751     -0.0000
          3     -32.4078      0.0000     93.4906         -32.4078      0.0000    100.1844
          (      73.7875     91.5171      0.4165 ) (      80.4813     91.5171      0.4165 )
   12     1      34.3814     -0.0000      0.0000          41.0751     -0.0000      0.0000
          2      -0.0000     93.4906    -32.4078          -0.0000    100.1844    -32.4078
          3      -0.0000    -32.4078     93.4906          -0.0000    -32.4078    100.1844
          (      73.7875     91.5171      0.4165 ) (      80.4813     91.5171      0.4165 )
   13     1    2594.3518   -187.2000    187.2000        2601.0455   -187.2000    187.2000
          2    -187.2000   2594.3518   -187.2000        -187.2000   2601.0455   -187.2000
          3     187.2000   -187.2000   2594.3518         187.2000   -187.2000   2601.0455
          (    2594.3518    561.5999      1.0000 ) (    2601.0455    561.5999      1.0000 )
   14     1    2594.3518    187.2000   -187.2000        2601.0455    187.2000   -187.2000
          2     187.2000   2594.3518   -187.2000         187.2000   2601.0455   -187.2000
          3    -187.2000   -187.2000   2594.3518        -187.2000   -187.2000   2601.0455
          (    2594.3518    561.5999      1.0000 ) (    2601.0455    561.5999      1.0000 )
   15     1    2594.3518   -187.2000   -187.2000        2601.0455   -187.2000   -187.2000
          2    -187.2000   2594.3518    187.2000        -187.2000   2601.0455    187.2000
          3    -187.2000    187.2000   2594.3518        -187.2000    187.2000   2601.0455
          (    2594.3518    561.5999      1.0000 ) (    2601.0455    561.5999      1.0000 )
   16     1    2594.3518    187.2000    187.2000        2601.0455    187.2000    187.2000
          2     187.2000   2594.3518    187.2000         187.2000   2601.0455    187.2000
          3     187.2000    187.2000   2594.3518         187.2000    187.2000   2601.0455
          (    2594.3518    561.5999      1.0000 ) (    2601.0455    561.5999      1.0000 )
   17     1    2594.3518   -187.2000   -187.2000        2601.0455   -187.2000   -187.2000
          2    -187.2000   2594.3518    187.2000        -187.2000   2601.0455    187.2000
          3    -187.2000    187.2000   2594.3518        -187.2000    187.2000   2601.0455
          (    2594.3518    561.5999      1.0000 ) (    2601.0455    561.5999      1.0000 )
   18     1    2594.3518    187.2000    187.2000        2601.0455    187.2000    187.2000
          2     187.2000   2594.3518    187.2000         187.2000   2601.0455    187.2000
          3     187.2000    187.2000   2594.3518         187.2000    187.2000   2601.0455
          (    2594.3518    561.5999      1.0000 ) (    2601.0455    561.5999      1.0000 )
   19     1    2594.3518    187.2000   -187.2000        2601.0455    187.2000   -187.2000
          2     187.2000   2594.3518   -187.2000         187.2000   2601.0455   -187.2000
          3    -187.2000   -187.2000   2594.3518        -187.2000   -187.2000   2601.0455
          (    2594.3518    561.5999      1.0000 ) (    2601.0455    561.5999      1.0000 )
   20     1    2594.3518   -187.2000    187.2000        2601.0455   -187.2000    187.2000
          2    -187.2000   2594.3518   -187.2000        -187.2000   2601.0455   -187.2000
          3     187.2000   -187.2000   2594.3518         187.2000   -187.2000   2601.0455
          (    2594.3518    561.5999      1.0000 ) (    2601.0455    561.5999      1.0000 )
```

The susceptibility's mean is -128.1. For a cell of 342.2 Å³ that is -0.622×10⁻⁶ by volume, so the sample's own field adds −(8π/3) × (-0.622) = 5.21 ppm. Atom 1's tensor without that term has the diagonal 34.38, 93.49, 93.49, whose mean is 73.79. With the term, and averaged over like atoms, O1 has 79.00 ppm. Like atoms differ by at most 0.00 ppm before they are averaged.

| Site | σ₁₁ | σ₂₂ | σ₃₃ | Isotropic |
| --- | --- | --- | --- | --- |
| O1 | 39.6 | 66.3 | 131.1 | 79.0 |
| Sb1 | 2412.4 | 2412.4 | 2974.0 | 2599.6 |

The coarser mesh makes the crystal repeat after at least 22.2 Å, with 32 k-points. On it r²SCAN-L's least direct gap is 3.66 eV. VASP's susceptibility, in 10⁻⁶ cm³ per mole of cells, and its tensors, in ppm, are:

```
Approximate magnetic susceptibility, vGv (10^-6 cm^3/mole)
     1       -132.984000          0.000000         -0.000000
     2         -0.000000       -132.984000          0.000000
     3          0.000000          0.000000       -132.984000

CSA tensor (J. Mason, Solid State Nucl. Magn. Reson. 2, 285 (1993))
  for chemical shielding  (including the isotropic core contribution)
  BDIR labels direction of applied magnetic field (i.e. B0)
  For BDIR==1, B0 along x-axis, etc.
  Induced field listed along cartesian directions for each BDIR
 ------------------------------------------------------------------------------------------
                 EXCLUDING G=0 CONTRIBUTION              INCLUDING G=0 CONTRIBUTION
 ------------------------------------------------------------------------------------------
  ion  BDIR            X           Y           Z                X           Y           Z
          (   iso_shield        span        skew ) (   iso_shield        span        skew )
 ------------------------------------------------------------------------------------------
    1     1      34.5807     -0.0000     -0.0000          41.3258     -0.0000     -0.0000
          2      -0.0000     93.4666    -32.6141          -0.0000    100.2117    -32.6141
          3       0.0000    -32.6141     93.4666           0.0000    -32.6141    100.2117
          (      73.8380     91.4999      0.4258 ) (      80.5830     91.4999      0.4258 )
    2     1      34.5807     -0.0000      0.0000          41.3258     -0.0000     -0.0000
          2       0.0000     93.4666     32.6141           0.0000    100.2117     32.6141
          3      -0.0000     32.6141     93.4666          -0.0000     32.6141    100.2117
          (      73.8380     91.4999      0.4258 ) (      80.5830     91.4999      0.4258 )
    3     1      93.4666     32.6141      0.0000         100.2117     32.6141      0.0000
          2      32.6141     93.4666     -0.0000          32.6141    100.2117     -0.0000
          3      -0.0000      0.0000     34.5807          -0.0000      0.0000     41.3258
          (      73.8380     91.4999      0.4258 ) (      80.5830     91.4999      0.4258 )
    4     1      93.4666      0.0000    -32.6141         100.2117      0.0000    -32.6141
          2      -0.0000     34.5807      0.0000          -0.0000     41.3258      0.0000
          3     -32.6141     -0.0000     93.4666         -32.6141     -0.0000    100.2117
          (      73.8380     91.4999      0.4258 ) (      80.5830     91.4999      0.4258 )
    5     1      93.4666      0.0000     32.6141         100.2117      0.0000     32.6141
          2       0.0000     34.5807      0.0000           0.0000     41.3258      0.0000
          3      32.6141      0.0000     93.4666          32.6141      0.0000    100.2117
          (      73.8380     91.4999      0.4258 ) (      80.5830     91.4999      0.4258 )
    6     1      93.4666    -32.6141      0.0000         100.2117    -32.6141      0.0000
          2     -32.6141     93.4666      0.0000         -32.6141    100.2117      0.0000
          3      -0.0000     -0.0000     34.5807          -0.0000     -0.0000     41.3258
          (      73.8380     91.4999      0.4258 ) (      80.5830     91.4999      0.4258 )
    7     1      93.4666     32.6141     -0.0000         100.2117     32.6141     -0.0000
          2      32.6141     93.4666     -0.0000          32.6141    100.2117     -0.0000
          3      -0.0000      0.0000     34.5807          -0.0000      0.0000     41.3258
          (      73.8380     91.4999      0.4258 ) (      80.5830     91.4999      0.4258 )
    8     1      93.4666    -32.6141      0.0000         100.2117    -32.6141      0.0000
          2     -32.6141     93.4666      0.0000         -32.6141    100.2117      0.0000
          3      -0.0000      0.0000     34.5807          -0.0000      0.0000     41.3258
          (      73.8380     91.4999      0.4258 ) (      80.5830     91.4999      0.4258 )
    9     1      34.5807     -0.0000      0.0000          41.3258     -0.0000     -0.0000
          2       0.0000     93.4666     32.6141           0.0000    100.2117     32.6141
          3      -0.0000     32.6141     93.4666          -0.0000     32.6141    100.2117
          (      73.8380     91.4999      0.4258 ) (      80.5830     91.4999      0.4258 )
   10     1      93.4666      0.0000     32.6141         100.2117      0.0000     32.6141
          2       0.0000     34.5807     -0.0000           0.0000     41.3258     -0.0000
          3      32.6141      0.0000     93.4666          32.6141      0.0000    100.2117
          (      73.8380     91.4999      0.4258 ) (      80.5830     91.4999      0.4258 )
   11     1      93.4666     -0.0000    -32.6141         100.2117     -0.0000    -32.6141
          2      -0.0000     34.5807      0.0000          -0.0000     41.3258      0.0000
          3     -32.6141     -0.0000     93.4666         -32.6141     -0.0000    100.2117
          (      73.8380     91.4999      0.4258 ) (      80.5830     91.4999      0.4258 )
   12     1      34.5807      0.0000     -0.0000          41.3258      0.0000     -0.0000
          2      -0.0000     93.4666    -32.6141          -0.0000    100.2117    -32.6141
          3       0.0000    -32.6141     93.4666           0.0000    -32.6141    100.2117
          (      73.8380     91.4999      0.4258 ) (      80.5830     91.4999      0.4258 )
   13     1    2594.8853   -186.9014    186.9014        2601.6304   -186.9014    186.9014
          2    -186.9014   2594.8853   -186.9014        -186.9014   2601.6304   -186.9014
          3     186.9014   -186.9014   2594.8853         186.9014   -186.9014   2601.6304
          (    2594.8853    560.7041      1.0000 ) (    2601.6304    560.7041      1.0000 )
   14     1    2594.8853    186.9014   -186.9014        2601.6304    186.9014   -186.9014
          2     186.9014   2594.8853   -186.9014         186.9014   2601.6304   -186.9014
          3    -186.9014   -186.9014   2594.8853        -186.9014   -186.9014   2601.6304
          (    2594.8853    560.7041      1.0000 ) (    2601.6304    560.7041      1.0000 )
   15     1    2594.8853   -186.9014   -186.9014        2601.6304   -186.9014   -186.9014
          2    -186.9014   2594.8853    186.9014        -186.9014   2601.6304    186.9014
          3    -186.9014    186.9014   2594.8853        -186.9014    186.9014   2601.6304
          (    2594.8853    560.7041      1.0000 ) (    2601.6304    560.7041      1.0000 )
   16     1    2594.8853    186.9014    186.9014        2601.6304    186.9014    186.9014
          2     186.9014   2594.8853    186.9014         186.9014   2601.6304    186.9014
          3     186.9014    186.9014   2594.8853         186.9014    186.9014   2601.6304
          (    2594.8853    560.7041      1.0000 ) (    2601.6304    560.7041      1.0000 )
   17     1    2594.8853   -186.9014   -186.9014        2601.6304   -186.9014   -186.9014
          2    -186.9014   2594.8853    186.9014        -186.9014   2601.6304    186.9014
          3    -186.9014    186.9014   2594.8853        -186.9014    186.9014   2601.6304
          (    2594.8853    560.7041      1.0000 ) (    2601.6304    560.7041      1.0000 )
   18     1    2594.8853    186.9014    186.9014        2601.6304    186.9014    186.9014
          2     186.9014   2594.8853    186.9014         186.9014   2601.6304    186.9014
          3     186.9014    186.9014   2594.8853         186.9014    186.9014   2601.6304
          (    2594.8853    560.7041      1.0000 ) (    2601.6304    560.7041      1.0000 )
   19     1    2594.8853    186.9014   -186.9014        2601.6304    186.9014   -186.9014
          2     186.9014   2594.8853   -186.9014         186.9014   2601.6304   -186.9014
          3    -186.9014   -186.9014   2594.8853        -186.9014   -186.9014   2601.6304
          (    2594.8853    560.7041      1.0000 ) (    2601.6304    560.7041      1.0000 )
   20     1    2594.8853   -186.9014    186.9014        2601.6304   -186.9014    186.9014
          2    -186.9014   2594.8853   -186.9014        -186.9014   2601.6304   -186.9014
          3     186.9014   -186.9014   2594.8853         186.9014   -186.9014   2601.6304
          (    2594.8853    560.7041      1.0000 ) (    2601.6304    560.7041      1.0000 )
```

The susceptibility's mean is -133.0. For a cell of 342.2 Å³ that is -0.645×10⁻⁶ by volume, so the sample's own field adds −(8π/3) × (-0.645) = 5.41 ppm. Atom 1's tensor without that term has the diagonal 34.58, 93.47, 93.47, whose mean is 73.84. With the term, and averaged over like atoms, O1 has 79.24 ppm. Like atoms differ by at most 0.00 ppm before they are averaged.

| Site | σ₁₁ | σ₂₂ | σ₃₃ | Isotropic |
| --- | --- | --- | --- | --- |
| O1 | 40.0 | 66.3 | 131.5 | 79.2 |
| Sb1 | 2413.4 | 2413.4 | 2974.1 | 2600.3 |

| Site | Atoms | Isotropic shielding (ppm) | Span (ppm) | Skew |
| --- | --- | --- | --- | --- |
| O1 | 12 | 79.0 ± 0.2 | 91.5 ± <0.1 | +0.42 |
| Sb1 | 8 | 2599.6 ± 0.7 | 561.6 ± 0.9 | +1.00 |

### LuBO3, a competing phase

Within 0.02 Å its space group is C2/c, and its cell of 30 atoms has these vectors in Å, which fix x, y and z: a₁ = (5.5679, -3.2202, 0.0000); a₂ = (5.5679, 3.2202, 0.0000); a₃ = (-3.6450, 0.0000, 8.7260). Each atom's number in VASP's tables for this cell (a supercell has its own), its site and its fractional coordinates are:

```
  1 B1    0.84006 0.91783 0.25349
  2 B1    0.08217 0.15994 0.24651
  3 B1    0.15994 0.08217 0.74651
  4 B1    0.91783 0.84006 0.75349
  5 B2    0.32682 0.67318 0.25000
  6 B2    0.67318 0.32682 0.75000
  7 O1    0.78197 0.96684 0.39992
  8 O1    0.03316 0.21803 0.10008
  9 O1    0.21803 0.03316 0.60008
 10 O1    0.96684 0.78197 0.89992
 11 O2    0.68150 0.87020 0.11101
 12 O2    0.12980 0.31850 0.38899
 13 O2    0.31850 0.12980 0.88899
 14 O2    0.87020 0.68150 0.61101
 15 O3    0.38737 0.51503 0.10684
 16 O3    0.48497 0.61263 0.39316
 17 O3    0.61263 0.48497 0.89316
 18 O3    0.51503 0.38737 0.60684
 19 O4    0.30288 0.91693 0.24819
 20 O4    0.08307 0.69712 0.25181
 21 O4    0.69712 0.08307 0.75181
 22 O4    0.91693 0.30288 0.74819
 23 O5    0.86230 0.13771 0.25000
 24 O5    0.13770 0.86230 0.75000
 25 Lu1   0.50000 0.00000 0.50000
 26 Lu1   0.00000 0.50000 0.00000
 27 Lu2   0.65916 0.16998 0.00063
 28 Lu2   0.83002 0.34084 0.49937
 29 Lu2   0.34085 0.83002 0.99937
 30 Lu2   0.16998 0.65916 0.50063
```

| Site | Atoms in the cell | Neighbours (within 1.2 times either atom's nearest, as they are or scaled by covalent radii, with no atom but hydrogen between; a cation among anions lists only those) |
| --- | --- | --- |
| B1 | 4 | 4 O at 1.44–1.50 Å |
| B2 | 2 | 4 O at 1.43–1.50 Å |
| O1 | 4 | 1 B at 1.45 Å; 3 Lu at 2.20–2.41 Å |
| O2 | 4 | 1 B at 1.44 Å; 3 Lu at 2.20–2.42 Å |
| O3 | 4 | 1 B at 1.43 Å; 3 Lu at 2.19–2.41 Å |
| O4 | 4 | 2 B at 1.50 Å; 2 Lu at 2.30–2.32 Å |
| O5 | 2 | 2 B at 1.50 Å; 2 Lu at 2.30 Å |
| Lu1 | 2 | 8 O at 2.20–2.42 Å |
| Lu2 | 4 | 8 O at 2.19–2.41 Å |

The main mesh makes the crystal repeat after at least 25.8 Å, with 72 k-points. On it r²SCAN-L's least direct gap is 5.90 eV. VASP's susceptibility, in 10⁻⁶ cm³ per mole of cells, and its tensors, in ppm, are:

```
Approximate magnetic susceptibility, vGv (10^-6 cm^3/mole)
     1       -197.228049          0.000000          0.666386
     2          0.000000       -197.009814          0.000000
     3          0.518744          0.000000       -194.904951

CSA tensor (J. Mason, Solid State Nucl. Magn. Reson. 2, 285 (1993))
  for chemical shielding  (including the isotropic core contribution)
  BDIR labels direction of applied magnetic field (i.e. B0)
  For BDIR==1, B0 along x-axis, etc.
  Induced field listed along cartesian directions for each BDIR
 ------------------------------------------------------------------------------------------
                 EXCLUDING G=0 CONTRIBUTION              INCLUDING G=0 CONTRIBUTION
 ------------------------------------------------------------------------------------------
  ion  BDIR            X           Y           Z                X           Y           Z
          (   iso_shield        span        skew ) (   iso_shield        span        skew )
 ------------------------------------------------------------------------------------------
    1     1      87.6972     -3.5979      0.7613          99.1212     -3.5979      0.7412
          2      -3.6731     83.8883      0.0004          -3.6731     95.3163      0.0004
          3       0.3664     -0.0974    101.3361           0.3660     -0.0974    112.7409
          (      90.9739     19.6763      0.1676 ) (     102.3928     19.6532      0.1668 )
    2     1      87.6972      3.5979      0.7613          99.1212      3.5979      0.7412
          2       3.6731     83.8883     -0.0004           3.6731     95.3163     -0.0004
          3       0.3664      0.0974    101.3361           0.3660      0.0974    112.7409
          (      90.9739     19.6763      0.1676 ) (     102.3928     19.6532      0.1668 )
    3     1      87.6972     -3.5979      0.7613          99.1212     -3.5979      0.7412
          2      -3.6731     83.8883      0.0004          -3.6731     95.3163      0.0004
          3       0.3664     -0.0974    101.3361           0.3660     -0.0974    112.7409
          (      90.9739     19.6763      0.1676 ) (     102.3928     19.6532      0.1668 )
    4     1      87.6972      3.5979      0.7613          99.1212      3.5979      0.7412
          2       3.6731     83.8883     -0.0004           3.6731     95.3163     -0.0004
          3       0.3664      0.0974    101.3361           0.3660      0.0974    112.7409
          (      90.9739     19.6763      0.1676 ) (     102.3928     19.6532      0.1668 )
    5     1      82.1189      0.0000      0.6941          93.5429      0.0000      0.6739
          2       0.0000     89.7069     -0.0000           0.0000    101.1348     -0.0000
          3       0.1317      0.0000    102.0662           0.1313      0.0000    113.4710
          (      91.2973     19.9644      0.2390 ) (     102.7162     19.9443      0.2379 )
    6     1      82.1189      0.0000      0.6941          93.5429      0.0000      0.6739
          2       0.0000     89.7069     -0.0000           0.0000    101.1348     -0.0000
          3       0.1317      0.0000    102.0662           0.1313      0.0000    113.4710
          (      91.2973     19.9644      0.2390 ) (     102.7162     19.9443      0.2379 )
    7     1     148.5532    -18.1687     -1.7195         159.9772    -18.1687     -1.7397
          2     -17.7022    128.9577      0.2658         -17.7022    140.3856      0.2658
          3      22.6744    -14.4923     46.4640          22.6740    -14.4923     57.8688
          (     107.9916    115.5368     -0.2683 ) (     119.4105    115.5528     -0.2685 )
    8     1     148.5532     18.1687     -1.7195         159.9772     18.1687     -1.7397
          2      17.7022    128.9577     -0.2658          17.7022    140.3856     -0.2658
          3      22.6744     14.4923     46.4640          22.6740     14.4923     57.8688
          (     107.9916    115.5368     -0.2683 ) (     119.4105    115.5528     -0.2685 )
    9     1     148.5532    -18.1687     -1.7195         159.9772    -18.1687     -1.7397
          2     -17.7022    128.9577      0.2658         -17.7022    140.3856      0.2658
          3      22.6744    -14.4923     46.4640          22.6740    -14.4923     57.8688
          (     107.9916    115.5368     -0.2683 ) (     119.4105    115.5528     -0.2685 )
   10     1     148.5532     18.1687     -1.7195         159.9772     18.1687     -1.7397
          2      17.7022    128.9577     -0.2658          17.7022    140.3856     -0.2658
          3      22.6744     14.4923     46.4640          22.6740     14.4923     57.8688
          (     107.9916    115.5368     -0.2683 ) (     119.4105    115.5528     -0.2685 )
   11     1     138.5716    -12.6962     -4.9412         149.9956    -12.6962     -4.9613
          2     -10.5544    122.3395      1.3755         -10.5544    133.7674      1.3755
          3     -24.5258     13.2506     47.5989         -24.5262     13.2506     59.0037
          (     102.8366    102.4590     -0.3936 ) (     114.2556    102.4839     -0.3937 )
   12     1     138.5716     12.6962     -4.9412         149.9956     12.6962     -4.9613
          2      10.5544    122.3395     -1.3755          10.5544    133.7674     -1.3755
          3     -24.5258    -13.2506     47.5989         -24.5262    -13.2506     59.0037
          (     102.8366    102.4590     -0.3936 ) (     114.2556    102.4839     -0.3937 )
   13     1     138.5716    -12.6962     -4.9412         149.9956    -12.6962     -4.9613
          2     -10.5544    122.3395      1.3755         -10.5544    133.7674      1.3755
          3     -24.5258     13.2506     47.5989         -24.5262     13.2506     59.0037
          (     102.8366    102.4590     -0.3936 ) (     114.2556    102.4839     -0.3937 )
   14     1     138.5716     12.6962     -4.9412         149.9956     12.6962     -4.9613
          2      10.5544    122.3395     -1.3755          10.5544    133.7674     -1.3755
          3     -24.5258    -13.2506     47.5989         -24.5262    -13.2506     59.0037
          (     102.8366    102.4590     -0.3936 ) (     114.2556    102.4839     -0.3937 )
   15     1     117.8647      0.6665     -0.4304         129.2888      0.6665     -0.4505
          2      -0.8805    146.6483     -5.1938          -0.8805    158.0762     -5.1938
          3      -0.5013    -27.8161     49.0638          -0.5017    -27.8161     60.4686
          (     104.5256    103.0197     -0.3885 ) (     115.9445    103.0418     -0.3886 )
   16     1     117.8647     -0.6665     -0.4304         129.2888     -0.6665     -0.4505
          2       0.8805    146.6483      5.1938           0.8805    158.0762      5.1938
          3      -0.5013     27.8161     49.0638          -0.5017     27.8161     60.4686
          (     104.5256    103.0197     -0.3885 ) (     115.9445    103.0418     -0.3886 )
   17     1     117.8647      0.6665     -0.4304         129.2888      0.6665     -0.4505
          2      -0.8805    146.6483     -5.1938          -0.8805    158.0762     -5.1938
          3      -0.5013    -27.8161     49.0638          -0.5017    -27.8161     60.4686
          (     104.5256    103.0197     -0.3885 ) (     115.9445    103.0418     -0.3886 )
   18     1     117.8647     -0.6665     -0.4304         129.2888     -0.6665     -0.4505
          2       0.8805    146.6483      5.1938           0.8805    158.0762      5.1938
          3      -0.5013     27.8161     49.0638          -0.5017     27.8161     60.4686
          (     104.5256    103.0197     -0.3885 ) (     115.9445    103.0418     -0.3886 )
   19     1     185.9699    -46.4552      0.5239         197.3939    -46.4552      0.5038
          2     -48.0128    126.8408      0.4570         -48.0128    138.2687      0.4570
          3       0.2836     -0.2074    181.2734           0.2832     -0.2074    192.6782
          (     164.6947    111.4510     -0.4462 ) (     176.1136    111.4487     -0.4458 )
   20     1     185.9699     46.4552      0.5239         197.3939     46.4552      0.5038
          2      48.0128    126.8408     -0.4570          48.0128    138.2687     -0.4570
          3       0.2836      0.2074    181.2734           0.2832      0.2074    192.6782
          (     164.6947    111.4510     -0.4462 ) (     176.1136    111.4487     -0.4458 )
   21     1     185.9699    -46.4552      0.5239         197.3939    -46.4552      0.5038
          2     -48.0128    126.8408      0.4570         -48.0128    138.2687      0.4570
          3       0.2836     -0.2074    181.2734           0.2832     -0.2074    192.6782
          (     164.6947    111.4510     -0.4462 ) (     176.1136    111.4487     -0.4458 )
   22     1     185.9699     46.4552      0.5239         197.3939     46.4552      0.5038
          2      48.0128    126.8408     -0.4570          48.0128    138.2687     -0.4570
          3       0.2836      0.2074    181.2734           0.2832      0.2074    192.6782
          (     164.6947    111.4510     -0.4462 ) (     176.1136    111.4487     -0.4458 )
   23     1     100.7557     -0.0000      2.6712         112.1797     -0.0000      2.6510
          2       0.0000    209.4304      0.0000           0.0000    220.8583      0.0000
          3       0.7392      0.0000    184.1297           0.7387      0.0000    195.5345
          (     164.7720    108.7096     -0.5352 ) (     176.1909    108.7131     -0.5348 )
   24     1     100.7557     -0.0000      2.6712         112.1797     -0.0000      2.6510
          2       0.0000    209.4304      0.0000           0.0000    220.8583      0.0000
          3       0.7392      0.0000    184.1297           0.7387      0.0000    195.5345
          (     164.7720    108.7096     -0.5352 ) (     176.1909    108.7131     -0.5348 )
   25     1    6674.6610   -353.6908   -226.3401        6686.0851   -353.6908   -226.3603
          2    -351.3395   6250.6001    145.0322        -351.3395   6262.0280    145.0322
          3    -227.5131    144.6063   6369.1482        -227.5135    144.6063   6380.5530
          (    6431.4698    939.9940      0.5674 ) (    6442.8887    939.9947      0.5675 )
   26     1    6674.6610    353.6908   -226.3401        6686.0851    353.6908   -226.3603
          2     351.3395   6250.6001   -145.0322         351.3395   6262.0280   -145.0322
          3    -227.5131   -144.6063   6369.1482        -227.5135   -144.6063   6380.5530
          (    6431.4698    939.9940      0.5674 ) (    6442.8887    939.9947      0.5675 )
   27     1    6317.7522   -153.1113     94.2975        6329.1762   -153.1113     94.2774
          2    -151.7078   6518.7691     55.0288        -151.7078   6530.1970     55.0288
          3      94.8977     56.5899   6382.1475          94.8972     56.5899   6393.5523
          (    6406.2229    423.9516     -0.2444 ) (    6417.6418    423.9510     -0.2443 )
   28     1    6317.7522    153.1113     94.2975        6329.1762    153.1113     94.2774
          2     151.7078   6518.7691    -55.0288         151.7078   6530.1970    -55.0288
          3      94.8977    -56.5899   6382.1475          94.8972    -56.5899   6393.5523
          (    6406.2229    423.9516     -0.2444 ) (    6417.6418    423.9510     -0.2443 )
   29     1    6317.7522   -153.1113     94.2975        6329.1762   -153.1113     94.2774
          2    -151.7078   6518.7691     55.0288        -151.7078   6530.1970     55.0288
          3      94.8977     56.5899   6382.1475          94.8972     56.5899   6393.5523
          (    6406.2229    423.9516     -0.2444 ) (    6417.6418    423.9510     -0.2443 )
   30     1    6317.7522    153.1113     94.2975        6329.1762    153.1113     94.2774
          2     151.7078   6518.7691    -55.0288         151.7078   6530.1970    -55.0288
          3      94.8977    -56.5899   6382.1475          94.8972    -56.5899   6393.5523
          (    6406.2229    423.9516     -0.2444 ) (    6417.6418    423.9510     -0.2443 )
```

The susceptibility's mean is -196.4. For a cell of 312.9 Å³ that is -1.042×10⁻⁶ by volume, so the sample's own field adds −(8π/3) × (-1.042) = 8.73 ppm. Atom 1's tensor without that term has the diagonal 87.70, 83.89, 101.34, whose mean is 90.97. With the term, and averaged over like atoms, B1 has 99.70 ppm. Like atoms differ by at most 0.00 ppm before they are averaged.

| Site | σ₁₁ | σ₂₂ | σ₃₃ | Isotropic |
| --- | --- | --- | --- | --- |
| B1 | 90.4 | 98.6 | 110.0 | 99.7 |
| B2 | 90.9 | 98.5 | 110.7 | 100.0 |
| O1 | 53.7 | 127.1 | 169.4 | 116.7 |
| O2 | 53.5 | 125.0 | 156.1 | 111.6 |
| O3 | 55.0 | 126.6 | 158.1 | 113.3 |
| O4 | 109.4 | 189.9 | 220.9 | 173.4 |
| O5 | 109.5 | 192.8 | 218.2 | 173.5 |
| Lu1 | 6059.1 | 6262.3 | 6999.1 | 6440.2 |
| Lu2 | 6185.7 | 6449.4 | 6609.7 | 6415.0 |

The coarser mesh makes the crystal repeat after at least 18.9 Å, with 24 k-points. On it r²SCAN-L's least direct gap is 5.99 eV. VASP's susceptibility, in 10⁻⁶ cm³ per mole of cells, and its tensors, in ppm, are:

```
Approximate magnetic susceptibility, vGv (10^-6 cm^3/mole)
     1       -193.127439          0.000000          0.671549
     2          0.000000       -193.002327          0.000000
     3          0.649932          0.000000       -191.761372

CSA tensor (J. Mason, Solid State Nucl. Magn. Reson. 2, 285 (1993))
  for chemical shielding  (including the isotropic core contribution)
  BDIR labels direction of applied magnetic field (i.e. B0)
  For BDIR==1, B0 along x-axis, etc.
  Induced field listed along cartesian directions for each BDIR
 ------------------------------------------------------------------------------------------
                 EXCLUDING G=0 CONTRIBUTION              INCLUDING G=0 CONTRIBUTION
 ------------------------------------------------------------------------------------------
  ion  BDIR            X           Y           Z                X           Y           Z
          (   iso_shield        span        skew ) (   iso_shield        span        skew )
 ------------------------------------------------------------------------------------------
    1     1      87.6966     -3.5975      0.7615          98.8919     -3.5975      0.7398
          2      -3.6721     83.8939     -0.0008          -3.6721     95.0952     -0.0008
          3       0.3651     -0.0966    101.3336           0.3569     -0.0966    112.5354
          (      90.9747     19.6692      0.1677 ) (     102.1742     19.6698      0.1680 )
    2     1      87.6966      3.5975      0.7615          98.8919      3.5975      0.7398
          2       3.6721     83.8939      0.0008           3.6721     95.0952      0.0008
          3       0.3651      0.0966    101.3336           0.3569      0.0966    112.5354
          (      90.9747     19.6692      0.1677 ) (     102.1742     19.6698      0.1680 )
    3     1      87.6966     -3.5975      0.7615          98.8919     -3.5975      0.7398
          2      -3.6721     83.8939     -0.0008          -3.6721     95.0952     -0.0008
          3       0.3651     -0.0966    101.3336           0.3569     -0.0966    112.5354
          (      90.9747     19.6692      0.1677 ) (     102.1742     19.6698      0.1680 )
    4     1      87.6966      3.5975      0.7615          98.8919      3.5975      0.7398
          2       3.6721     83.8939      0.0008           3.6721     95.0952      0.0008
          3       0.3651      0.0966    101.3336           0.3569      0.0966    112.5354
          (      90.9747     19.6692      0.1677 ) (     102.1742     19.6698      0.1680 )
    5     1      82.1219     -0.0000      0.6920          93.3172     -0.0000      0.6703
          2      -0.0000     89.7074      0.0000          -0.0000    100.9087      0.0000
          3       0.1319      0.0000    102.0643           0.1238      0.0000    113.2661
          (      91.2979     19.9595      0.2391 ) (     102.4973     19.9648      0.2387 )
    6     1      82.1219     -0.0000      0.6920          93.3172     -0.0000      0.6703
          2      -0.0000     89.7074      0.0000          -0.0000    100.9087      0.0000
          3       0.1319      0.0000    102.0643           0.1238      0.0000    113.2661
          (      91.2979     19.9595      0.2391 ) (     102.4973     19.9648      0.2387 )
    7     1     148.6763    -18.1718     -1.7381         159.8716    -18.1718     -1.7598
          2     -17.7191    129.1111      0.2858         -17.7191    140.3123      0.2858
          3      22.6934    -14.4916     46.5659          22.6852    -14.4916     57.7677
          (     108.1178    115.5713     -0.2685 ) (     119.3172    115.5610     -0.2686 )
    8     1     148.6763     18.1718     -1.7381         159.8716     18.1718     -1.7598
          2      17.7191    129.1111     -0.2858          17.7191    140.3123     -0.2858
          3      22.6934     14.4916     46.5659          22.6852     14.4916     57.7677
          (     108.1178    115.5713     -0.2685 ) (     119.3172    115.5610     -0.2686 )
    9     1     148.6763    -18.1718     -1.7381         159.8716    -18.1718     -1.7598
          2     -17.7191    129.1111      0.2858         -17.7191    140.3123      0.2858
          3      22.6934    -14.4916     46.5659          22.6852    -14.4916     57.7677
          (     108.1178    115.5713     -0.2685 ) (     119.3172    115.5610     -0.2686 )
   10     1     148.6763     18.1718     -1.7381         159.8716     18.1718     -1.7598
          2      17.7191    129.1111     -0.2858          17.7191    140.3123     -0.2858
          3      22.6934     14.4916     46.5659          22.6852     14.4916     57.7677
          (     108.1178    115.5713     -0.2685 ) (     119.3172    115.5610     -0.2686 )
   11     1     138.6772    -12.6971     -4.8875         149.8725    -12.6971     -4.9092
          2     -10.5177    122.4400      1.3733         -10.5177    133.6412      1.3733
          3     -24.5023     13.2843     47.7161         -24.5104     13.2843     58.9179
          (     102.9444    102.4156     -0.3940 ) (     114.1439    102.4192     -0.3940 )
   12     1     138.6772     12.6971     -4.8875         149.8725     12.6971     -4.9092
          2      10.5177    122.4400     -1.3733          10.5177    133.6412     -1.3733
          3     -24.5023    -13.2843     47.7161         -24.5104    -13.2843     58.9179
          (     102.9444    102.4156     -0.3940 ) (     114.1439    102.4192     -0.3940 )
   13     1     138.6772    -12.6971     -4.8875         149.8725    -12.6971     -4.9092
          2     -10.5177    122.4400      1.3733         -10.5177    133.6412      1.3733
          3     -24.5023     13.2843     47.7161         -24.5104     13.2843     58.9179
          (     102.9444    102.4156     -0.3940 ) (     114.1439    102.4192     -0.3940 )
   14     1     138.6772     12.6971     -4.8875         149.8725     12.6971     -4.9092
          2      10.5177    122.4400     -1.3733          10.5177    133.6412     -1.3733
          3     -24.5023    -13.2843     47.7161         -24.5104    -13.2843     58.9179
          (     102.9444    102.4156     -0.3940 ) (     114.1439    102.4192     -0.3940 )
   15     1     117.9776      0.6670     -0.4006         129.1729      0.6670     -0.4222
          2      -0.8926    146.6717     -5.1807          -0.8926    157.8730     -5.1807
          3      -0.4909    -27.8096     49.1621          -0.4991    -27.8096     60.3639
          (     104.6038    102.9421     -0.3898 ) (     115.8033    102.9418     -0.3897 )
   16     1     117.9776     -0.6670     -0.4006         129.1729     -0.6670     -0.4222
          2       0.8926    146.6717      5.1807           0.8926    157.8730      5.1807
          3      -0.4909     27.8096     49.1621          -0.4991     27.8096     60.3639
          (     104.6038    102.9421     -0.3898 ) (     115.8033    102.9418     -0.3897 )
   17     1     117.9776      0.6670     -0.4006         129.1729      0.6670     -0.4222
          2      -0.8926    146.6717     -5.1807          -0.8926    157.8730     -5.1807
          3      -0.4909    -27.8096     49.1621          -0.4991    -27.8096     60.3639
          (     104.6038    102.9421     -0.3898 ) (     115.8033    102.9418     -0.3897 )
   18     1     117.9776     -0.6670     -0.4006         129.1729     -0.6670     -0.4222
          2       0.8926    146.6717      5.1807           0.8926    157.8730      5.1807
          3      -0.4909     27.8096     49.1621          -0.4991     27.8096     60.3639
          (     104.6038    102.9421     -0.3898 ) (     115.8033    102.9418     -0.3897 )
   19     1     186.0759    -46.4735      0.5231         197.2712    -46.4735      0.5014
          2     -48.0148    126.8912      0.4470         -48.0148    138.0925      0.4470
          3       0.3118     -0.2014    181.3528           0.3036     -0.2014    192.5546
          (     164.7733    111.4980     -0.4460 ) (     175.9728    111.4945     -0.4461 )
   20     1     186.0759     46.4735      0.5231         197.2712     46.4735      0.5014
          2      48.0148    126.8912     -0.4470          48.0148    138.0925     -0.4470
          3       0.3118      0.2014    181.3528           0.3036      0.2014    192.5546
          (     164.7733    111.4980     -0.4460 ) (     175.9728    111.4945     -0.4461 )
   21     1     186.0759    -46.4735      0.5231         197.2712    -46.4735      0.5014
          2     -48.0148    126.8912      0.4470         -48.0148    138.0925      0.4470
          3       0.3118     -0.2014    181.3528           0.3036     -0.2014    192.5546
          (     164.7733    111.4980     -0.4460 ) (     175.9728    111.4945     -0.4461 )
   22     1     186.0759     46.4735      0.5231         197.2712     46.4735      0.5014
          2      48.0148    126.8912     -0.4470          48.0148    138.0925     -0.4470
          3       0.3118      0.2014    181.3528           0.3036      0.2014    192.5546
          (     164.7733    111.4980     -0.4460 ) (     175.9728    111.4945     -0.4461 )
   23     1     100.7793     -0.0000      2.6715         111.9746     -0.0000      2.6498
          2       0.0000    209.6079      0.0000           0.0000    220.8092      0.0000
          3       0.7469      0.0000    184.1766           0.7387      0.0000    195.3784
          (     164.8546    108.8636     -0.5334 ) (     176.0541    108.8690     -0.5335 )
   24     1     100.7793     -0.0000      2.6715         111.9746     -0.0000      2.6498
          2       0.0000    209.6079      0.0000           0.0000    220.8092      0.0000
          3       0.7469      0.0000    184.1766           0.7387      0.0000    195.3784
          (     164.8546    108.8636     -0.5334 ) (     176.0541    108.8690     -0.5335 )
   25     1    6673.9337   -353.2934   -225.9922        6685.1290   -353.2934   -226.0139
          2    -350.8276   6250.4526    144.7802        -350.8276   6261.6539    144.7802
          3    -227.6212    144.7836   6368.5253        -227.6294    144.7836   6379.7271
          (    6430.9705    938.8882      0.5684 ) (    6442.1700    938.8944      0.5684 )
   26     1    6673.9337    353.2934   -225.9922        6685.1290    353.2934   -226.0139
          2     350.8276   6250.4526   -144.7802         350.8276   6261.6539   -144.7802
          3    -227.6212   -144.7836   6368.5253        -227.6294   -144.7836   6379.7271
          (    6430.9705    938.8882      0.5684 ) (    6442.1700    938.8944      0.5684 )
   27     1    6317.2403   -152.9244     94.4171        6328.4356   -152.9244     94.3954
          2    -151.4880   6517.9498     55.0014        -151.4880   6529.1511     55.0014
          3      94.8384     56.5913   6381.9142          94.8302     56.5913   6393.1160
          (    6405.7014    423.4193     -0.2466 ) (    6416.9009    423.4109     -0.2466 )
   28     1    6317.2403    152.9244     94.4171        6328.4356    152.9244     94.3954
          2     151.4880   6517.9498    -55.0014         151.4880   6529.1511    -55.0014
          3      94.8384    -56.5913   6381.9142          94.8302    -56.5913   6393.1160
          (    6405.7014    423.4193     -0.2466 ) (    6416.9009    423.4109     -0.2466 )
   29     1    6317.2403   -152.9244     94.4171        6328.4356   -152.9244     94.3954
          2    -151.4880   6517.9498     55.0014        -151.4880   6529.1511     55.0014
          3      94.8384     56.5913   6381.9142          94.8302     56.5913   6393.1160
          (    6405.7014    423.4193     -0.2466 ) (    6416.9009    423.4109     -0.2466 )
   30     1    6317.2403    152.9244     94.4171        6328.4356    152.9244     94.3954
          2     151.4880   6517.9498    -55.0014         151.4880   6529.1511    -55.0014
          3      94.8384    -56.5913   6381.9142          94.8302    -56.5913   6393.1160
          (    6405.7014    423.4193     -0.2466 ) (    6416.9009    423.4109     -0.2466 )
```

The susceptibility's mean is -192.6. For a cell of 312.9 Å³ that is -1.022×10⁻⁶ by volume, so the sample's own field adds −(8π/3) × (-1.022) = 8.56 ppm. Atom 1's tensor without that term has the diagonal 87.70, 83.89, 101.33, whose mean is 90.97. With the term, and averaged over like atoms, B1 has 99.54 ppm. Like atoms differ by at most 0.00 ppm before they are averaged.

| Site | σ₁₁ | σ₂₂ | σ₃₃ | Isotropic |
| --- | --- | --- | --- | --- |
| B1 | 90.3 | 98.5 | 109.9 | 99.5 |
| B2 | 90.7 | 98.3 | 110.6 | 99.9 |
| O1 | 53.7 | 127.0 | 169.3 | 116.7 |
| O2 | 53.5 | 125.0 | 156.0 | 111.5 |
| O3 | 55.0 | 126.6 | 158.0 | 113.2 |
| O4 | 109.3 | 189.9 | 220.8 | 173.3 |
| O5 | 109.3 | 192.7 | 218.2 | 173.4 |
| Lu1 | 6059.0 | 6261.6 | 6997.9 | 6439.5 |
| Lu2 | 6185.2 | 6449.0 | 6608.6 | 6414.3 |

| Site | Atoms | Isotropic shielding (ppm) | Span (ppm) | Skew |
| --- | --- | --- | --- | --- |
| B1 | 4 | 99.7 ± 0.2 | 19.6 ± <0.1 | +0.16 |
| B2 | 2 | 100.0 ± 0.2 | 19.9 ± <0.1 | +0.24 |
| O1 | 4 | 116.7 ± <0.1 | 115.6 ± <0.1 | -0.27 |
| O2 | 4 | 111.6 ± 0.1 | 102.6 ± 0.1 | -0.39 |
| O3 | 4 | 113.3 ± 0.1 | 103.1 ± 0.1 | -0.39 |
| O4 | 4 | 173.4 ± 0.1 | 111.5 ± <0.1 | -0.44 |
| O5 | 2 | 173.5 ± 0.1 | 108.7 ± 0.2 | -0.53 |
| Lu1 | 2 | 6440.2 ± 0.7 | 940.0 ± 1.1 | +0.57 |
| Lu2 | 4 | 6415.0 ± 0.7 | 424.0 ± 0.5 | -0.24 |

### Shifts

B's mean shielding in LuB3O6 is 100.2 ppm, so B1 has a shift of 100.2 − (83.0) = +17.2 ppm. The others follow in the same way.

| Element | Reference | Its mean shielding (ppm) |
| --- | --- | --- |
| B | LuB3O6 | 100.2 |
| O | LuB3O6 | 178.6 |
| Sb | Sb2O3 | 2599.6 |
| Lu | LuB3O6 | 6495.5 |

| Phase | Site | Reference | Shift (ppm) |
| --- | --- | --- | --- |
| S11 | B1 | LuB3O6 | +17.2 ± <0.1 |
| S11 | B2 | LuB3O6 | +18.7 ± 3.3 |
| S11 | B3 | LuB3O6 | +18.4 ± 3.0 |
| S11 | B4 | LuB3O6 | +17.1 ± 2.0 |
| S11 | B5 | LuB3O6 | +18.2 ± 0.8 |
| S11 | B6 | LuB3O6 | +17.4 ± 4.5 |
| S11 | B7 | LuB3O6 | +17.7 ± 1.8 |
| S11 | B8 | LuB3O6 | +16.1 ± 0.4 |
| LuB3O6 | B1 | LuB3O6 | +0.4 ± 0.7 |
| LuB3O6 | B2 | LuB3O6 | +0.0 ± 0.2 |
| LuB3O6 | B3 | LuB3O6 | -0.6 ± 1.0 |
| LuB3O6 | B4 | LuB3O6 | +0.1 ± 0.5 |
| LuB3O6 | B5 | LuB3O6 | +1.0 ± 0.9 |
| LuB3O6 | B6 | LuB3O6 | -0.9 ± 1.5 |
| LuBO3 | B1 | LuB3O6 | +0.5 ± 0.6 |
| LuBO3 | B2 | LuB3O6 | +0.2 ± 0.6 |
| S11 | O1 | LuB3O6 | +102.1 ± 56.2 |
| S11 | O2 | LuB3O6 | +67.0 ± 50.2 |
| S11 | O3 | LuB3O6 | +55.1 ± 25.5 |
| S11 | O4 | LuB3O6 | +90.3 ± 60.8 |
| S11 | O5 | LuB3O6 | +82.2 ± 2.9 |
| S11 | O6 | LuB3O6 | +73.2 ± 17.6 |
| S11 | O7 | LuB3O6 | +88.6 ± 50.8 |
| S11 | O8 | LuB3O6 | +84.2 ± 60.8 |
| S11 | O9 | LuB3O6 | +93.0 ± 5.3 |
| S11 | O10 | LuB3O6 | +90.2 ± 69.1 |
| S11 | O11 | LuB3O6 | +56.0 ± 19.2 |
| S11 | O12 | LuB3O6 | +75.5 ± 27.4 |
| S11 | O13 | LuB3O6 | +95.6 ± 51.3 |
| S11 | O14 | LuB3O6 | +103.5 ± 38.7 |
| S11 | O15 | LuB3O6 | +78.9 ± 13.5 |
| S11 | O16 | LuB3O6 | +56.2 ± 24.9 |
| S11 | O17 | LuB3O6 | +67.2 ± 28.5 |
| S11 | O18 | LuB3O6 | +74.4 ± 90.5 |
| S11 | O19 | LuB3O6 | +68.5 ± 0.9 |
| S11 | O20 | LuB3O6 | +80.4 ± 23.6 |
| S11 | O21 | LuB3O6 | +78.9 ± 12.0 |
| S11 | O22 | LuB3O6 | +86.2 ± 13.9 |
| S11 | O23 | LuB3O6 | +49.5 ± 5.5 |
| S11 | O24 | LuB3O6 | +87.8 ± 36.3 |
| LuB3O6 | O1 | LuB3O6 | +59.4 ± 1.9 |
| LuB3O6 | O2 | LuB3O6 | -41.6 ± 5.0 |
| LuB3O6 | O3 | LuB3O6 | +8.6 ± 4.7 |
| LuB3O6 | O4 | LuB3O6 | -7.2 ± 8.7 |
| LuB3O6 | O5 | LuB3O6 | +0.4 ± 2.7 |
| LuB3O6 | O6 | LuB3O6 | -2.3 ± 4.3 |
| LuB3O6 | O7 | LuB3O6 | -13.9 ± 1.6 |
| LuB3O6 | O8 | LuB3O6 | -12.4 ± 9.4 |
| LuB3O6 | O9 | LuB3O6 | +10.2 ± 3.1 |
| LuB3O6 | O10 | LuB3O6 | -20.1 ± 6.5 |
| LuB3O6 | O11 | LuB3O6 | +7.4 ± 3.2 |
| LuB3O6 | O12 | LuB3O6 | +0.7 ± 11.2 |
| LuB3O6 | O13 | LuB3O6 | -28.1 ± 11.4 |
| LuB3O6 | O14 | LuB3O6 | +2.3 ± 8.8 |
| LuB3O6 | O15 | LuB3O6 | +20.3 ± 33.6 |
| Sb2O3 | O1 | LuB3O6 | +99.6 ± 5.2 |
| LuBO3 | O1 | LuB3O6 | +61.8 ± 5.4 |
| LuBO3 | O2 | LuB3O6 | +67.0 ± 5.5 |
| LuBO3 | O3 | LuB3O6 | +65.3 ± 5.5 |
| LuBO3 | O4 | LuB3O6 | +5.1 ± 5.5 |
| LuBO3 | O5 | LuB3O6 | +5.0 ± 5.5 |
| S11 | Sb1 | Sb2O3 | -104.5 ± 26.6 |
| S11 | Sb2 | Sb2O3 | -67.5 ± 100.6 |
| S11 | Sb3 | Sb2O3 | -109.6 ± 128.4 |
| S11 | Sb4 | Sb2O3 | -60.8 ± 55.5 |
| S11 | Sb5 | Sb2O3 | -48.3 ± 105.6 |
| S11 | Lu1 | LuB3O6 | +58.9 ± 178.1 |
| S11 | Lu2 | LuB3O6 | +111.1 ± 228.0 |
| S11 | Lu3 | LuB3O6 | +61.7 ± 144.3 |
| LuB3O6 | Lu1 | LuB3O6 | -150.1 ± 0.1 |
| LuB3O6 | Lu2 | LuB3O6 | -32.6 ± 3.7 |
| LuB3O6 | Lu3 | LuB3O6 | +97.8 ± 37.5 |
| LuB3O6 | Lu4 | LuB3O6 | +84.8 ± 41.3 |
| LuBO3 | Lu1 | LuB3O6 | +55.3 ± 47.0 |
| LuBO3 | Lu2 | LuB3O6 | +80.5 ± 47.0 |

### Pictures

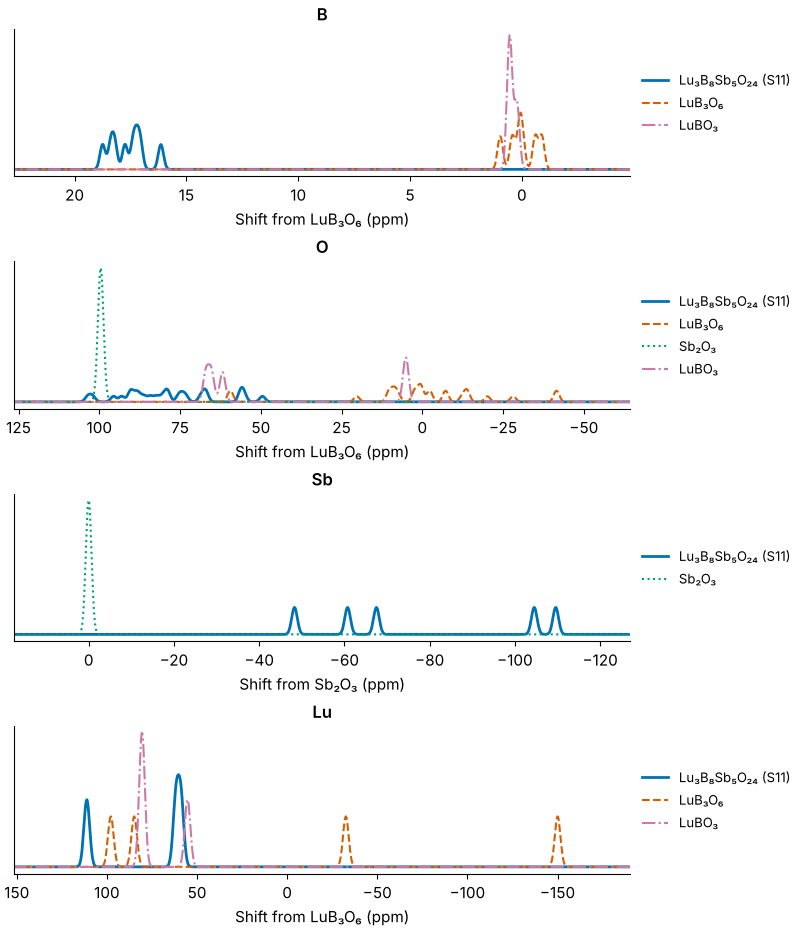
The isotropic NMR lines of Lu3B8Sb5O24 (S11) and of its competing phases, as fast spinning would leave them, in r²SCAN-L. Areas follow the numbers of atoms. The widths are only for drawing, and quadrupolar shifts and broadening are left out.

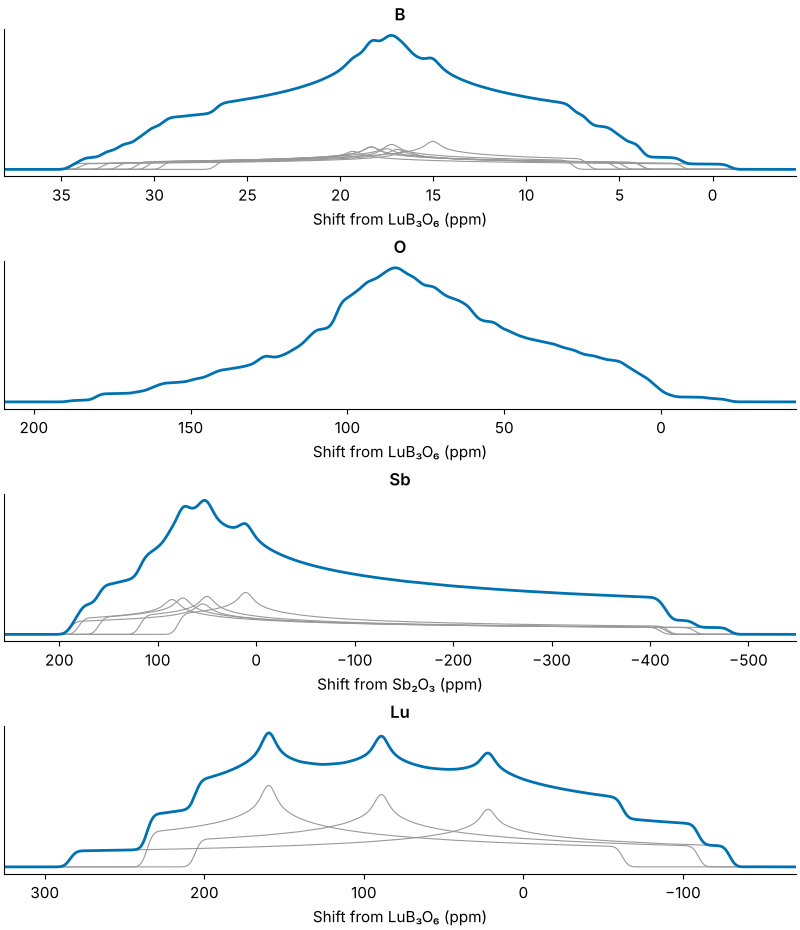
The lines of a powder of Lu3B8Sb5O24 (S11) at rest, from the shieldings' anisotropy alone. Thick lines are the sums, and thin ones single sites. Quadrupolar and dipolar broadening are left out.

Each is the whole time from the start to the converged result. Like runs can differ several times over from one machine to another.

```
```

## Field gradients at the nuclei of Lu3B8Sb5O24, polymorph S11

A nucleus with a spin above 1/2 isn't spherical, so its energy depends on its direction in the gradient of the electric field at its site. That gradient is a traceless tensor, zero at a cubic site, and comes mostly from the atom's own p and d electrons close to the nucleus. It is therefore a sensitive mark of how a site is bonded. Its principal values are ordered so that |Vxx| ≤ |Vyy| ≤ |Vzz|, and it is described by Vzz and the asymmetry η = |Vxx − Vyy|/|Vzz|. The sign of Vzz means little where η is near 1.

VASP finds the tensor from the all-electron density that the PAW method rebuilds inside each atom. The structures are held as they were relaxed in r²SCAN+rVV10, and the dispersion term, which hardly touches the density, is left out here. Each run is made in r²SCAN and again in LAK, a meta-GGA of another design, and the difference is the error bar. Each functional has its own zero of total energy, so the two energies can't be compared. The bar shows how far a value hangs on the functional, and leaves out the error of the structure, vibrations and spin–orbit coupling. Like atoms' values are averaged. A gradient under 0.005×10²¹ V/m² is within the numerical noise, and gets no η or coupling.

The coupling C_Q = eQVzz/h sets the levels of H = h C_Q [3Iz² − I(I + 1) + η(Ix² − Iy²)]/(4I(2I − 1)), whose transitions in no magnetic field are the lines of quadrupole resonance. Nuclear constants, which are inputs: ¹¹B, spin 3/2, Q = 40.59 mb; ¹⁷O, spin 5/2, Q = -25.6 mb; ¹²¹Sb, spin 5/2, Q = -543 mb; ¹⁷⁵Lu, spin 7/2, Q = 3490 mb.

Polymorph S11 has the space group P1 and 40 atoms in its cell.

For reference, LuB3O6, Sb2O3 and LuBO3 are relaxed in the same way and put through the same calculation. They made up the lowest mixture of competing phases at 0 K in the learned potential of the structure search. DFT may favour another mixture, so a sample that split could hold other phases, with other spectra.

### Lu3B8Sb5O24, polymorph S11

Within 0.02 Å its space group is P1, and its cell of 40 atoms has these vectors in Å, which fix x, y and z: a₁ = (8.0787, -0.0038, 0.0060); a₂ = (2.4894, 7.6974, 0.0039); a₃ = (2.4699, 1.8478, 7.6723). Each atom's number in VASP's tables for this cell (a supercell has its own), its site and its fractional coordinates are:

```
  1 B1    0.27214 0.78304 0.28705
  2 B2    0.27823 0.30582 0.29669
  3 B3    0.81861 0.80413 0.29713
  4 B4    0.81353 0.30710 0.29429
  5 B5    0.81971 0.80732 0.78837
  6 B6    0.27075 0.78725 0.78412
  7 B7    0.29065 0.31117 0.78264
  8 B8    0.80494 0.30503 0.79160
  9 O1    0.30542 0.63593 0.90332
 10 O2    0.73610 0.17676 0.92446
 11 O3    0.65746 0.79110 0.90559
 12 O4    0.13475 0.31220 0.90008
 13 O5    0.27343 0.88245 0.11743
 14 O6    0.94003 0.78244 0.14001
 15 O7    0.97474 0.20651 0.31575
 16 O8    0.72512 0.97879 0.30127
 17 O9    0.16091 0.46240 0.32022
 18 O10   0.34895 0.30224 0.11939
 19 O11   0.44170 0.68274 0.31170
 20 O12   0.80690 0.45756 0.15249
 21 O13   0.31620 0.15498 0.42187
 22 O14   0.79488 0.66957 0.43857
 23 O15   0.12192 0.79484 0.41523
 24 O16   0.64817 0.28240 0.40091
 25 O17   0.45171 0.19671 0.80726
 26 O18   0.75292 0.48196 0.80475
 27 O19   0.29329 0.43708 0.62282
 28 O20   0.34152 0.79766 0.60753
 29 O21   0.97575 0.68559 0.80128
 30 O22   0.93845 0.27189 0.65251
 31 O23   0.15632 0.94967 0.81244
 32 O24   0.81551 0.95451 0.64695
 33 Sb1   0.51703 0.07962 0.04014
 34 Sb2   0.59343 0.55634 0.02956
 35 Sb3   0.03909 0.01823 0.04595
 36 Sb4   0.58496 0.04610 0.52961
 37 Sb5   0.50229 0.56303 0.54361
 38 Lu1   0.08292 0.51361 0.05868
 39 Lu2   0.08155 0.02939 0.54139
 40 Lu3   0.01348 0.54197 0.57673
```

(This table is printed above, under “NMR shieldings of Lu3B8Sb5O24, polymorph S11”.)

The main run is in r²SCAN, on a 3×3×3 mesh of k-points. Its settings, its last cycles and its gradients are:

```
ENCUT = 600
LASPH = True
EDIFF = 8e-06
ISMEAR = 0
SIGMA = 0.03
METAGGA = R2SCAN
LEFG = True

       N       E                     dE             d eps       ncg     rms          rms(c)
DAV:  15    -0.543392851265E+03   -0.34802E-04   -0.33696E-04  6992   0.958E-02    0.285E-02
DAV:  16    -0.543392870778E+03   -0.19514E-04   -0.12219E-04  6296   0.607E-02    0.228E-02
DAV:  17    -0.543392875828E+03   -0.50495E-05   -0.43997E-05  5888   0.469E-02
   1 F= -.54339288E+03 E0= -.54339288E+03  d E =-.293976E-28

Electric field gradients (V/A^2)
---------------------------------------------------------------------
 ion       V_xx      V_yy      V_zz      V_xy      V_xz      V_yz
---------------------------------------------------------------------
   1      -3.211    16.796   -13.585    16.778     7.427     5.640
   2      23.303   -13.826    -9.478    14.481     0.820     2.725
   3      22.403   -10.889   -11.514     7.670    12.171     6.019
   4     -10.553     7.509     3.044    14.470     6.482    15.143
   5      -4.022     3.058     0.964    16.769     9.355    14.899
   6      24.716   -10.446   -14.269    10.733     2.233     5.630
   7      -4.185    11.180    -6.995    16.450    11.888    10.195
   8      15.268   -10.777    -4.491    -0.311    19.252    -3.464
   9      19.920    -1.957   -17.963     8.059     5.460   -44.955
  10      35.074   -40.199     5.124    29.599   -47.552   -50.564
  11      -2.054     4.324    -2.269    45.180   -61.318   -23.922
  12       5.562    -2.189    -3.373    26.492   -37.590    29.964
  13       4.503   -13.912     9.410   -17.887    37.491   -43.508
  14      -5.663   -11.734    17.397    33.577   -47.605    16.836
  15      25.381     8.661   -34.041   -30.556    24.930    11.202
  16     -30.220    27.032     3.189   -26.528    -5.506    47.845
  17       5.326    31.316   -36.642   -19.001     6.185    20.205
  18     -17.489     3.265    14.224   -26.417   -10.963    52.167
  19      14.093   -25.827    11.734   -45.480    52.537   -23.322
  20      -4.887   -10.796    15.684    -0.744    42.042   -49.171
  21      28.349   -11.800   -16.549     3.596    18.031   -51.946
  22      17.252   -31.731    14.479    20.606    10.198   -41.259
  23      -0.232     6.678    -6.446    20.959   -55.153    26.719
  24       0.503     7.018    -7.521    39.438   -67.023   -24.922
  25      -6.554   -11.253    17.807   -42.100    52.877   -19.763
  26     -39.055    35.311     3.743    -8.039   -14.330    41.270
  27       3.648   -16.356    12.707    45.029    -4.123   -50.534
  28     -27.377    12.994    14.383   -27.382   -14.386    39.595
  29      12.028    14.579   -26.607   -31.905    38.238    22.082
  30      11.547   -28.732    17.185   -13.265   -20.945    28.131
  31     -31.768    27.909     3.859   -28.395    -1.262    54.279
  32      -5.669   -12.377    18.046    11.338    41.733   -47.179
  33     186.647  -133.382   -53.265    40.591     8.834   241.162
  34    -151.260   151.154     0.105   -82.679   211.328    56.855
  35      57.020  -206.649   149.629   156.252     6.538   -79.987
  36       7.528   138.766  -146.294   -74.756   231.632    43.499
  37    -144.570    44.876    99.694   183.642  -170.146   106.293
  38    -110.060    55.998    54.062   -49.425     8.422   -93.116
  39     -90.927    -0.113    91.040   -13.633   -49.080   -14.324
  40    -115.022    82.141    32.881   -32.347   -34.902   -36.373
```

For an error bar it is repeated in LAK, on a 3×3×3 mesh of k-points. Its settings, its last cycles and its gradients are:

```
ENCUT = 600
LASPH = True
EDIFF = 8e-06
ISMEAR = 0
SIGMA = 0.03
METAGGA = LAK
LEFG = True

       N       E                     dE             d eps       ncg     rms          rms(c)
DAV:  26     0.370525750466E+02    0.14052E-03   -0.87250E-05  5712   0.339E-01    0.353E-01
DAV:  27     0.370525471489E+02   -0.27898E-04   -0.28668E-05  4896   0.647E-02    0.357E-01
DAV:  28     0.370525494099E+02    0.22610E-05   -0.54875E-05  5448   0.502E-02
   1 F= 0.37052549E+02 E0= 0.37052549E+02  d E =-.566588E-31

Electric field gradients (V/A^2)
---------------------------------------------------------------------
 ion       V_xx      V_yy      V_zz      V_xy      V_xz      V_yz
---------------------------------------------------------------------
   1      -3.251    17.067   -13.816    17.088     7.423     5.809
   2      23.689   -13.968    -9.721    14.661     0.894     2.691
   3      22.771   -11.081   -11.690     7.875    12.338     6.041
   4     -10.619     7.617     3.002    14.608     6.618    15.412
   5      -4.035     3.141     0.894    16.963     9.553    15.145
   6      25.104   -10.606   -14.498    10.894     2.337     5.609
   7      -4.170    11.303    -7.133    16.712    12.008    10.388
   8      15.522   -11.040    -4.482    -0.325    19.543    -3.504
   9      16.706    -0.171   -16.536     7.567     5.659   -46.059
  10      31.944   -38.896     6.952    29.954   -47.128   -50.096
  11       0.435     0.798    -1.233    43.150   -60.443   -22.581
  12       7.185    -4.427    -2.758    24.193   -38.776    30.780
  13       1.281   -14.280    12.999   -17.584    36.577   -42.951
  14      -6.253   -12.710    18.963    31.900   -47.268    18.086
  15      26.627     8.560   -35.187   -32.031    24.477    11.076
  16     -30.493    29.745     0.749   -26.798    -5.116    45.833
  17       5.416    33.196   -38.612   -19.793     5.610    19.651
  18     -18.016     1.112    16.905   -25.619   -10.992    51.289
  19      16.645   -24.494     7.849   -44.983    50.689   -23.317
  20      -7.080    -9.076    16.156     0.079    40.887   -49.352
  21      24.641    -9.768   -14.873     3.773    17.766   -52.142
  22      13.423   -29.747    16.323    20.611     9.993   -41.732
  23       0.147     5.159    -5.306    19.440   -56.583    26.944
  24       3.224     3.515    -6.739    37.736   -66.148   -23.952
  25      -4.114   -10.135    14.249   -42.371    50.994   -19.870
  26     -39.189    37.605     1.584    -7.653   -13.572    39.425
  27       1.504   -16.327    14.824    44.027    -3.332   -50.649
  28     -27.750    10.293    17.457   -26.749   -14.337    38.420
  29      12.400    14.765   -27.165   -34.009    37.704    21.512
  30      11.970   -30.372    18.402   -13.985   -21.797    28.850
  31     -30.526    29.545     0.981   -28.448    -1.282    52.118
  32      -7.825   -11.010    18.834    11.685    40.480   -48.051
  33     190.305  -138.162   -52.143    37.187     8.746   246.483
  34    -157.082   154.385     2.697   -82.402   214.262    56.195
  35      58.957  -211.994   153.037   158.249     6.144   -81.558
  36       6.425   141.167  -147.592   -76.566   237.093    44.517
  37    -150.422    47.127   103.295   188.360  -171.865   106.980
  38    -116.332    59.655    56.678   -52.432    10.998   -98.538
  39     -96.491     2.181    94.310   -11.866   -53.324   -12.900
  40    -122.340    87.345    34.995   -31.857   -38.406   -37.445
```

At Lu1, atom 38 of the table, the tensor's principal values are -28.95, -125.67 and 154.62 V/Å². As 1 V/Å² is 10²⁰ V/m², Vzz = 15.462×10²¹ V/m², and η = |-2.895 − (-12.567)|/15.462 = 0.63. Its coupling is C_Q = eQVzz/h = 0.02418 × (3490) × (15.462) = 1304.837 MHz.

| Site | Atoms | Vzz (10²¹ V/m²) | η |
| --- | --- | --- | --- |
| B1 | 1 | +2.810 ± 0.049 | 0.27 ± 0.01 |
| B2 | 1 | +2.836 ± 0.044 | 0.36 ± 0.01 |
| B3 | 1 | +2.846 ± 0.047 | 0.25 ± 0.01 |
| B4 | 1 | +2.685 ± 0.039 | 0.40 ± 0.01 |
| B5 | 1 | +2.799 ± 0.043 | 0.29 ± 0.01 |
| B6 | 1 | +2.806 ± 0.044 | 0.34 ± 0.01 |
| B7 | 1 | +2.813 ± 0.042 | 0.30 ± 0.01 |
| B8 | 1 | +2.714 ± 0.045 | 0.29 ± 0.01 |
| O1 | 1 | -5.677 ± 0.047 | 0.27 ± 0.10 |
| O2 | 1 | +9.250 ± 0.101 | 0.58 ± 0.02 |
| O3 | 1 | +8.816 ± 0.221 | 0.54 ± 0.02 |
| O4 | 1 | -6.305 ± 0.005 | 0.24 ± 0.08 |
| O5 | 1 | +6.875 ± 0.041 | 0.44 ± 0.05 |
| O6 | 1 | -6.757 ± 0.060 | 0.65 ± 0.01 |
| O7 | 1 | -5.143 ± 0.150 | 0.98 ± 0.01 |
| O8 | 1 | +7.037 ± 0.089 | 0.33 ± <0.01 |
| O9 | 1 | -4.479 ± 0.142 | 0.98 ± 0.01 |
| O10 | 1 | +6.903 ± 0.075 | 0.43 ± <0.01 |
| O11 | 1 | +8.695 ± 0.173 | 0.33 ± 0.03 |
| O12 | 1 | +6.984 ± 0.068 | 0.77 ± 0.01 |
| O13 | 1 | -6.868 ± 0.153 | 0.30 ± 0.04 |
| O14 | 1 | -6.251 ± 0.116 | 0.24 ± 0.10 |
| O15 | 1 | -7.295 ± 0.015 | 0.43 ± 0.06 |
| O16 | 1 | +8.928 ± 0.163 | 0.61 ± 0.03 |
| O17 | 1 | +7.971 ± 0.167 | 0.52 ± 0.02 |
| O18 | 1 | +6.580 ± 0.102 | 0.33 ± 0.02 |
| O19 | 1 | -7.110 ± 0.031 | 0.90 ± 0.01 |
| O20 | 1 | +6.300 ± 0.126 | 0.33 ± 0.03 |
| O21 | 1 | -6.623 ± 0.033 | 0.44 ± 0.06 |
| O22 | 1 | +4.745 ± 0.198 | 0.78 ± <0.01 |
| O23 | 1 | +7.645 ± 0.182 | 0.43 ± <0.01 |
| O24 | 1 | -6.725 ± 0.013 | 0.92 ± 0.01 |
| Sb1 | 1 | -33.901 ± 0.733 | 0.22 ± 0.02 |
| Sb2 | 1 | -32.135 ± 0.519 | 0.07 ± <0.01 |
| Sb3 | 1 | -29.214 ± 0.578 | 0.22 ± <0.01 |
| Sb4 | 1 | -32.693 ± 0.683 | 0.22 ± <0.01 |
| Sb5 | 1 | -34.664 ± 0.731 | 0.10 ± 0.01 |
| Lu1 | 1 | +15.462 ± 0.944 | 0.63 ± 0.01 |
| Lu2 | 1 | -10.598 ± 0.631 | 0.97 ± 0.03 |
| Lu3 | 1 | -13.036 ± 0.791 | 0.57 ± 0.01 |

| Site | Nucleus | C_Q (MHz) | Lines with no applied or hyperfine field (MHz) |
| --- | --- | --- | --- |
| B1 | ¹¹B | +2.76 ± 0.05 | 1.40 |
| B2 | ¹¹B | +2.78 ± 0.04 | 1.42 |
| B3 | ¹¹B | +2.79 ± 0.05 | 1.41 |
| B4 | ¹¹B | +2.63 ± 0.04 | 1.35 |
| B5 | ¹¹B | +2.75 ± 0.04 | 1.39 |
| B6 | ¹¹B | +2.75 ± 0.04 | 1.40 |
| B7 | ¹¹B | +2.76 ± 0.04 | 1.40 |
| B8 | ¹¹B | +2.66 ± 0.04 | 1.35 |
| O1 | ¹⁷O | +3.51 ± 0.03 | 0.57, 1.04 |
| O2 | ¹⁷O | -5.73 ± 0.06 | 1.13, 1.62 |
| O3 | ¹⁷O | -5.46 ± 0.14 | 1.04, 1.56 |
| O4 | ¹⁷O | +3.90 ± <0.01 | 0.62, 1.16 |
| O5 | ¹⁷O | -4.26 ± 0.03 | 0.76, 1.23 |
| O6 | ¹⁷O | +4.18 ± 0.04 | 0.87, 1.17 |
| O7 | ¹⁷O | +3.18 ± 0.09 | 0.83, 0.84 |
| O8 | ¹⁷O | -4.36 ± 0.06 | 0.73, 1.28 |
| O9 | ¹⁷O | +2.77 ± 0.09 | 0.72, 0.74 |
| O10 | ¹⁷O | -4.27 ± 0.05 | 0.76, 1.24 |
| O11 | ¹⁷O | -5.38 ± 0.11 | 0.90, 1.58 |
| O12 | ¹⁷O | -4.32 ± 0.04 | 0.98, 1.19 |
| O13 | ¹⁷O | +4.25 ± 0.09 | 0.70, 1.25 |
| O14 | ¹⁷O | +3.87 ± 0.07 | 0.62, 1.15 |
| O15 | ¹⁷O | +4.52 ± 0.01 | 0.80, 1.31 |
| O16 | ¹⁷O | -5.53 ± 0.10 | 1.11, 1.56 |
| O17 | ¹⁷O | -4.93 ± 0.10 | 0.93, 1.41 |
| O18 | ¹⁷O | -4.07 ± 0.06 | 0.68, 1.20 |
| O19 | ¹⁷O | +4.40 ± 0.02 | 1.09, 1.18 |
| O20 | ¹⁷O | -3.90 ± 0.08 | 0.65, 1.15 |
| O21 | ¹⁷O | +4.10 ± 0.02 | 0.73, 1.19 |
| O22 | ¹⁷O | -2.94 ± 0.12 | 0.67, 0.81 |
| O23 | ¹⁷O | -4.73 ± 0.11 | 0.84, 1.37 |
| O24 | ¹⁷O | +4.16 ± 0.01 | 1.05, 1.12 |
| Sb1 | ¹²¹Sb | +445.1 ± 9.6 | 70.3, 132.2 |
| Sb2 | ¹²¹Sb | +421.9 ± 6.8 | 63.7, 126.4 |
| Sb3 | ¹²¹Sb | +383.6 ± 7.6 | 60.5, 114.0 |
| Sb4 | ¹²¹Sb | +429.2 ± 9.0 | 67.8, 127.5 |
| Sb5 | ¹²¹Sb | +455.1 ± 9.6 | 69.0, 136.3 |
| Lu1 | ¹⁷⁵Lu | +1304.8 ± 79.7 | 178.2, 169.8, 268.1 |
| Lu2 | ¹⁷⁵Lu | -894.3 ± 53.2 | 167.5, 119.7, 172.2 |
| Lu3 | ¹⁷⁵Lu | -1100.1 ± 66.7 | 140.9, 143.9, 227.8 |

### LuB3O6, a competing phase

Within 0.02 Å its space group is Pnma, and its cell of 160 atoms has these vectors in Å, which fix x, y and z: a₁ = (0.0000, 7.3348, 0.0000); a₂ = (0.0000, 0.0000, 12.0759); a₃ = (15.7396, 0.0000, 0.0000). Each atom's number in VASP's tables for this cell (a supercell has its own), its site and its fractional coordinates are:

```
  1 B1    0.57646 0.64265 0.39058
  2 B2    0.56983 0.81598 0.28222
  3 B1    0.42354 0.14265 0.10942
  4 B2    0.93017 0.81598 0.28222
  5 B3    0.42092 0.51564 0.84891
  6 B1    0.07646 0.35735 0.60942
  7 B4    0.42595 0.15290 0.55567
  8 B4    0.92595 0.65290 0.94433
  9 B2    0.06983 0.31598 0.21778
 10 B5    0.94088 0.17635 0.96673
 11 B3    0.07908 0.98436 0.34891
 12 B2    0.06983 0.18402 0.71778
 13 B3    0.92092 0.01564 0.65109
 14 B6    0.43117 0.87130 0.74107
 15 B4    0.92595 0.84710 0.44433
 16 B3    0.57908 0.01564 0.65109
 17 B2    0.43017 0.31598 0.21778
 18 B1    0.42354 0.35735 0.60942
 19 B4    0.42595 0.34710 0.05567
 20 B1    0.92354 0.64265 0.39058
 21 B6    0.56883 0.12870 0.25893
 22 B5    0.55912 0.32365 0.46673
 23 B3    0.42092 0.98436 0.34891
 24 B4    0.07405 0.15290 0.55567
 25 B4    0.57405 0.84710 0.44433
 26 B4    0.57405 0.65290 0.94433
 27 B3    0.07908 0.51564 0.84891
 28 B6    0.06883 0.62870 0.24107
 29 B5    0.05912 0.67635 0.53327
 30 B3    0.92092 0.48436 0.15109
 31 B5    0.44088 0.67635 0.53327
 32 B2    0.43017 0.18402 0.71778
 33 B6    0.43117 0.62870 0.24107
 34 B5    0.44088 0.82365 0.03327
 35 B6    0.93117 0.37130 0.75893
 36 B3    0.57908 0.48436 0.15109
 37 B4    0.07405 0.34710 0.05567
 38 B1    0.57646 0.85735 0.89058
 39 B6    0.06883 0.87130 0.74107
 40 B5    0.94088 0.32365 0.46673
 41 B2    0.93017 0.68402 0.78222
 42 B1    0.07646 0.14265 0.10942
 43 B2    0.56983 0.68402 0.78222
 44 B5    0.55912 0.17635 0.96673
 45 B6    0.93117 0.12870 0.25893
 46 B1    0.92354 0.85735 0.89058
 47 B6    0.56883 0.37130 0.75893
 48 B5    0.05912 0.82365 0.03327
 49 O1    0.04250 0.38104 0.40267
 50 O2    0.92507 0.76570 0.37136
 51 O1    0.45750 0.38104 0.40267
 52 O3    0.47713 0.26923 0.77780
 53 O4    0.52722 0.79000 0.52381
 54 O5    0.93276 0.12215 0.04799
 55 O6    0.06308 0.56875 0.93226
 56 O5    0.56724 0.12215 0.04799
 57 O2    0.42507 0.26570 0.12864
 58 O4    0.47278 0.21000 0.47619
 59 O7    0.53481 0.57633 0.31424
 60 O8    0.25000 0.45446 0.84278
 61 O5    0.06724 0.62215 0.45201
 62 O9    0.43134 0.60031 0.78233
 63 O10   0.25000 0.39639 0.57688
 64 O3    0.52287 0.73077 0.22220
 65 O3    0.02287 0.26923 0.77780
 66 O4    0.97278 0.71000 0.02381
 67 O9    0.93134 0.10031 0.71767
 68 O7    0.03481 0.07633 0.18575
 69 O2    0.07493 0.23430 0.62864
 70 O3    0.97713 0.76923 0.72220
 71 O5    0.43276 0.62215 0.45201
 72 O6    0.56308 0.43125 0.06774
 73 O9    0.06866 0.60031 0.78233
 74 O11   0.75000 0.90200 0.45112
 75 O6    0.06308 0.93125 0.43226
 76 O4    0.47278 0.29000 0.97619
 77 O12   0.75000 0.35911 0.72404
 78 O2    0.42507 0.23430 0.62864
 79 O1    0.04250 0.11896 0.90267
 80 O13   0.75000 0.63989 0.75452
 81 O3    0.52287 0.76923 0.72220
 82 O2    0.57493 0.73430 0.87136
 83 O8    0.25000 0.04555 0.34278
 84 O1    0.95750 0.61896 0.59733
 85 O6    0.93692 0.06875 0.56774
 86 O5    0.93276 0.37785 0.54799
 87 O14   0.56834 0.06404 0.33710
 88 O10   0.25000 0.10361 0.07688
 89 O14   0.06834 0.56404 0.16290
 90 O9    0.56866 0.39969 0.21767
 91 O7    0.03481 0.42367 0.68576
 92 O4    0.02722 0.21000 0.47619
 93 O11   0.25000 0.09800 0.54888
 94 O14   0.93166 0.06404 0.33710
 95 O7    0.96519 0.92367 0.81424
 96 O9    0.06866 0.89969 0.28233
 97 O1    0.45750 0.11896 0.90267
 98 O1    0.95750 0.88104 0.09733
 99 O6    0.56308 0.06875 0.56774
100 O15   0.75000 0.30229 0.43196
101 O14   0.43166 0.93596 0.66290
102 O14   0.06834 0.93596 0.66290
103 O3    0.97713 0.73077 0.22220
104 O4    0.02722 0.29000 0.97619
105 O14   0.93166 0.43596 0.83710
106 O12   0.25000 0.64089 0.27596
107 O12   0.75000 0.14089 0.22404
108 O9    0.93134 0.39969 0.21767
109 O1    0.54249 0.61896 0.59733
110 O15   0.25000 0.69771 0.56804
111 O14   0.56834 0.43596 0.83710
112 O7    0.96519 0.57633 0.31424
113 O8    0.75000 0.54555 0.15722
114 O13   0.25000 0.13989 0.74548
115 O10   0.75000 0.60361 0.42312
116 O7    0.53481 0.92367 0.81424
117 O7    0.46519 0.42367 0.68576
118 O6    0.43692 0.93125 0.43226
119 O11   0.25000 0.40200 0.04888
120 O9    0.56866 0.10031 0.71767
121 O3    0.02287 0.23077 0.27780
122 O3    0.47713 0.23077 0.27780
123 O2    0.92507 0.73430 0.87136
124 O13   0.75000 0.86011 0.25452
125 O6    0.43692 0.56875 0.93226
126 O5    0.56724 0.37785 0.54799
127 O15   0.25000 0.80229 0.06804
128 O14   0.43166 0.56404 0.16290
129 O5    0.43276 0.87785 0.95201
130 O4    0.52722 0.71000 0.02381
131 O2    0.57493 0.76570 0.37136
132 O15   0.75000 0.19771 0.93196
133 O11   0.75000 0.59800 0.95112
134 O1    0.54249 0.88104 0.09733
135 O2    0.07493 0.26570 0.12864
136 O5    0.06724 0.87785 0.95201
137 O8    0.75000 0.95446 0.65722
138 O6    0.93692 0.43125 0.06774
139 O13   0.25000 0.36011 0.24548
140 O10   0.75000 0.89639 0.92312
141 O7    0.46519 0.07633 0.18575
142 O4    0.97278 0.79000 0.52381
143 O12   0.25000 0.85911 0.77596
144 O9    0.43134 0.89969 0.28233
145 Lu1   0.25000 0.90854 0.54863
146 Lu1   0.75000 0.40854 0.95137
147 Lu2   0.75000 0.06374 0.82722
148 Lu3   0.25000 0.51060 0.37860
149 Lu1   0.75000 0.09146 0.45137
150 Lu1   0.25000 0.59146 0.04863
151 Lu4   0.25000 0.23715 0.37166
152 Lu3   0.75000 0.48940 0.62140
153 Lu4   0.75000 0.76286 0.62834
154 Lu3   0.25000 0.98940 0.87860
155 Lu2   0.25000 0.56374 0.67278
156 Lu4   0.75000 0.73714 0.12834
157 Lu2   0.25000 0.93626 0.17278
158 Lu4   0.25000 0.26285 0.87166
159 Lu2   0.75000 0.43626 0.32722
160 Lu3   0.75000 0.01060 0.12140
```

(This table is printed above, under “NMR shieldings of Lu3B8Sb5O24, polymorph S11”.)

The main run is in r²SCAN, on a 3×2×2 mesh of k-points. Its settings, its last cycles and its gradients are:

```
ENCUT = 600
LASPH = True
EDIFF = 3.2e-05
ISMEAR = 0
SIGMA = 0.03
METAGGA = R2SCAN
LEFG = True

       N       E                     dE             d eps       ncg     rms          rms(c)
DAV:  14    -0.201342990552E+04   -0.10420E-03   -0.18527E-05  7144   0.905E-02    0.134E-01
DAV:  15    -0.201343000671E+04   -0.10119E-03   -0.31150E-05  7512   0.121E-01    0.109E-01
DAV:  16    -0.201343002766E+04   -0.20949E-04   -0.14648E-04  9704   0.237E-02
   1 F= -.20134300E+04 E0= -.20134300E+04  d E =-.219798E-11

Electric field gradients (V/A^2)
---------------------------------------------------------------------
 ion       V_xx      V_yy      V_zz      V_xy      V_xz      V_yz
---------------------------------------------------------------------
   1      -1.862    -4.687     6.549     0.418    -0.790     1.500
   2       6.851    -3.282    -3.569     0.857    -4.479     1.329
   3      -1.862    -4.687     6.549     0.418     0.790    -1.500
   4       6.851    -3.282    -3.569    -0.857    -4.479    -1.329
   5       1.516    -0.501    -1.015     1.176    -0.288    -0.513
   6      -1.862    -4.687     6.549    -0.418    -0.790    -1.500
   7       4.219    -4.012    -0.207    -0.813     3.186     0.919
   8       4.219    -4.012    -0.207     0.813    -3.186     0.919
   9       6.851    -3.282    -3.569    -0.857     4.479     1.329
  10      -5.852     3.212     2.640     4.909    -1.477     3.754
  11       1.516    -0.501    -1.015    -1.176     0.288    -0.513
  12       6.851    -3.282    -3.569    -0.857    -4.479    -1.329
  13       1.516    -0.501    -1.015    -1.176     0.288    -0.513
  14       1.609    -1.136    -0.473     2.270     2.931     3.437
  15       4.219    -4.012    -0.207     0.813     3.186    -0.919
  16       1.516    -0.501    -1.015     1.176     0.288     0.513
  17       6.851    -3.282    -3.569     0.857     4.479    -1.329
  18      -1.862    -4.687     6.549     0.418    -0.790     1.500
  19       4.219    -4.012    -0.207    -0.813    -3.186    -0.919
  20      -1.862    -4.687     6.549    -0.418    -0.790    -1.500
  21       1.609    -1.136    -0.473     2.270     2.931     3.437
  22      -5.852     3.212     2.640    -4.909     1.477     3.754
  23       1.516    -0.501    -1.015     1.176     0.288     0.513
  24       4.219    -4.012    -0.207     0.813     3.186    -0.919
  25       4.219    -4.012    -0.207    -0.813     3.186     0.919
  26       4.219    -4.012    -0.207    -0.813    -3.186    -0.919
  27       1.516    -0.501    -1.015    -1.176    -0.288     0.513
  28       1.609    -1.136    -0.473    -2.270    -2.931     3.437
  29      -5.852     3.212     2.640     4.909     1.477    -3.754
  30       1.516    -0.501    -1.015    -1.176    -0.288     0.513
  31      -5.852     3.212     2.640    -4.909     1.477     3.754
  32       6.851    -3.282    -3.569     0.857    -4.479     1.329
  33       1.609    -1.136    -0.473     2.270    -2.931    -3.437
  34      -5.852     3.212     2.640    -4.909    -1.477    -3.754
  35       1.609    -1.136    -0.473    -2.270    -2.931     3.437
  36       1.516    -0.501    -1.015     1.176    -0.288    -0.513
  37       4.219    -4.012    -0.207     0.813    -3.186     0.919
  38      -1.862    -4.687     6.549     0.418     0.790    -1.500
  39       1.609    -1.136    -0.473    -2.270     2.931    -3.437
  40      -5.852     3.212     2.640     4.909     1.477    -3.754
  41       6.851    -3.282    -3.569    -0.857     4.479     1.329
  42      -1.862    -4.687     6.549    -0.418     0.790     1.500
  43       6.851    -3.282    -3.569     0.857     4.479    -1.329
  44      -5.852     3.212     2.640    -4.909    -1.477    -3.754
  45       1.609    -1.136    -0.473    -2.270     2.931    -3.437
  46      -1.862    -4.687     6.549    -0.418     0.790     1.500
  47       1.609    -1.136    -0.473     2.270    -2.931    -3.437
  48      -5.852     3.212     2.640     4.909    -1.477     3.754
  49      -5.740    21.624   -15.884   -37.016   -40.566    10.562
  50      64.687  -138.929    74.242     0.255    -1.698     3.513
  51      -5.740    21.624   -15.884    37.016   -40.566   -10.562
  52     -12.400   -31.290    43.690    -5.814    33.832    59.511
  53       7.724   -32.151    24.426   -22.273   -42.289    38.241
  54      59.530   -15.289   -44.241    49.978   -42.037    37.034
  55      21.480   -19.215    -2.264     0.848    51.541   -59.784
  56      59.530   -15.289   -44.241   -49.978   -42.037   -37.034
  57      64.687  -138.929    74.242    -0.255     1.698     3.513
  58       7.724   -32.151    24.426   -22.273   -42.289    38.241
  59      53.425   -38.249   -15.176    54.449    19.445   -11.437
  60     -76.948    71.630     5.318    -0.000    -5.404    -0.000
  61      59.530   -15.289   -44.241    49.978    42.037   -37.034
  62      -2.569   -14.994    17.562    19.688   -55.704    73.632
  63     -61.354    81.427   -20.073     0.000   -19.107     0.000
  64     -12.400   -31.290    43.690    -5.814    33.832    59.511
  65     -12.400   -31.290    43.690     5.814    33.832   -59.511
  66       7.724   -32.151    24.426    22.273    42.289    38.241
  67      -2.569   -14.994    17.562   -19.688    55.704    73.632
  68      53.425   -38.249   -15.176   -54.449   -19.445   -11.437
  69      64.687  -138.929    74.242     0.255    -1.698     3.513
  70     -12.400   -31.290    43.690     5.814   -33.832    59.511
  71      59.530   -15.289   -44.241   -49.978    42.037    37.034
  72      21.480   -19.215    -2.264    -0.848    51.541    59.784
  73      -2.569   -14.994    17.562   -19.688   -55.704   -73.632
  74     -82.624    81.428     1.196     0.000     8.659     0.000
  75      21.480   -19.215    -2.264     0.848   -51.541    59.784
  76       7.724   -32.151    24.426   -22.273    42.289   -38.241
  77     -28.477    90.504   -62.027    -0.000   -10.141     0.000
  78      64.687  -138.929    74.242    -0.255    -1.698    -3.513
  79      -5.740    21.624   -15.884   -37.016    40.566   -10.562
  80     -24.146    83.216   -59.070    -0.000    36.357     0.000
  81     -12.400   -31.290    43.690    -5.814   -33.832   -59.511
  82      64.687  -138.929    74.242    -0.255     1.698     3.513
  83     -76.948    71.630     5.318    -0.000     5.404    -0.000
  84      -5.740    21.624   -15.884   -37.016   -40.566    10.562
  85      21.480   -19.215    -2.264     0.848   -51.541    59.784
  86      59.530   -15.289   -44.241    49.978    42.037   -37.034
  87      30.922   -23.635    -7.287     7.424   -59.192    68.468
  88     -61.354    81.427   -20.073    -0.000    19.107    -0.000
  89      30.922   -23.635    -7.287    -7.424    59.192    68.468
  90      -2.569   -14.994    17.562    19.688   -55.704    73.632
  91      53.425   -38.249   -15.176   -54.449    19.445    11.437
  92       7.724   -32.151    24.426    22.273   -42.289   -38.241
  93     -82.624    81.428     1.196     0.000     8.659     0.000
  94      30.922   -23.635    -7.287    -7.424   -59.192   -68.468
  95      53.425   -38.249   -15.176   -54.449   -19.445   -11.437
  96      -2.569   -14.994    17.562   -19.688    55.704    73.632
  97      -5.740    21.624   -15.884    37.016    40.566    10.562
  98      -5.740    21.624   -15.884   -37.016    40.566   -10.562
  99      21.480   -19.215    -2.264    -0.848   -51.541   -59.784
 100     -41.856    76.837   -34.980    -0.000     5.273    -0.000
 101      30.922   -23.635    -7.287     7.424   -59.192    68.468
 102      30.922   -23.635    -7.287    -7.424   -59.192   -68.468
 103     -12.400   -31.290    43.690     5.814    33.832   -59.511
 104       7.724   -32.151    24.426    22.273    42.289    38.241
 105      30.922   -23.635    -7.287    -7.424    59.192    68.468
 106     -28.477    90.504   -62.027    -0.000   -10.141    -0.000
 107     -28.477    90.504   -62.027    -0.000    10.141    -0.000
 108      -2.569   -14.994    17.562   -19.688   -55.704   -73.632
 109      -5.740    21.624   -15.884    37.016   -40.566   -10.562
 110     -41.856    76.837   -34.980    -0.000     5.273     0.000
 111      30.922   -23.635    -7.287     7.424    59.192   -68.468
 112      53.425   -38.249   -15.176   -54.449    19.445    11.437
 113     -76.948    71.630     5.318    -0.000    -5.404     0.000
 114     -24.146    83.216   -59.070     0.000   -36.357    -0.000
 115     -61.354    81.427   -20.073    -0.000   -19.107    -0.000
 116      53.425   -38.249   -15.176    54.449   -19.445    11.437
 117      53.425   -38.249   -15.176    54.449    19.445   -11.437
 118      21.480   -19.215    -2.264    -0.848   -51.541   -59.784
 119     -82.624    81.428     1.196    -0.000    -8.659     0.000
 120      -2.569   -14.994    17.562    19.688    55.704   -73.632
 121     -12.400   -31.290    43.690     5.814   -33.832    59.511
 122     -12.400   -31.290    43.690    -5.814   -33.832   -59.511
 123      64.687  -138.929    74.242     0.255     1.698    -3.513
 124     -24.146    83.216   -59.070    -0.000   -36.357    -0.000
 125      21.480   -19.215    -2.264    -0.848    51.541    59.784
 126      59.530   -15.289   -44.241   -49.978    42.037    37.034
 127     -41.856    76.837   -34.980     0.000    -5.273    -0.000
 128      30.922   -23.635    -7.287     7.424    59.192   -68.468
 129      59.530   -15.289   -44.241   -49.978   -42.037   -37.034
 130       7.724   -32.151    24.426   -22.273    42.289   -38.241
 131      64.687  -138.929    74.242    -0.255    -1.698    -3.513
 132     -41.856    76.837   -34.980    -0.000    -5.273     0.000
 133     -82.624    81.428     1.196    -0.000    -8.659    -0.000
 134      -5.740    21.624   -15.884    37.016    40.566    10.562
 135      64.687  -138.929    74.242     0.255     1.698    -3.513
 136      59.530   -15.289   -44.241    49.978   -42.037    37.034
 137     -76.948    71.630     5.318    -0.000     5.404     0.000
 138      21.480   -19.215    -2.264     0.848    51.541   -59.784
 139     -24.146    83.216   -59.070     0.000    36.357     0.000
 140     -61.354    81.427   -20.073    -0.000    19.107    -0.000
 141      53.425   -38.249   -15.176    54.449   -19.445    11.437
 142       7.724   -32.151    24.426    22.273   -42.289   -38.241
 143     -28.477    90.504   -62.027    -0.000    10.141     0.000
 144      -2.569   -14.994    17.562    19.688    55.704   -73.632
 145    -194.079    39.832   154.246     0.000    -7.066    -0.000
 146    -194.079    39.832   154.246    -0.000     7.066    -0.000
 147     -25.012   -99.659   124.671     0.000   -29.798    -0.000
 148     273.920  -132.330  -141.589     0.000    75.047    -0.000
 149    -194.079    39.832   154.246     0.000    -7.066     0.000
 150    -194.079    39.832   154.246     0.000     7.066     0.000
 151      31.435  -149.223   117.788     0.000   -33.284     0.000
 152     273.920  -132.330  -141.589     0.000    75.047    -0.000
 153      31.435  -149.223   117.788     0.000   -33.284    -0.000
 154     273.920  -132.330  -141.589    -0.000   -75.047     0.000
 155     -25.012   -99.659   124.671     0.000    29.798     0.000
 156      31.435  -149.223   117.788    -0.000    33.284    -0.000
 157     -25.012   -99.659   124.671     0.000   -29.798    -0.000
 158      31.435  -149.223   117.788    -0.000    33.284     0.000
 159     -25.012   -99.659   124.671     0.000    29.798     0.000
 160     273.920  -132.330  -141.589     0.000   -75.047     0.000
```

For an error bar it is repeated in LAK, on a 3×2×2 mesh of k-points. Its settings, its last cycles and its gradients are:

```
ENCUT = 600
LASPH = True
EDIFF = 3.2e-05
ISMEAR = 0
SIGMA = 0.03
METAGGA = LAK
LEFG = True

       N       E                     dE             d eps       ncg     rms          rms(c)
DAV:  19    -0.399308021422E+03    0.11030E-03   -0.13188E-04  9288   0.388E-01    0.171E-01
DAV:  20    -0.399308058087E+03   -0.36665E-04   -0.10692E-04  9864   0.712E-02    0.169E-01
DAV:  21    -0.399308027108E+03    0.30979E-04   -0.64488E-05  7560   0.364E-02
   1 F= -.39930803E+03 E0= -.39930803E+03  d E =-.801940E-30

Electric field gradients (V/A^2)
---------------------------------------------------------------------
 ion       V_xx      V_yy      V_zz      V_xy      V_xz      V_yz
---------------------------------------------------------------------
   1      -1.933    -4.667     6.600     0.420    -0.805     1.472
   2       6.956    -3.320    -3.636     0.834    -4.503     1.350
   3      -1.933    -4.667     6.600     0.420     0.805    -1.472
   4       6.956    -3.320    -3.636    -0.834    -4.503    -1.350
   5       1.559    -0.514    -1.045     1.210    -0.281    -0.509
   6      -1.933    -4.667     6.600    -0.420    -0.805    -1.472
   7       4.246    -4.021    -0.225    -0.842     3.223     0.939
   8       4.246    -4.021    -0.225     0.842    -3.223     0.939
   9       6.956    -3.320    -3.636    -0.834     4.503     1.350
  10      -5.875     3.208     2.667     4.938    -1.566     3.801
  11       1.559    -0.514    -1.045    -1.210     0.281    -0.509
  12       6.956    -3.320    -3.636    -0.834    -4.503    -1.350
  13       1.559    -0.514    -1.045    -1.210     0.281    -0.509
  14       1.657    -1.151    -0.506     2.207     2.987     3.434
  15       4.246    -4.021    -0.225     0.842     3.223    -0.939
  16       1.559    -0.514    -1.045     1.210     0.281     0.509
  17       6.956    -3.320    -3.636     0.834     4.503    -1.350
  18      -1.933    -4.667     6.600     0.420    -0.805     1.472
  19       4.246    -4.021    -0.225    -0.842    -3.223    -0.939
  20      -1.933    -4.667     6.600    -0.420    -0.805    -1.472
  21       1.657    -1.151    -0.506     2.207     2.987     3.434
  22      -5.875     3.208     2.667    -4.938     1.566     3.801
  23       1.559    -0.514    -1.045     1.210     0.281     0.509
  24       4.246    -4.021    -0.225     0.842     3.223    -0.939
  25       4.246    -4.021    -0.225    -0.842     3.223     0.939
  26       4.246    -4.021    -0.225    -0.842    -3.223    -0.939
  27       1.559    -0.514    -1.045    -1.210    -0.281     0.509
  28       1.657    -1.151    -0.506    -2.207    -2.987     3.434
  29      -5.875     3.208     2.667     4.938     1.566    -3.801
  30       1.559    -0.514    -1.045    -1.210    -0.281     0.509
  31      -5.875     3.208     2.667    -4.938     1.566     3.801
  32       6.956    -3.320    -3.636     0.834    -4.503     1.350
  33       1.657    -1.151    -0.506     2.207    -2.987    -3.434
  34      -5.875     3.208     2.667    -4.938    -1.566    -3.801
  35       1.657    -1.151    -0.506    -2.207    -2.987     3.434
  36       1.559    -0.514    -1.045     1.210    -0.281    -0.509
  37       4.246    -4.021    -0.225     0.842    -3.223     0.939
  38      -1.933    -4.667     6.600     0.420     0.805    -1.472
  39       1.657    -1.151    -0.506    -2.207     2.987    -3.434
  40      -5.875     3.208     2.667     4.938     1.566    -3.801
  41       6.956    -3.320    -3.636    -0.834     4.503     1.350
  42      -1.933    -4.667     6.600    -0.420     0.805     1.472
  43       6.956    -3.320    -3.636     0.834     4.503    -1.350
  44      -5.875     3.208     2.667    -4.938    -1.566    -3.801
  45       1.657    -1.151    -0.506    -2.207     2.987    -3.434
  46      -1.933    -4.667     6.600    -0.420     0.805     1.472
  47       1.657    -1.151    -0.506     2.207    -2.987    -3.434
  48      -5.875     3.208     2.667     4.938    -1.566     3.801
  49      -4.404    20.850   -16.446   -37.336   -41.068    11.441
  50      64.900  -139.373    74.473     0.452    -1.595     3.593
  51      -4.404    20.850   -16.446    37.336   -41.068   -11.441
  52     -12.748   -31.566    44.314    -4.849    34.212    59.855
  53       8.135   -32.813    24.679   -22.325   -42.524    39.301
  54      59.628   -15.417   -44.211    50.749   -41.411    36.379
  55      21.023   -19.309    -1.714     0.244    51.704   -60.255
  56      59.628   -15.417   -44.211   -50.749   -41.411   -36.379
  57      64.900  -139.373    74.473    -0.452     1.595     3.593
  58       8.135   -32.813    24.679   -22.325   -42.524    39.301
  59      54.257   -38.814   -15.443    55.199    19.984   -11.210
  60     -77.532    72.533     4.999    -0.000    -5.287    -0.000
  61      59.628   -15.417   -44.211    50.749    41.411   -36.379
  62      -3.468   -14.708    18.175    18.869   -56.588    73.285
  63     -61.520    82.032   -20.512     0.000   -20.976    -0.000
  64     -12.748   -31.566    44.314    -4.849    34.212    59.855
  65     -12.748   -31.566    44.314     4.849    34.212   -59.855
  66       8.135   -32.813    24.679    22.325    42.524    39.301
  67      -3.468   -14.708    18.175   -18.869    56.588    73.285
  68      54.257   -38.814   -15.443   -55.199   -19.984   -11.210
  69      64.900  -139.373    74.473     0.452    -1.595     3.593
  70     -12.748   -31.566    44.314     4.849   -34.212    59.855
  71      59.628   -15.417   -44.211   -50.749    41.411    36.379
  72      21.023   -19.309    -1.714    -0.244    51.704    60.255
  73      -3.468   -14.708    18.175   -18.869   -56.588   -73.285
  74     -83.071    82.624     0.447     0.000     9.211     0.000
  75      21.023   -19.309    -1.714     0.244   -51.704    60.255
  76       8.135   -32.813    24.679   -22.325    42.524   -39.301
  77     -28.874    91.105   -62.231    -0.000    -8.840     0.000
  78      64.900  -139.373    74.473    -0.452    -1.595    -3.593
  79      -4.404    20.850   -16.446   -37.336    41.068   -11.441
  80     -25.744    84.302   -58.558    -0.000    37.417     0.000
  81     -12.748   -31.566    44.314    -4.849   -34.212   -59.855
  82      64.900  -139.373    74.473    -0.452     1.595     3.593
  83     -77.532    72.533     4.999    -0.000     5.287     0.000
  84      -4.404    20.850   -16.446   -37.336   -41.068    11.441
  85      21.023   -19.309    -1.714     0.244   -51.704    60.255
  86      59.628   -15.417   -44.211    50.749    41.411   -36.379
  87      30.805   -23.855    -6.949     6.822   -59.540    68.983
  88     -61.520    82.032   -20.512    -0.000    20.976    -0.000
  89      30.805   -23.855    -6.949    -6.822    59.540    68.983
  90      -3.468   -14.708    18.175    18.869   -56.588    73.285
  91      54.257   -38.814   -15.443   -55.199    19.984    11.210
  92       8.135   -32.813    24.679    22.325   -42.524   -39.301
  93     -83.071    82.624     0.447     0.000     9.211    -0.000
  94      30.805   -23.855    -6.949    -6.822   -59.540   -68.983
  95      54.257   -38.814   -15.443   -55.199   -19.984   -11.210
  96      -3.468   -14.708    18.175   -18.869    56.588    73.285
  97      -4.404    20.850   -16.446    37.336    41.068    11.441
  98      -4.404    20.850   -16.446   -37.336    41.068   -11.441
  99      21.023   -19.309    -1.714    -0.244   -51.704   -60.255
 100     -40.968    77.309   -36.341    -0.000     6.678    -0.000
 101      30.805   -23.855    -6.949     6.822   -59.540    68.983
 102      30.805   -23.855    -6.949    -6.822   -59.540   -68.983
 103     -12.748   -31.566    44.314     4.849    34.212   -59.855
 104       8.135   -32.813    24.679    22.325    42.524    39.301
 105      30.805   -23.855    -6.949    -6.822    59.540    68.983
 106     -28.874    91.105   -62.231    -0.000    -8.840    -0.000
 107     -28.874    91.105   -62.231    -0.000     8.840    -0.000
 108      -3.468   -14.708    18.175   -18.869   -56.588   -73.285
 109      -4.404    20.850   -16.446    37.336   -41.068   -11.441
 110     -40.968    77.309   -36.341    -0.000     6.678     0.000
 111      30.805   -23.855    -6.949     6.822    59.540   -68.983
 112      54.257   -38.814   -15.443   -55.199    19.984    11.210
 113     -77.532    72.533     4.999    -0.000    -5.287     0.000
 114     -25.744    84.302   -58.558     0.000   -37.417    -0.000
 115     -61.520    82.032   -20.512    -0.000   -20.976    -0.000
 116      54.257   -38.814   -15.443    55.199   -19.984    11.210
 117      54.257   -38.814   -15.443    55.199    19.984   -11.210
 118      21.023   -19.309    -1.714    -0.244   -51.704   -60.255
 119     -83.071    82.624     0.447    -0.000    -9.211     0.000
 120      -3.468   -14.708    18.175    18.869    56.588   -73.285
 121     -12.748   -31.566    44.314     4.849   -34.212    59.855
 122     -12.748   -31.566    44.314    -4.849   -34.212   -59.855
 123      64.900  -139.373    74.473     0.452     1.595    -3.593
 124     -25.744    84.302   -58.558    -0.000   -37.417     0.000
 125      21.023   -19.309    -1.714    -0.244    51.704    60.255
 126      59.628   -15.417   -44.211   -50.749    41.411    36.379
 127     -40.968    77.309   -36.341     0.000    -6.678    -0.000
 128      30.805   -23.855    -6.949     6.822    59.540   -68.983
 129      59.628   -15.417   -44.211   -50.749   -41.411   -36.379
 130       8.135   -32.813    24.679   -22.325    42.524   -39.301
 131      64.900  -139.373    74.473    -0.452    -1.595    -3.593
 132     -40.968    77.309   -36.341    -0.000    -6.678     0.000
 133     -83.071    82.624     0.447    -0.000    -9.211    -0.000
 134      -4.404    20.850   -16.446    37.336    41.068    11.441
 135      64.900  -139.373    74.473     0.452     1.595    -3.593
 136      59.628   -15.417   -44.211    50.749   -41.411    36.379
 137     -77.532    72.533     4.999    -0.000     5.287     0.000
 138      21.023   -19.309    -1.714     0.244    51.704   -60.255
 139     -25.744    84.302   -58.558     0.000    37.417     0.000
 140     -61.520    82.032   -20.512    -0.000    20.976    -0.000
 141      54.257   -38.814   -15.443    55.199   -19.984    11.210
 142       8.135   -32.813    24.679    22.325   -42.524   -39.301
 143     -28.874    91.105   -62.231    -0.000     8.840     0.000
 144      -3.468   -14.708    18.175    18.869    56.588   -73.285
 145    -209.032    46.176   162.856     0.000   -10.351    -0.000
 146    -209.032    46.176   162.856    -0.000    10.351    -0.000
 147     -30.797  -100.618   131.415     0.000   -30.816    -0.000
 148     289.425  -138.500  -150.925    -0.000    83.903    -0.000
 149    -209.032    46.176   162.856     0.000   -10.351     0.000
 150    -209.032    46.176   162.856     0.000    10.351    -0.000
 151      33.014  -159.577   126.563     0.000   -35.238     0.000
 152     289.425  -138.500  -150.925     0.000    83.903    -0.000
 153      33.014  -159.577   126.563     0.000   -35.238    -0.000
 154     289.425  -138.500  -150.925    -0.000   -83.903     0.000
 155     -30.797  -100.618   131.415     0.000    30.816     0.000
 156      33.014  -159.577   126.563    -0.000    35.238    -0.000
 157     -30.797  -100.618   131.415    -0.000   -30.816    -0.000
 158      33.014  -159.577   126.563    -0.000    35.238    -0.000
 159     -30.797  -100.618   131.415     0.000    30.816     0.000
 160     289.425  -138.500  -150.925    -0.000   -83.903     0.000
```

At Lu3, atom 148 of the table, the tensor's principal values are -132.33, -154.73 and 287.06 V/Å². As 1 V/Å² is 10²⁰ V/m², Vzz = 28.706×10²¹ V/m², and η = |-13.233 − (-15.473)|/28.706 = 0.08. Its coupling is C_Q = eQVzz/h = 0.02418 × (3490) × (28.706) = 2422.429 MHz.

| Site | Atoms | Vzz (10²¹ V/m²) | η |
| --- | --- | --- | --- |
| B1 | 8 | +0.681 ± 0.005 | 0.46 ± 0.02 |
| B2 | 8 | +0.852 ± 0.010 | 0.43 ± <0.01 |
| B3 | 8 | +0.213 ± 0.005 | 0.32 ± 0.01 |
| B4 | 8 | +0.589 ± 0.005 | 0.54 ± <0.01 |
| B5 | 8 | -0.876 ± 0.009 | 0.67 ± 0.01 |
| B6 | 8 | +0.586 ± 0.001 | 0.46 ± 0.01 |
| O1 | 8 | +6.193 ± 0.108 | 0.81 ± 0.03 |
| O2 | 8 | -13.899 ± 0.045 | 0.07 ± <0.01 |
| O3 | 8 | +8.422 ± 0.105 | 0.72 ± 0.02 |
| O4 | 8 | +7.678 ± 0.098 | 0.34 ± 0.02 |
| O5 | 8 | -9.553 ± 0.054 | 0.85 ± 0.02 |
| O6 | 8 | -8.371 ± 0.006 | 0.89 ± 0.02 |
| O7 | 8 | +8.052 ± 0.129 | 0.74 ± 0.01 |
| O8 | 4 | -7.730 ± 0.057 | 0.85 ± 0.01 |
| O9 | 8 | -10.120 ± 0.038 | 0.77 ± 0.02 |
| O10 | 4 | +8.143 ± 0.060 | 0.69 ± 0.02 |
| O11 | 4 | -8.351 ± 0.057 | 0.95 ± 0.02 |
| O12 | 4 | +9.050 ± 0.060 | 0.43 ± 0.02 |
| O13 | 4 | +8.322 ± 0.109 | 0.97 ± <0.01 |
| O14 | 8 | -10.093 ± 0.030 | 0.74 ± 0.01 |
| O15 | 4 | +7.684 ± 0.047 | 0.16 ± 0.02 |
| Lu1 | 4 | -19.422 ± 1.510 | 0.59 ± 0.03 |
| Lu2 | 4 | +13.038 ± 0.669 | 0.53 ± 0.06 |
| Lu3 | 4 | +28.706 ± 1.781 | 0.08 ± 0.01 |
| Lu4 | 4 | -14.922 ± 1.035 | 0.73 ± <0.01 |

| Site | Nucleus | C_Q (MHz) | Lines with no applied or hyperfine field (MHz) |
| --- | --- | --- | --- |
| B1 | ¹¹B | +0.668 ± 0.004 | 0.346 |
| B2 | ¹¹B | +0.836 ± 0.010 | 0.431 |
| B3 | ¹¹B | +0.209 ± 0.005 | 0.106 |
| B4 | ¹¹B | +0.578 ± 0.005 | 0.303 |
| B5 | ¹¹B | -0.859 ± 0.009 | 0.461 |
| B6 | ¹¹B | +0.576 ± 0.001 | 0.298 |
| O1 | ¹⁷O | -3.83 ± 0.07 | 0.89, 1.05 |
| O2 | ¹⁷O | +8.60 ± 0.03 | 1.30, 2.58 |
| O3 | ¹⁷O | -5.21 ± 0.06 | 1.14, 1.44 |
| O4 | ¹⁷O | -4.75 ± 0.06 | 0.80, 1.39 |
| O5 | ¹⁷O | +5.91 ± 0.03 | 1.42, 1.60 |
| O6 | ¹⁷O | +5.18 ± <0.01 | 1.28, 1.39 |
| O7 | ¹⁷O | -4.98 ± 0.08 | 1.10, 1.38 |
| O8 | ¹⁷O | +4.79 ± 0.04 | 1.15, 1.30 |
| O9 | ¹⁷O | +6.26 ± 0.02 | 1.41, 1.72 |
| O10 | ¹⁷O | -5.04 ± 0.04 | 1.08, 1.40 |
| O11 | ¹⁷O | +5.17 ± 0.04 | 1.32, 1.38 |
| O12 | ¹⁷O | -5.60 ± 0.04 | 1.00, 1.62 |
| O13 | ¹⁷O | -5.15 ± 0.07 | 1.34, 1.37 |
| O14 | ¹⁷O | +6.25 ± 0.02 | 1.38, 1.73 |
| O15 | ¹⁷O | -4.76 ± 0.03 | 0.73, 1.42 |
| Lu1 | ¹⁷⁵Lu | -1639.0 ± 127.4 | 215.1, 213.9, 338.4 |
| Lu2 | ¹⁷⁵Lu | +1100.3 ± 56.4 | 134.6, 144.7, 228.9 |
| Lu3 | ¹⁷⁵Lu | +2422.4 ± 150.3 | 176.8, 344.9, 518.8 |
| Lu4 | ¹⁷⁵Lu | -1259.3 ± 87.4 | 191.6, 163.5, 254.5 |

### Sb2O3, a competing phase

Within 0.02 Å its space group is Fd-3m, and its cell of 20 atoms has these vectors in Å, which fix x, y and z: a₁ = (0.0000, 5.5518, 5.5518); a₂ = (5.5518, 0.0000, 5.5518); a₃ = (5.5518, 5.5518, 0.0000). Each atom's number in VASP's tables for this cell (a supercell has its own), its site and its fractional coordinates are:

```
  1 O1    0.68750 0.31250 0.31250
  2 O1    0.93750 0.56250 0.56250
  3 O1    0.68750 0.68750 0.31250
  4 O1    0.31249 0.68750 0.31250
  5 O1    0.68750 0.31249 0.68750
  6 O1    0.31249 0.31249 0.68751
  7 O1    0.56250 0.56250 0.93750
  8 O1    0.93751 0.93751 0.56250
  9 O1    0.31249 0.68750 0.68751
 10 O1    0.56250 0.93750 0.56250
 11 O1    0.93750 0.56250 0.93751
 12 O1    0.56250 0.93750 0.93751
 13 Sb1   0.86603 0.40192 0.86603
 14 Sb1   0.38397 0.38397 0.84808
 15 Sb1   0.84808 0.38397 0.38397
 16 Sb1   0.38397 0.38397 0.38397
 17 Sb1   0.40192 0.86603 0.86603
 18 Sb1   0.86603 0.86603 0.86603
 19 Sb1   0.86603 0.86603 0.40192
 20 Sb1   0.38397 0.84808 0.38397
```

| Site | Atoms in the cell | Neighbours (within 1.2 times either atom's nearest, as they are or scaled by covalent radii, with no atom but hydrogen between; a cation among anions lists only those) |
| --- | --- | --- |
| O1 | 12 | 2 Sb at 1.99 Å |
| Sb1 | 8 | 3 O at 1.99 Å |

The main run is in r²SCAN, on a 4×4×4 mesh of k-points. Its settings, its last cycles and its gradients are:

```
ENCUT = 600
LASPH = True
EDIFF = 4e-06
ISMEAR = 0
SIGMA = 0.03
METAGGA = R2SCAN
LEFG = True

       N       E                     dE             d eps       ncg     rms          rms(c)
DAV:   9    -0.306019779544E+03    0.28523E-04   -0.10112E-04  2040   0.145E-01    0.873E-03
DAV:  10    -0.306019778624E+03    0.91983E-06   -0.98031E-05  2728   0.728E-02    0.127E-02
DAV:  11    -0.306019775658E+03    0.29662E-05   -0.25276E-06  1344   0.558E-02
   1 F= -.30601978E+03 E0= -.30601978E+03  d E =-.396828E-20

Electric field gradients (V/A^2)
---------------------------------------------------------------------
 ion       V_xx      V_yy      V_zz      V_xy      V_xz      V_yz
---------------------------------------------------------------------
   1     -13.632     6.816     6.816     0.007     0.007    95.071
   2     -13.635     6.817     6.817     0.008     0.008   -95.058
   3       6.817     6.817   -13.635   -95.058     0.008     0.008
   4       6.816   -13.632     6.816     0.007    95.071     0.007
   5       6.817   -13.635     6.817     0.008   -95.058     0.008
   6       6.816     6.816   -13.632    95.071     0.007     0.007
   7       6.817     6.817   -13.635   -95.058     0.008     0.008
   8       6.816     6.816   -13.632    95.071     0.007     0.007
   9     -13.635     6.817     6.817     0.008     0.008   -95.058
  10       6.817   -13.635     6.817     0.008   -95.058     0.008
  11       6.816   -13.632     6.816     0.007    95.071     0.007
  12     -13.632     6.816     6.816     0.007     0.007    95.071
  13       0.000    -0.001     0.000   194.489  -194.495   194.489
  14       0.000     0.000    -0.001  -194.495   194.489   194.489
  15      -0.001     0.000     0.000   194.489   194.489  -194.495
  16       0.000     0.000    -0.000  -194.494  -194.494  -194.494
  17      -0.001     0.000     0.000   194.489   194.489  -194.495
  18       0.000     0.000    -0.000  -194.494  -194.494  -194.494
  19       0.000     0.000    -0.001  -194.495   194.489   194.489
  20       0.000    -0.001     0.000   194.489  -194.495   194.489
```

For an error bar it is repeated in LAK, on a 4×4×4 mesh of k-points. Its settings, its last cycles and its gradients are:

```
ENCUT = 600
LASPH = True
EDIFF = 4e-06
ISMEAR = 0
SIGMA = 0.03
METAGGA = LAK
LEFG = True

       N       E                     dE             d eps       ncg     rms          rms(c)
DAV:  10     0.143513086999E+03   -0.18385E-04   -0.24715E-05  1768   0.598E-02    0.704E-03
DAV:  11     0.143513099186E+03    0.12187E-04   -0.30900E-06  1344   0.482E-02    0.595E-03
DAV:  12     0.143513099628E+03    0.44178E-06   -0.25191E-06  1344   0.368E-02
   1 F= 0.14351310E+03 E0= 0.14351310E+03  d E =-.809991E-19

Electric field gradients (V/A^2)
---------------------------------------------------------------------
 ion       V_xx      V_yy      V_zz      V_xy      V_xz      V_yz
---------------------------------------------------------------------
   1     -13.709     6.855     6.855     0.006     0.006    92.497
   2     -13.711     6.856     6.856     0.006     0.006   -92.487
   3       6.856     6.856   -13.711   -92.487     0.006     0.006
   4       6.855   -13.709     6.855     0.006    92.497     0.006
   5       6.856   -13.711     6.856     0.006   -92.487     0.006
   6       6.855     6.855   -13.709    92.497     0.006     0.006
   7       6.856     6.856   -13.711   -92.487     0.006     0.006
   8       6.855     6.855   -13.709    92.497     0.006     0.006
   9     -13.711     6.856     6.856     0.006     0.006   -92.487
  10       6.856   -13.711     6.856     0.006   -92.487     0.006
  11       6.855   -13.709     6.855     0.006    92.497     0.006
  12     -13.709     6.855     6.855     0.006     0.006    92.497
  13       0.000    -0.001     0.000   201.329  -201.335   201.329
  14       0.000     0.000    -0.001  -201.335   201.329   201.329
  15      -0.001     0.000     0.000   201.329   201.329  -201.335
  16       0.000     0.000    -0.000  -201.334  -201.334  -201.334
  17      -0.001     0.000     0.000   201.329   201.329  -201.335
  18       0.000     0.000    -0.000  -201.334  -201.334  -201.334
  19       0.000     0.000    -0.001  -201.335   201.329   201.329
  20       0.000    -0.001     0.000   201.329  -201.335   201.329
```

At Sb1, atom 13 of the table, the tensor's principal values are 194.49, 194.49 and -388.98 V/Å². As 1 V/Å² is 10²⁰ V/m², Vzz = -38.898×10²¹ V/m², and η = |19.449 − (19.449)|/38.898 = 0.00. Its coupling is C_Q = eQVzz/h = 0.02418 × (-543) × (-38.898) = 510.723 MHz.

| Site | Atoms | Vzz (10²¹ V/m²) | η |
| --- | --- | --- | --- |
| O1 | 12 | +10.188 ± 0.253 | 0.73 ± 0.01 |
| Sb1 | 8 | -38.898 ± 1.368 | 0.00 ± <0.01 |

| Site | Nucleus | C_Q (MHz) | Lines with no applied or hyperfine field (MHz) |
| --- | --- | --- | --- |
| O1 | ¹⁷O | -6.31 ± 0.16 | 1.39, 1.74 |
| Sb1 | ¹²¹Sb | +510.7 ± 18.0 | 76.6, 153.2 |

### LuBO3, a competing phase

Within 0.02 Å its space group is C2/c, and its cell of 30 atoms has these vectors in Å, which fix x, y and z: a₁ = (5.5679, -3.2202, 0.0001); a₂ = (5.5679, 3.2202, 0.0001); a₃ = (-3.6452, 0.0000, 8.7260). Each atom's number in VASP's tables for this cell (a supercell has its own), its site and its fractional coordinates are:

```
  1 B1    0.84006 0.91783 0.25349
  2 B1    0.08217 0.15994 0.24651
  3 B1    0.15994 0.08217 0.74651
  4 B1    0.91783 0.84006 0.75349
  5 B2    0.32682 0.67318 0.25000
  6 B2    0.67318 0.32682 0.75000
  7 O1    0.78197 0.96684 0.39992
  8 O1    0.03316 0.21803 0.10008
  9 O1    0.21803 0.03316 0.60008
 10 O1    0.96684 0.78197 0.89992
 11 O2    0.68150 0.87020 0.11101
 12 O2    0.12980 0.31850 0.38899
 13 O2    0.31850 0.12980 0.88899
 14 O2    0.87020 0.68150 0.61101
 15 O3    0.38737 0.51503 0.10684
 16 O3    0.48497 0.61263 0.39316
 17 O3    0.61263 0.48497 0.89316
 18 O3    0.51503 0.38737 0.60684
 19 O4    0.30288 0.91693 0.24819
 20 O4    0.08307 0.69712 0.25181
 21 O4    0.69712 0.08307 0.75181
 22 O4    0.91693 0.30288 0.74819
 23 O5    0.86230 0.13771 0.25000
 24 O5    0.13771 0.86230 0.75000
 25 Lu1   0.50000 0.00000 0.50000
 26 Lu1   0.00000 0.50000 0.00000
 27 Lu2   0.65916 0.16998 0.00063
 28 Lu2   0.83002 0.34084 0.49937
 29 Lu2   0.34085 0.83002 0.99937
 30 Lu2   0.16998 0.65916 0.50063
```

(This table is printed above, under “NMR shieldings of Lu3B8Sb5O24, polymorph S11”.)

The main run is in r²SCAN, on a 4×4×3 mesh of k-points. Its settings, its last cycles and its gradients are:

```
ENCUT = 600
LASPH = True
EDIFF = 6e-06
ISMEAR = 0
SIGMA = 0.03
METAGGA = R2SCAN
LEFG = True

       N       E                     dE             d eps       ncg     rms          rms(c)
DAV:  11    -0.480687953062E+03   -0.10651E-04   -0.30648E-05  5152   0.283E-01    0.452E-02
DAV:  12    -0.480687975136E+03   -0.22075E-04   -0.32941E-05  5200   0.324E-01    0.254E-02
DAV:  13    -0.480687973852E+03    0.12840E-05   -0.23085E-05  4800   0.291E-01
   1 F= -.48068797E+03 E0= -.48068797E+03  d E =-.275125E-14

Electric field gradients (V/A^2)
---------------------------------------------------------------------
 ion       V_xx      V_yy      V_zz      V_xy      V_xz      V_yz
---------------------------------------------------------------------
   1       2.363     5.769    -8.132     3.267    -0.550     0.273
   2       2.363     5.769    -8.132    -3.267    -0.550    -0.273
   3       2.363     5.769    -8.132     3.267    -0.550     0.273
   4       2.363     5.769    -8.132    -3.267    -0.550    -0.273
   5       8.342     0.185    -8.527    -0.000    -0.336    -0.000
   6       8.342     0.185    -8.527    -0.000    -0.336     0.000
   7     -20.563   -24.812    45.375    -2.545   -24.869    14.197
   8     -20.563   -24.812    45.375     2.545   -24.869   -14.197
   9     -20.563   -24.812    45.375    -2.545   -24.869    14.197
  10     -20.563   -24.812    45.375     2.545   -24.869   -14.197
  11     -18.177   -20.074    38.251    -3.467    27.735   -15.776
  12     -18.177   -20.074    38.251     3.467    27.735    15.776
  13     -18.177   -20.074    38.251    -3.467    27.735   -15.776
  14     -18.177   -20.074    38.251     3.467    27.735    15.776
  15     -21.401   -14.223    35.624     0.912     1.836    31.826
  16     -21.401   -14.223    35.624    -0.912     1.836   -31.826
  17     -21.401   -14.223    35.624     0.912     1.836    31.826
  18     -21.401   -14.223    35.624    -0.912     1.836   -31.826
  19      -1.037    48.578   -47.541    42.962    -0.795    -1.756
  20      -1.037    48.578   -47.541   -42.962    -0.795     1.756
  21      -1.037    48.578   -47.541    42.962    -0.795    -1.756
  22      -1.037    48.578   -47.541   -42.962    -0.795     1.756
  23      73.499   -26.328   -47.171    -0.000    -4.985     0.000
  24      73.499   -26.328   -47.171     0.000    -4.985    -0.000
  25     -91.066    91.727    -0.661   129.404    57.373   -45.289
  26     -91.066    91.727    -0.661  -129.404    57.373    45.289
  27      60.711   -19.961   -40.750    61.270   -36.810   -20.403
  28      60.711   -19.961   -40.750   -61.270   -36.810    20.403
  29      60.711   -19.961   -40.750    61.270   -36.810   -20.403
  30      60.711   -19.961   -40.750   -61.270   -36.810    20.403
```

For an error bar it is repeated in LAK, on a 4×4×3 mesh of k-points. Its settings, its last cycles and its gradients are:

```
ENCUT = 600
LASPH = True
EDIFF = 6e-06
ISMEAR = 0
SIGMA = 0.03
METAGGA = LAK
LEFG = True

       N       E                     dE             d eps       ncg     rms          rms(c)
DAV:  28     0.977999774084E+02    0.63816E-05   -0.11407E-04  6736   0.187E-01    0.575E-02
DAV:  29     0.977999667083E+02   -0.10700E-04   -0.13819E-04  5088   0.446E-02    0.524E-02
DAV:  30     0.977999651360E+02   -0.15723E-05   -0.87779E-06  3560   0.153E-02
   1 F= 0.97799965E+02 E0= 0.97799965E+02  d E =-.296651E-33

Electric field gradients (V/A^2)
---------------------------------------------------------------------
 ion       V_xx      V_yy      V_zz      V_xy      V_xz      V_yz
---------------------------------------------------------------------
   1       2.283     5.828    -8.111     3.391    -0.561     0.280
   2       2.283     5.828    -8.111    -3.391    -0.561    -0.280
   3       2.283     5.828    -8.111     3.391    -0.561     0.280
   4       2.283     5.828    -8.111    -3.391    -0.561    -0.280
   5       8.484     0.037    -8.521    -0.000    -0.336     0.000
   6       8.484     0.037    -8.521    -0.000    -0.336     0.000
   7     -20.814   -24.742    45.555    -2.282   -25.292    14.431
   8     -20.814   -24.742    45.555     2.282   -25.292   -14.431
   9     -20.814   -24.742    45.555    -2.282   -25.292    14.431
  10     -20.814   -24.742    45.555     2.282   -25.292   -14.431
  11     -18.621   -20.133    38.755    -3.167    28.073   -15.962
  12     -18.621   -20.133    38.755     3.167    28.073    15.962
  13     -18.621   -20.133    38.755    -3.167    28.073   -15.962
  14     -18.621   -20.133    38.755     3.167    28.073    15.962
  15     -21.431   -14.805    36.236     0.916     1.818    32.192
  16     -21.431   -14.805    36.236    -0.916     1.818   -32.192
  17     -21.431   -14.805    36.236     0.916     1.818    32.192
  18     -21.431   -14.805    36.236    -0.916     1.818   -32.192
  19       0.156    49.956   -50.112    43.082    -0.699    -1.873
  20       0.156    49.956   -50.112   -43.082    -0.699     1.873
  21       0.156    49.956   -50.112    43.082    -0.699    -1.873
  22       0.156    49.956   -50.112   -43.082    -0.699     1.873
  23      74.985   -25.155   -49.829     0.000    -5.090    -0.000
  24      74.985   -25.155   -49.829    -0.000    -5.090    -0.000
  25     -94.239    98.925    -4.686   136.086    59.012   -47.284
  26     -94.239    98.925    -4.686  -136.086    59.012    47.284
  27      67.087   -19.662   -47.425    65.687   -38.919   -21.920
  28      67.087   -19.662   -47.425   -65.687   -38.919    21.920
  29      67.087   -19.662   -47.425    65.687   -38.919   -21.920
  30      67.087   -19.662   -47.425   -65.687   -38.919    21.920
```

At Lu1, atom 25 of the table, the tensor's principal values are 25.90, 160.08 and -185.98 V/Å². As 1 V/Å² is 10²⁰ V/m², Vzz = -18.598×10²¹ V/m², and η = |2.590 − (16.008)|/18.598 = 0.72. Its coupling is C_Q = eQVzz/h = 0.02418 × (3490) × (-18.598) = -1569.424 MHz.

| Site | Atoms | Vzz (10²¹ V/m²) | η |
| --- | --- | --- | --- |
| B1 | 4 | -0.818 ± 0.002 | 0.90 ± 0.04 |
| B2 | 2 | -0.853 ± 0.001 | 0.96 ± 0.03 |
| O1 | 4 | +5.622 ± 0.043 | 0.08 ± 0.01 |
| O2 | 4 | +5.307 ± 0.060 | 0.15 ± 0.01 |
| O3 | 4 | +5.118 ± 0.067 | 0.16 ± 0.01 |
| O4 | 4 | +7.341 ± 0.144 | 0.30 ± 0.04 |
| O5 | 2 | +7.370 ± 0.149 | 0.29 ± 0.05 |
| Lu1 | 2 | -18.598 ± 0.772 | 0.72 ± 0.04 |
| Lu2 | 4 | +10.581 ± 0.891 | 0.01 ± 0.03 |

| Site | Nucleus | C_Q (MHz) | Lines with no applied or hyperfine field (MHz) |
| --- | --- | --- | --- |
| B1 | ¹¹B | -0.802 ± 0.002 | 0.452 |
| B2 | ¹¹B | -0.838 ± 0.001 | 0.478 |
| O1 | ¹⁷O | -3.48 ± 0.03 | 0.53, 1.04 |
| O2 | ¹⁷O | -3.28 ± 0.04 | 0.51, 0.98 |
| O3 | ¹⁷O | -3.17 ± 0.04 | 0.49, 0.95 |
| O4 | ¹⁷O | -4.54 ± 0.09 | 0.74, 1.34 |
| O5 | ¹⁷O | -4.56 ± 0.09 | 0.74, 1.35 |
| Lu1 | ¹⁷⁵Lu | -1569.4 ± 65.2 | 236.6, 203.7, 317.7 |
| Lu2 | ¹⁷⁵Lu | +892.9 ± 75.2 | 63.8, 127.6, 191.3 |

### Mössbauer parameters from our DFT code

A Mössbauer spectrum senses three things at a nucleus. The electrons' density there moves the centre of the lines, which is the isomer shift. An electric field gradient splits them through the nucleus's quadrupole moment, and a magnetic field splits them through its magnetic moment.

The VASP runs don't give the electrons' total density at a nucleus, so a second plane-wave program, our DFT code, was given the same cell and atomic positions for S11 and Sb2O3. It was set to use r²SCAN and HSE06, a cutoff of 500 eV, Gaussian smearing and no spin–orbit coupling, with the atoms held still. Its PAW datasets are its own defaults, not VASP's. It was given no Hubbard U.

Our DFT code returns values at every nucleus. Those at Sb, which this study treats as a Mössbauer element, are listed below, rounded and with the atoms numbered as in VASP's tables. The column 'density' is the electrons' density at the nucleus in e/Å³. The last six columns are the Cartesian components of the electric field gradient in 10²¹ V/m².

```
S11, r²SCAN, 3×3×3 k-points, smearing of 0.03 eV
warnings on these values: gradients_without_spin_orbit
atom site       density       xx       yy       zz       xy       xz       yz
  33 Sb1    1349340.691   18.857  -13.339   -5.519    4.274    1.090   24.438
  34 Sb2    1349349.655  -15.154   15.494   -0.340   -8.385   21.312    5.783
  35 Sb3    1349364.274    5.625  -20.977   15.351   15.751    0.605   -8.219
  36 Sb4    1349348.909    0.757   14.379  -15.135   -7.664   23.269    4.388
  37 Sb5    1349342.102  -14.582    4.277   10.304   18.503  -17.379   10.907

S11, HSE06, 3×3×3 k-points, smearing of 0.03 eV
warnings on these values: gradients_without_spin_orbit
atom site       density       xx       yy       zz       xy       xz       yz
  33 Sb1    1348088.281   20.071  -14.078   -5.992    4.305    1.338   26.545
  34 Sb2    1348097.384  -16.080   16.417   -0.337   -8.990   23.123    6.499
  35 Sb3    1348111.579    6.166  -22.393   16.227   17.162    0.864   -8.845
  36 Sb4    1348096.747    1.020   15.373  -16.393   -8.266   25.161    5.118
  37 Sb5    1348089.447  -15.574    4.832   10.742   19.951  -18.645   11.879
```

```
Sb2O3, r²SCAN, 3×3×3 k-points, smearing of 0.03 eV
warnings on these values: gradients_without_spin_orbit
atom site       density       xx       yy       zz       xy       xz       yz
  13 Sb1    1349286.589    0.000    0.000    0.000   19.441  -19.441   19.441
  14 Sb1    1349286.589    0.000    0.000    0.000  -19.441   19.441   19.441
  15 Sb1    1349286.589    0.000    0.000    0.000   19.441   19.441  -19.441
  16 Sb1    1349286.589    0.000    0.000    0.000  -19.441  -19.441  -19.441
  17 Sb1    1349286.589    0.000    0.000    0.000   19.441   19.441  -19.441
  18 Sb1    1349286.589    0.000    0.000    0.000  -19.441  -19.441  -19.441
  19 Sb1    1349286.589    0.000    0.000    0.000  -19.441   19.441   19.441
  20 Sb1    1349286.589    0.000    0.000    0.000   19.441  -19.441   19.441

Sb2O3, HSE06, 3×3×3 k-points, smearing of 0.03 eV
warnings on these values: gradients_without_spin_orbit
atom site       density       xx       yy       zz       xy       xz       yz
  13 Sb1    1348032.237    0.000    0.000    0.000   20.633  -20.633   20.633
  14 Sb1    1348032.237    0.000    0.000    0.000  -20.633   20.633   20.633
  15 Sb1    1348032.237    0.000    0.000    0.000   20.633   20.633  -20.633
  16 Sb1    1348032.237    0.000    0.000    0.000  -20.633  -20.633  -20.633
  17 Sb1    1348032.237    0.000    0.000    0.000   20.633   20.633  -20.633
  18 Sb1    1348032.237    0.000    0.000    0.000  -20.633  -20.633  -20.633
  19 Sb1    1348032.237    0.000    0.000    0.000  -20.633   20.633   20.633
  20 Sb1    1348032.237    0.000    0.000    0.000   20.633  -20.633   20.633
```

The warning gradients_without_spin_orbit means that spin–orbit coupling, which was left out, can change the field gradients at and near heavy atoms.

Where a site has several atoms, its value is their mean. Where r²SCAN gives a and HSE06 gives b, the result is (a + b)/2 ± |a − b|/2. That ± shows how much the choice of functional matters. It leaves out any error that both runs share, such as from the structure or from the atoms' vibrations.

The isomer shift between two sites of one isotope is δ = α Δρ, where Δρ is the difference between the electrons' densities at their nuclei. The factor α depends on how the nucleus's size changes when it is excited, and can have either sign. These runs don't give α, so no shift is stated in mm/s, and whether a spectrometer would resolve two sites is left open. The ratios between one element's differences in density are still those between its differences in isomer shift. A measured line also moves with the atoms' vibrations (the second-order Doppler shift), which isn't included.

Nearly all of the density at a nucleus comes from the innermost shells, which bonding hardly changes, and its total depends on the functional. So a difference is only taken within one functional, from a calculated site that serves as the element's zero. The zero for Sb is Sb1 of Sb2O3. There r²SCAN's total minus HSE06's is 1349286.589 − 1348032.237 = +1254.352 e/Å³.

| Phase | Site | Atoms | r²SCAN | HSE06 | Density difference Δρ (e/Å³) |
| --- | --- | --- | --- | --- | --- |
| S11 | Sb1 | 1 | 1349340.691 − 1349286.589 = +54.102 | 1348088.281 − 1348032.237 = +56.044 | +55.07 ± 0.97 |
| S11 | Sb2 | 1 | 1349349.655 − 1349286.589 = +63.066 | 1348097.384 − 1348032.237 = +65.147 | +64.11 ± 1.04 |
| S11 | Sb3 | 1 | 1349364.274 − 1349286.589 = +77.685 | 1348111.579 − 1348032.237 = +79.342 | +78.51 ± 0.83 |
| S11 | Sb4 | 1 | 1349348.909 − 1349286.589 = +62.320 | 1348096.747 − 1348032.237 = +64.510 | +63.42 ± 1.10 |
| S11 | Sb5 | 1 | 1349342.102 − 1349286.589 = +55.513 | 1348089.447 − 1348032.237 = +57.210 | +56.36 ± 0.85 |
| Sb2O3 | Sb1 | 8 | 1349286.589 − 1349286.589 = +0.000 | 1348032.237 − 1348032.237 = +0.000 | 0 (by definition) |

Among the sites of Sb in S11, Sb1 and Sb3 lie farthest apart in density, and so in isomer shift. Their difference is 1349340.691 − 1349364.274 = -23.583 e/Å³ in r²SCAN and 1348088.281 − 1348111.579 = -23.298 e/Å³ in HSE06, or -23.44 ± 0.14 e/Å³. Between S11 and a competing phase, the two sites of Sb in the table that an isomer shift would separate least are Sb1 of S11 and Sb1 of Sb2O3. Their difference is 1349340.691 − 1349286.589 = +54.102 e/Å³ in r²SCAN and 1348088.281 − 1348032.237 = +56.044 e/Å³ in HSE06, or +55.07 ± 0.97 e/Å³.

The field gradient sets the quadrupole splitting, and our DFT code's is a second program's value to set beside VASP's. Each atom's tensor above is diagonalised by itself, and the site's eigenvalues are named so that |Vzz| ≥ |Vyy| ≥ |Vxx|. The asymmetry is η = (Vxx − Vyy)/Vzz. The eigenvalues are in 10²¹ V/m².

| Phase | Site | Functional | Vxx | Vyy | Vzz | η |
| --- | --- | --- | --- | --- | --- | --- |
| S11 | Sb1 | r²SCAN | +13.113 | +21.186 | -34.300 | (13.113 − 21.186)/(-34.300) = 0.235 |
| S11 | Sb1 | HSE06 | +14.325 | +22.663 | -36.987 | (14.325 − 22.663)/(-36.987) = 0.225 |
| S11 | Sb2 | r²SCAN | +14.808 | +17.664 | -32.472 | (14.808 − 17.664)/(-32.472) = 0.088 |
| S11 | Sb2 | HSE06 | +16.217 | +18.810 | -35.027 | (16.217 − 18.810)/(-35.027) = 0.074 |
| S11 | Sb3 | r²SCAN | +11.386 | +18.232 | -29.619 | (11.386 − 18.232)/(-29.619) = 0.231 |
| S11 | Sb3 | HSE06 | +12.548 | +19.354 | -31.902 | (12.548 − 19.354)/(-31.902) = 0.213 |
| S11 | Sb4 | r²SCAN | +12.847 | +20.295 | -33.141 | (12.847 − 20.295)/(-33.141) = 0.225 |
| S11 | Sb4 | HSE06 | +14.102 | +21.784 | -35.887 | (14.102 − 21.784)/(-35.887) = 0.214 |
| S11 | Sb5 | r²SCAN | +15.605 | +19.570 | -35.176 | (15.605 − 19.570)/(-35.176) = 0.113 |
| S11 | Sb5 | HSE06 | +17.003 | +20.835 | -37.838 | (17.003 − 20.835)/(-37.838) = 0.101 |
| Sb2O3 | Sb1 | r²SCAN | +19.441 | +19.441 | -38.882 | (19.441 − 19.441)/(-38.882) = 0.000 |
| Sb2O3 | Sb1 | HSE06 | +20.633 | +20.633 | -41.266 | (20.633 − 20.633)/(-41.266) = 0.000 |

Taken together, the runs give these gradients.

| Phase | Site | Atoms | Vzz (10²¹ V/m²) | η |
| --- | --- | --- | --- | --- |
| S11 | Sb1 | 1 | -35.64 ± 1.34 | 0.23 ± <0.01 |
| S11 | Sb2 | 1 | -33.75 ± 1.28 | 0.08 ± 0.01 |
| S11 | Sb3 | 1 | -30.76 ± 1.14 | 0.22 ± 0.01 |
| S11 | Sb4 | 1 | -34.51 ± 1.37 | 0.22 ± 0.01 |
| S11 | Sb5 | 1 | -36.51 ± 1.33 | 0.11 ± 0.01 |
| Sb2O3 | Sb1 | 8 | -40.07 ± 1.19 | 0.00 ± <0.01 |

The DFT code runs printed above had no spin, so they give no magnetic field at a nucleus.

### Pictures

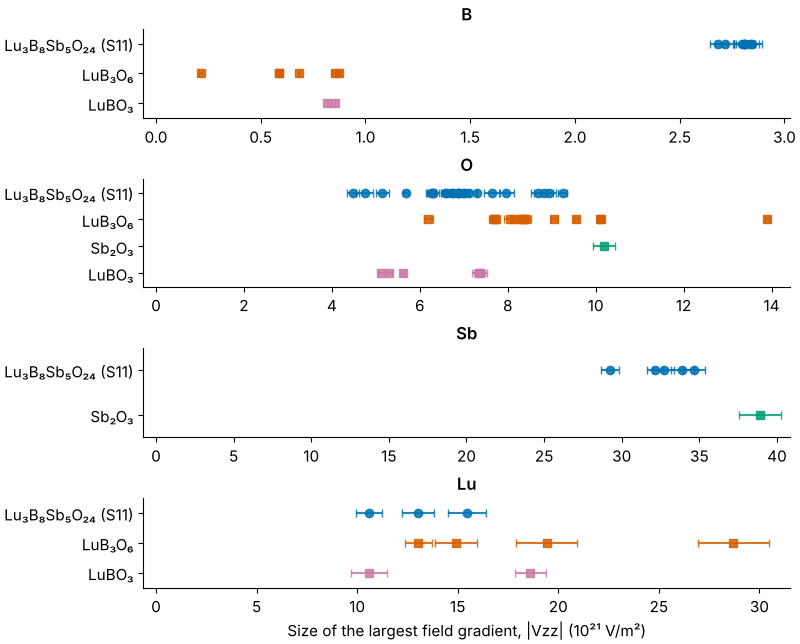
The size of the largest principal field gradient, |Vzz|, at each site of Lu3B8Sb5O24 (S11), as circles, and of its competing phases, as squares, in VASP's r²SCAN. A bar is the change to LAK. Each element has its own scale.

Each is the whole time from the start to the converged result. Like runs can differ several times over from one machine to another.

```
Our DFT code, r²SCAN, densities at the nuclei, Lu3B8Sb5O24 (S11), 40 atoms, 500 eV, 3×3×3 k-points: 0.83 min on 16 virtual CPU cores (Intel(R) Xeon(R) Processor @ 2.50GHz)
Our DFT code, HSE06, densities at the nuclei, Lu3B8Sb5O24 (S11), 40 atoms, 500 eV, 3×3×3 k-points: 5.4 min on 16 virtual CPU cores (Intel(R) Xeon(R) Processor)
Our DFT code, r²SCAN, densities at the nuclei, Sb2O3, 20 atoms, 500 eV, 3×3×3 k-points: 0.18 min on 16 virtual CPU cores (Intel(R) Xeon(R) Processor @ 2.50GHz)
Our DFT code, HSE06, densities at the nuclei, Sb2O3, 20 atoms, 500 eV, 3×3×3 k-points: 0.80 min on 16 virtual CPU cores (Intel(R) Xeon(R) Processor @ 2.50GHz)
```

Further known sources of error: the PAW files or their frozen cores.

## Core-level photoemission of Lu3B8Sb5O24, polymorph S11

A core electron's binding energy is the cost of taking it out, and has two parts. The first is the depth of its level in the ground state, which follows the electrostatic potential at the atom. The second is the energy that the other electrons gain as they screen the hole. The second's change between crystals can outweigh the first's, so both are calculated. What the hole adds to the depth is E(hole) − E(ground) + the level in that supercell + the images' correction, or in a metal less the Fermi level in place of that correction. Softer PAW files move the zero of all levels, so a supercell's level differs from that in the crystal's own cell.

The depths come from the crystal's own cell, in r²SCAN at a cutoff of 500 eV, on the structure that r²SCAN+rVV10 relaxed. They are repeated in LAK, a meta-GGA of another design, for an error bar. A level includes exchange and correlation, and feels the potential over its own shell, so its shifts differ from shell to shell, and from those of the electrostatic potential at the core. The holes are made one at a time in supercells, in the same functional at 450 eV with the atoms held, and with softer PAW files for the atoms that only screen. They are made on sites that are picked to differ in depth and in neighbours, and each other site takes the screening of the one that is most like it in both.

Every energy with a hole holds a constant of that atom's PAW file, so the sums below aren't binding energies, and only their differences between crystals or sites have meaning. Each crystal's energies are counted from its own valence top, or from its Fermi level if it has no gap. A spectrometer counts from the Fermi level, whose place in a gap depends on the sample, so a measurement would shift all of one insulator's lines together, and their spacings are the safer test. Spin–orbit partners, multiplets and satellites aren't calculated.

Polymorph S11 has the space group P1 and 40 atoms in its cell.

For reference, LuB3O6, Sb2O3 and LuBO3 are relaxed in the same way and put through the same calculation. They made up the lowest mixture of competing phases at 0 K in the learned potential of the structure search. DFT may favour another mixture, so a sample that split could hold other phases, with other spectra.

### Lu3B8Sb5O24, polymorph S11

Within 0.02 Å its space group is P1, and its cell of 40 atoms has these vectors in Å, which fix x, y and z: a₁ = (8.0787, -0.0038, 0.0060); a₂ = (2.4894, 7.6974, 0.0039); a₃ = (2.4699, 1.8478, 7.6723). Each atom's number in VASP's tables for this cell (a supercell has its own), its site and its fractional coordinates are:

(This output is printed above, under “Field gradients at the nuclei of Lu3B8Sb5O24, polymorph S11”.)

(This table is printed above, under “NMR shieldings of Lu3B8Sb5O24, polymorph S11”.)

The ground state in r²SCAN, on a 3×3×3 mesh, where the highest filled level is at 3.0115 and the lowest empty one at 7.1655 eV. Its core levels, by atom, are:

```
       N       E                     dE             d eps       ncg     rms          rms(c)
DAV:  17    -0.543251079917E+03    0.81782E-06   -0.53887E-05  5232   0.184E-01
   1 F= -.54325108E+03 E0= -.54325108E+03  d E =-.556021E-21

the core state eigenenergies are
   1-  1s   -177.3717
   2-  1s   -176.9230
   3-  1s   -177.1431
   4-  1s   -177.3784
   5-  1s   -177.2493
   6-  1s   -177.2103
   7-  1s   -177.2481
   8-  1s   -177.2665
   9-  1s   -514.1510
  10-  1s   -514.8988
  11-  1s   -515.1620
  12-  1s   -514.1966
  13-  1s   -515.0052
  14-  1s   -514.9278
  15-  1s   -514.0788
  16-  1s   -514.8867
  17-  1s   -514.0393
  18-  1s   -514.9397
  19-  1s   -515.2197
  20-  1s   -515.1234
  21-  1s   -514.2814
  22-  1s   -514.1777
  23-  1s   -514.1959
  24-  1s   -515.1661
  25-  1s   -515.0942
  26-  1s   -514.9936
  27-  1s   -515.0771
  28-  1s   -515.0419
  29-  1s   -514.1498
  30-  1s   -514.2481
  31-  1s   -515.2147
  32-  1s   -514.8141
  33-  1s -30411.6205  2s  -4647.0127  2p  -4177.3361  3s   -915.9281  3p   -761.6173
       3d   -526.2649  4s   -148.9900  4p   -101.2418
  34-  1s -30411.6800  2s  -4647.0728  2p  -4177.3965  3s   -915.9837  3p   -761.6730
       3d   -526.3210  4s   -149.0383  4p   -101.2897
  35-  1s -30411.5228  2s  -4646.9207  2p  -4177.2442  3s   -915.8337  3p   -761.5230
       3d   -526.1708  4s   -148.8943  4p   -101.1472
  36-  1s -30411.6063  2s  -4646.9957  2p  -4177.3196  3s   -915.9053  3p   -761.5945
       3d   -526.2425  4s   -148.9577  4p   -101.2086
  37-  1s -30411.6855  2s  -4647.0787  2p  -4177.4021  3s   -915.9931  3p   -761.6824
       3d   -526.3300  4s   -149.0529  4p   -101.3044
  38-  1s -63394.1854  2s -10820.8232  2p  -9526.3214  3s  -2461.4930  3p  -2071.6901
       3d  -1604.9200  4s   -492.1384  4p   -363.4048  4d   -194.9815
  39-  1s -63394.1897  2s -10820.8306  2p  -9526.3285  3s  -2461.5033  3p  -2071.7004
       3d  -1604.9301  4s   -492.1501  4p   -363.4165  4d   -194.9934
  40-  1s -63394.2524  2s -10820.8892  2p  -9526.3876  3s  -2461.5561  3p  -2071.7531
       3d  -1604.9835  4s   -492.1956  4p   -363.4613  4d   -195.0373
```

The ground state in LAK, on a 3×3×3 mesh, where the highest filled level is at 3.2137 and the lowest empty one at 7.5088 eV. Its core levels, by atom, are:

```
       N       E                     dE             d eps       ncg     rms          rms(c)
DAV:  16     0.372840503189E+02   -0.26559E-05   -0.79808E-05  5912   0.569E-02
   1 F= 0.37284050E+02 E0= 0.37284050E+02  d E =-.894858E-11

the core state eigenenergies are
   1-  1s   -177.0631
   2-  1s   -176.6159
   3-  1s   -176.8366
   4-  1s   -177.0748
   5-  1s   -176.9437
   6-  1s   -176.9019
   7-  1s   -176.9386
   8-  1s   -176.9610
   9-  1s   -514.6768
  10-  1s   -515.4327
  11-  1s   -515.6855
  12-  1s   -514.7115
  13-  1s   -515.5205
  14-  1s   -515.4767
  15-  1s   -514.6158
  16-  1s   -515.4133
  17-  1s   -514.5849
  18-  1s   -515.4695
  19-  1s   -515.7394
  20-  1s   -515.6718
  21-  1s   -514.8155
  22-  1s   -514.7030
  23-  1s   -514.7455
  24-  1s   -515.6960
  25-  1s   -515.6212
  26-  1s   -515.5257
  27-  1s   -515.6177
  28-  1s   -515.5671
  29-  1s   -514.6945
  30-  1s   -514.8045
  31-  1s   -515.7596
  32-  1s   -515.3551
  33-  1s -30434.2518  2s  -4659.4439  2p  -4190.8955  3s   -920.6673  3p   -766.4783
       3d   -531.6652  4s   -151.1004  4p   -103.2530
  34-  1s -30434.3098  2s  -4659.5029  2p  -4190.9549  3s   -920.7215  3p   -766.5325
       3d   -531.7198  4s   -151.1454  4p   -103.2980
  35-  1s -30434.1547  2s  -4659.3546  2p  -4190.8063  3s   -920.5760  3p   -766.3870
       3d   -531.5740  4s   -151.0056  4p   -103.1604
  36-  1s -30434.2431  2s  -4659.4325  2p  -4190.8846  3s   -920.6495  3p   -766.4605
       3d   -531.6478  4s   -151.0712  4p   -103.2228
  37-  1s -30434.3143  2s  -4659.5080  2p  -4190.9596  3s   -920.7307  3p   -766.5417
       3d   -531.7287  4s   -151.1622  4p   -103.3147
  38-  1s -63426.1822  2s -10839.9317  2p  -9547.1675  3s  -2469.5615  3p  -2080.2068
       3d  -1614.7240  4s   -495.9456  4p   -367.1859  4d   -198.6743
  39-  1s -63426.1757  2s -10839.9291  2p  -9547.1645  3s  -2469.5628  3p  -2080.2081
       3d  -1614.7250  4s   -495.9486  4p   -367.1890  4d   -198.6776
  40-  1s -63426.2316  2s -10839.9796  2p  -9547.2156  3s  -2469.6068  3p  -2080.2521
       3d  -1614.7696  4s   -495.9890  4p   -367.2293  4d   -198.7176
```

A level's depth is the highest filled level less its own energy:

| Site | Shell | Depth in r²SCAN (eV) | Depth in LAK (eV) |
| --- | --- | --- | --- |
| B1 | 1s | 180.383 | 180.277 |
| B2 | 1s | 179.935 | 179.830 |
| B3 | 1s | 180.155 | 180.050 |
| B4 | 1s | 180.390 | 180.288 |
| B5 | 1s | 180.261 | 180.157 |
| B6 | 1s | 180.222 | 180.116 |
| B7 | 1s | 180.260 | 180.152 |
| B8 | 1s | 180.278 | 180.175 |
| O1 | 1s | 517.162 | 517.890 |
| O2 | 1s | 517.910 | 518.646 |
| O3 | 1s | 518.173 | 518.899 |
| O4 | 1s | 517.208 | 517.925 |
| O5 | 1s | 518.017 | 518.734 |
| O6 | 1s | 517.939 | 518.690 |
| O7 | 1s | 517.090 | 517.830 |
| O8 | 1s | 517.898 | 518.627 |
| O9 | 1s | 517.051 | 517.799 |
| O10 | 1s | 517.951 | 518.683 |
| O11 | 1s | 518.231 | 518.953 |
| O12 | 1s | 518.135 | 518.885 |
| O13 | 1s | 517.293 | 518.029 |
| O14 | 1s | 517.189 | 517.917 |
| O15 | 1s | 517.207 | 517.959 |
| O16 | 1s | 518.178 | 518.910 |
| O17 | 1s | 518.106 | 518.835 |
| O18 | 1s | 518.005 | 518.739 |
| O19 | 1s | 518.089 | 518.831 |
| O20 | 1s | 518.053 | 518.781 |
| O21 | 1s | 517.161 | 517.908 |
| O22 | 1s | 517.260 | 518.018 |
| O23 | 1s | 518.226 | 518.973 |
| O24 | 1s | 517.826 | 518.569 |
| Sb1 | 3d | 529.276 | 534.879 |
| Sb2 | 3d | 529.332 | 534.933 |
| Sb3 | 3d | 529.182 | 534.788 |
| Sb4 | 3d | 529.254 | 534.861 |
| Sb5 | 3d | 529.341 | 534.942 |
| Lu1 | 3d | 1607.932 | 1617.938 |
| Lu2 | 3d | 1607.942 | 1617.939 |
| Lu3 | 3d | 1607.995 | 1617.983 |

Its holes are made in a supercell of 80 atoms, in which a hole's images lie at least 9.5 Å away. The electron leaves the cell, whose charge a uniform background cancels.

The charge's images are screened by the electrons' permittivity, which r²SCAN gives, for independent particles and at zero frequency, as:

```
  frequency dependent      REAL DIELECTRIC FUNCTION (independent particle, no local field effects) density-density
     E(ev)        X           Y           Z
  ------------------------------------------------
    0.000000    3.892945    3.906611    3.960769
```

Only the diagonal is shown and used.

With it, Ewald's sum for a point charge in this supercell gives 0.518 eV, which the images have taken off the hole's energy and is added back.

A hole in B2's 1s shell, on a 2×2×2 mesh. The settings with the hole are below, and then the last cycles without it and with it.

```
ENCUT = 450
LREAL = Auto
NBANDS = 280
ISMEAR = 0
SIGMA = 0.03
METAGGA = R2SCAN
ICORELEVEL = 2
CLNT = 1
CLN = 1
CLL = 0
CLZ = 1
NELECT = 536.0

       N       E                     dE             d eps       ncg     rms          rms(c)
DAV:  10    -0.108592969266E+04   -0.11517E-03   -0.15412E-03  3568   0.161E-01    0.467E-02
DAV:  11    -0.108592972629E+04   -0.33632E-04   -0.38922E-04  3304   0.921E-02
   1 F= -.10859297E+04 E0= -.10859297E+04  d E =-.214992E-52
the core state eigenenergies are
   1-  1s   -176.9490

       N       E                     dE             d eps       ncg     rms          rms(c)
DAV:  16    -0.110862132507E+04    0.46055E-04   -0.14966E-03  5512   0.119E-01    0.340E-02
DAV:  17    -0.110862134986E+04   -0.24783E-04   -0.24059E-04  3248   0.980E-02
   1 F= -.11086213E+04 E0= -.11086213E+04  d E =-.504522E-12
```

VASP's list of core levels for the supercell without the hole has it at -176.9490 eV. So the hole adds (-1108.621) − (-1085.930) + (-176.949) + 0.518 = -199.122 eV to the level's depth.

A hole in B3's 1s shell, on a 2×2×2 mesh. The settings with the hole are below, and then the last cycles without it and with it.

```
ENCUT = 450
LREAL = Auto
NBANDS = 280
ISMEAR = 0
SIGMA = 0.03
METAGGA = R2SCAN
ICORELEVEL = 2
CLNT = 1
CLN = 1
CLL = 0
CLZ = 1
NELECT = 536.0

       N       E                     dE             d eps       ncg     rms          rms(c)
DAV:   9    -0.108592961352E+04   -0.84432E-04   -0.37080E-04  3496   0.121E-01    0.257E-02
DAV:  10    -0.108592961971E+04   -0.61939E-05   -0.14201E-04  3056   0.131E-01
   1 F= -.10859296E+04 E0= -.10859296E+04  d E =-.242632E-51
the core state eigenenergies are
   1-  1s   -177.1721

       N       E                     dE             d eps       ncg     rms          rms(c)
DAV:  20    -0.110844901033E+04   -0.18038E-03   -0.18120E-03  5064   0.157E-01    0.132E-01
DAV:  21    -0.110844902126E+04   -0.10923E-04   -0.23351E-04  2920   0.114E-01
   1 F= -.11084490E+04 E0= -.11084490E+04  d E =-.619062E-12
```

VASP's list of core levels for the supercell without the hole has it at -177.1721 eV. So the hole adds (-1108.449) − (-1085.930) + (-177.172) + 0.518 = -199.173 eV to the level's depth.

A hole in B4's 1s shell, on a 2×2×2 mesh. The settings with the hole are below, and then the last cycles without it and with it.

```
ENCUT = 450
LREAL = Auto
NBANDS = 280
ISMEAR = 0
SIGMA = 0.03
METAGGA = R2SCAN
ICORELEVEL = 2
CLNT = 1
CLN = 1
CLL = 0
CLZ = 1
NELECT = 536.0

       N       E                     dE             d eps       ncg     rms          rms(c)
DAV:   8    -0.108592797926E+04   -0.20823E-03   -0.51869E-04  4104   0.171E-01    0.294E-02
DAV:   9    -0.108592802673E+04   -0.47474E-04   -0.91025E-05  2648   0.193E-01
   1 F= -.10859280E+04 E0= -.10859280E+04  d E =-.203721E-11
the core state eigenenergies are
   1-  1s   -177.4062

       N       E                     dE             d eps       ncg     rms          rms(c)
DAV:  16    -0.110818968765E+04    0.73099E-04   -0.10805E-03  5224   0.181E-01    0.801E-02
DAV:  17    -0.110818968414E+04    0.35175E-05   -0.17299E-04  2888   0.108E-01
   1 F= -.11081897E+04 E0= -.11081897E+04  d E =-.338821E-53
```

VASP's list of core levels for the supercell without the hole has it at -177.4062 eV. So the hole adds (-1108.190) − (-1085.928) + (-177.406) + 0.518 = -199.150 eV to the level's depth.

A hole in B5's 1s shell, on a 2×2×2 mesh. The settings with the hole are below, and then the last cycles without it and with it.

```
ENCUT = 450
LREAL = Auto
NBANDS = 280
ISMEAR = 0
SIGMA = 0.03
METAGGA = R2SCAN
ICORELEVEL = 2
CLNT = 1
CLN = 1
CLL = 0
CLZ = 1
NELECT = 536.0

       N       E                     dE             d eps       ncg     rms          rms(c)
DAV:   8    -0.108592896685E+04   -0.14538E-03   -0.35897E-04  3912   0.342E-01    0.347E-02
DAV:   9    -0.108592899940E+04   -0.32544E-04   -0.11565E-04  2824   0.143E-01
   1 F= -.10859290E+04 E0= -.10859290E+04  d E =-.252277E-12
the core state eigenenergies are
   1-  1s   -177.2778

       N       E                     dE             d eps       ncg     rms          rms(c)
DAV:  17    -0.110831282432E+04   -0.88860E-04   -0.12033E-03  5456   0.324E-01    0.540E-02
DAV:  18    -0.110831288926E+04   -0.64940E-04   -0.62533E-04  4088   0.762E-02
   1 F= -.11083129E+04 E0= -.11083129E+04  d E =-.507612E-52
```

VASP's list of core levels for the supercell without the hole has it at -177.2778 eV. So the hole adds (-1108.313) − (-1085.929) + (-177.278) + 0.518 = -199.143 eV to the level's depth.

A hole in O1's 1s shell, on a 2×2×2 mesh. The settings with the hole are below, and then the last cycles without it and with it.

```
ENCUT = 450
LREAL = Auto
NBANDS = 280
ISMEAR = 0
SIGMA = 0.03
METAGGA = R2SCAN
ICORELEVEL = 2
CLNT = 2
CLN = 1
CLL = 0
CLZ = 1
NELECT = 536.0

       N       E                     dE             d eps       ncg     rms          rms(c)
DAV:  10    -0.108595426280E+04   -0.10784E-03   -0.13290E-03  3688   0.138E-01    0.705E-02
DAV:  11    -0.108595431386E+04   -0.51060E-04   -0.27937E-04  3336   0.321E-01
   1 F= -.10859543E+04 E0= -.10859543E+04  d E =-.427634E-53
the core state eigenenergies are
  17-  1s   -514.2619

       N       E                     dE             d eps       ncg     rms          rms(c)
DAV:  16    -0.121658563808E+04   -0.10544E-03   -0.24030E-03  5440   0.176E-01    0.868E-02
DAV:  17    -0.121658558439E+04    0.53687E-04   -0.18618E-04  3232   0.125E-01
   1 F= -.12165856E+04 E0= -.12165856E+04  d E =-.455160E-53
```

VASP's list of core levels for the supercell without the hole has it at -514.2619 eV. So the hole adds (-1216.586) − (-1085.954) + (-514.262) + 0.518 = -644.375 eV to the level's depth.

A hole in O6's 1s shell, on a 2×2×2 mesh. The settings with the hole are below, and then the last cycles without it and with it.

```
ENCUT = 450
LREAL = Auto
NBANDS = 280
ISMEAR = 0
SIGMA = 0.03
METAGGA = R2SCAN
ICORELEVEL = 2
CLNT = 2
CLN = 1
CLL = 0
CLZ = 1
NELECT = 536.0

       N       E                     dE             d eps       ncg     rms          rms(c)
DAV:   9    -0.108594481765E+04   -0.37547E-03   -0.37035E-03  4608   0.206E-01    0.808E-02
DAV:  10    -0.108594485821E+04   -0.40556E-04   -0.63029E-04  3608   0.196E-01
   1 F= -.10859449E+04 E0= -.10859449E+04  d E =-.905441E-12
the core state eigenenergies are
  17-  1s   -515.0272

       N       E                     dE             d eps       ncg     rms          rms(c)
DAV:  15    -0.121602872542E+04   -0.20052E-03   -0.31307E-03  4728   0.203E-01    0.856E-02
DAV:  16    -0.121602868839E+04    0.37021E-04   -0.17124E-04  3016   0.115E-01
   1 F= -.12160287E+04 E0= -.12160287E+04  d E =-.188284E-12
```

VASP's list of core levels for the supercell without the hole has it at -515.0272 eV. So the hole adds (-1216.029) − (-1085.945) + (-515.027) + 0.518 = -644.593 eV to the level's depth.

A hole in O8's 1s shell, on a 2×2×2 mesh. The settings with the hole are below, and then the last cycles without it and with it.

```
ENCUT = 450
LREAL = Auto
NBANDS = 280
ISMEAR = 0
SIGMA = 0.03
METAGGA = R2SCAN
ICORELEVEL = 2
CLNT = 2
CLN = 1
CLL = 0
CLZ = 1
NELECT = 536.0

       N       E                     dE             d eps       ncg     rms          rms(c)
DAV:  10    -0.108595014407E+04   -0.12113E-03   -0.66888E-04  3568   0.149E-01    0.131E-01
DAV:  11    -0.108595010338E+04    0.40692E-04   -0.30373E-04  3264   0.266E-01
   1 F= -.10859501E+04 E0= -.10859501E+04  d E =-.111080E-11
the core state eigenenergies are
  17-  1s   -514.9834

       N       E                     dE             d eps       ncg     rms          rms(c)
DAV:  15    -0.121617364810E+04    0.32219E-04   -0.13549E-03  6088   0.422E-01    0.540E-02
DAV:  16    -0.121617365348E+04   -0.53874E-05   -0.46951E-04  4040   0.184E-01
   1 F= -.12161737E+04 E0= -.12161737E+04  d E =-.848755E-14
```

VASP's list of core levels for the supercell without the hole has it at -514.9834 eV. So the hole adds (-1216.174) − (-1085.950) + (-514.983) + 0.518 = -644.689 eV to the level's depth.

A hole in O9's 1s shell, on a 2×2×2 mesh. The settings with the hole are below, and then the last cycles without it and with it.

```
ENCUT = 450
LREAL = Auto
NBANDS = 280
ISMEAR = 0
SIGMA = 0.03
METAGGA = R2SCAN
ICORELEVEL = 2
CLNT = 2
CLN = 1
CLL = 0
CLZ = 1
NELECT = 536.0

       N       E                     dE             d eps       ncg     rms          rms(c)
DAV:   8    -0.108595027374E+04   -0.23174E-03   -0.13044E-03  4008   0.372E-01    0.355E-02
DAV:   9    -0.108595032439E+04   -0.50646E-04   -0.40811E-04  3440   0.251E-01
   1 F= -.10859503E+04 E0= -.10859503E+04  d E =-.111741E-11
the core state eigenenergies are
  17-  1s   -514.1477

       N       E                     dE             d eps       ncg     rms          rms(c)
DAV:  15    -0.121660572798E+04   -0.96826E-04   -0.16113E-03  5840   0.223E-01    0.553E-02
DAV:  16    -0.121660571198E+04    0.16000E-04   -0.49458E-04  3864   0.207E-01
   1 F= -.12166057E+04 E0= -.12166057E+04  d E =-.137421E-44
```

VASP's list of core levels for the supercell without the hole has it at -514.1477 eV. So the hole adds (-1216.606) − (-1085.950) + (-514.148) + 0.518 = -644.285 eV to the level's depth.

A hole in O11's 1s shell, on a 2×2×2 mesh. The settings with the hole are below, and then the last cycles without it and with it.

```
ENCUT = 450
LREAL = Auto
NBANDS = 280
ISMEAR = 0
SIGMA = 0.03
METAGGA = R2SCAN
ICORELEVEL = 2
CLNT = 2
CLN = 1
CLL = 0
CLZ = 1
NELECT = 536.0

       N       E                     dE             d eps       ncg     rms          rms(c)
DAV:   9    -0.108594598888E+04   -0.13317E-03   -0.10675E-03  3584   0.147E-01    0.428E-02
DAV:  10    -0.108594601479E+04   -0.25907E-04   -0.24168E-04  3160   0.654E-02
   1 F= -.10859460E+04 E0= -.10859460E+04  d E =-.900741E-14
the core state eigenenergies are
  17-  1s   -515.3226

       N       E                     dE             d eps       ncg     rms          rms(c)
DAV:  17    -0.121575813897E+04   -0.20248E-03   -0.19039E-03  5840   0.232E-01    0.773E-02
DAV:  18    -0.121575816322E+04   -0.24249E-04   -0.63593E-04  3752   0.108E-01
   1 F= -.12157582E+04 E0= -.12157582E+04  d E =-.969760E-47
```

VASP's list of core levels for the supercell without the hole has it at -515.3226 eV. So the hole adds (-1215.758) − (-1085.946) + (-515.323) + 0.518 = -644.616 eV to the level's depth.

A hole in O13's 1s shell, on a 2×2×2 mesh. The settings with the hole are below, and then the last cycles without it and with it.

```
ENCUT = 450
LREAL = Auto
NBANDS = 280
ISMEAR = 0
SIGMA = 0.03
METAGGA = R2SCAN
ICORELEVEL = 2
CLNT = 2
CLN = 1
CLL = 0
CLZ = 1
NELECT = 536.0

       N       E                     dE             d eps       ncg     rms          rms(c)
DAV:   8    -0.108594933237E+04   -0.29089E-03   -0.12548E-03  4128   0.309E-01    0.446E-02
DAV:   9    -0.108594936146E+04   -0.29095E-04   -0.16895E-04  3120   0.243E-01
   1 F= -.10859494E+04 E0= -.10859494E+04  d E =-.362986E-13
the core state eigenenergies are
  17-  1s   -514.3904

       N       E                     dE             d eps       ncg     rms          rms(c)
DAV:  16    -0.121656544384E+04   -0.65851E-04   -0.14329E-03  6472   0.284E-01    0.753E-02
DAV:  17    -0.121656541741E+04    0.26434E-04   -0.46596E-04  4280   0.181E-01
   1 F= -.12165654E+04 E0= -.12165654E+04  d E =-.110612E-28
```

VASP's list of core levels for the supercell without the hole has it at -514.3904 eV. So the hole adds (-1216.565) − (-1085.949) + (-514.390) + 0.518 = -644.488 eV to the level's depth.

A hole in O23's 1s shell, on a 2×2×2 mesh. The settings with the hole are below, and then the last cycles without it and with it.

```
ENCUT = 450
LREAL = Auto
NBANDS = 280
ISMEAR = 0
SIGMA = 0.03
METAGGA = R2SCAN
ICORELEVEL = 2
CLNT = 2
CLN = 1
CLL = 0
CLZ = 1
NELECT = 536.0

       N       E                     dE             d eps       ncg     rms          rms(c)
DAV:   9    -0.108594359598E+04   -0.10735E-03   -0.10975E-03  3608   0.179E-01    0.479E-02
DAV:  10    -0.108594360978E+04   -0.13799E-04   -0.16125E-04  3104   0.726E-02
   1 F= -.10859436E+04 E0= -.10859436E+04  d E =-.116436E-16
the core state eigenenergies are
  17-  1s   -515.3196

       N       E                     dE             d eps       ncg     rms          rms(c)
DAV:  17    -0.121564003157E+04   -0.28548E-04   -0.85614E-04  5272   0.144E-01    0.422E-02
DAV:  18    -0.121564000808E+04    0.23488E-04   -0.52592E-05  2688   0.166E-01
   1 F= -.12156400E+04 E0= -.12156400E+04  d E =-.788954E-14
```

VASP's list of core levels for the supercell without the hole has it at -515.3196 eV. So the hole adds (-1215.640) − (-1085.944) + (-515.320) + 0.518 = -644.498 eV to the level's depth.

A hole in O24's 1s shell, on a 2×2×2 mesh. The settings with the hole are below, and then the last cycles without it and with it.

```
ENCUT = 450
LREAL = Auto
NBANDS = 280
ISMEAR = 0
SIGMA = 0.03
METAGGA = R2SCAN
ICORELEVEL = 2
CLNT = 2
CLN = 1
CLL = 0
CLZ = 1
NELECT = 536.0

       N       E                     dE             d eps       ncg     rms          rms(c)
DAV:   9    -0.108594377234E+04   -0.14252E-03   -0.10943E-03  3736   0.161E-01    0.487E-02
DAV:  10    -0.108594377340E+04   -0.10646E-05   -0.10085E-04  2896   0.966E-02
   1 F= -.10859438E+04 E0= -.10859438E+04  d E =-.233231E-13
the core state eigenenergies are
  17-  1s   -514.9189

       N       E                     dE             d eps       ncg     rms          rms(c)
DAV:  16    -0.121610550495E+04    0.18079E-04   -0.80170E-04  5656   0.234E-01    0.559E-02
DAV:  17    -0.121610542559E+04    0.79360E-04   -0.96808E-05  2992   0.302E-01
   1 F= -.12161054E+04 E0= -.12161054E+04  d E =-.361206E-47
```

VASP's list of core levels for the supercell without the hole has it at -514.9189 eV. So the hole adds (-1216.105) − (-1085.944) + (-514.919) + 0.518 = -644.562 eV to the level's depth.

A hole in Sb3's 3d shell, on a 2×2×2 mesh. The settings with the hole are below, and then the last cycles without it and with it.

```
ENCUT = 450
LREAL = Auto
NBANDS = 285
ISMEAR = 0
SIGMA = 0.03
NELECT = 546.0
METAGGA = R2SCAN
ICORELEVEL = 2
CLNT = 3
CLN = 3
CLL = 2
CLZ = 1

       N       E                     dE             d eps       ncg     rms          rms(c)
DAV:  10    -0.108590375651E+04   -0.90817E-04   -0.61397E-04  3616   0.133E-01    0.225E-02
DAV:  11    -0.108590378130E+04   -0.24787E-04   -0.18294E-04  3296   0.127E-01
   1 F= -.10859038E+04 E0= -.10859038E+04  d E =-.510655E-14
the core state eigenenergies are
  65-  1s -30411.5680  2s  -4646.9664  2p  -4177.2897  3s   -915.8808  3p   -761.5700
       3d   -526.2177  4s   -148.9436  4p   -101.1967

       N       E                     dE             d eps       ncg     rms          rms(c)
DAV:  14    -0.136642640788E+04   -0.78083E-04   -0.11231E-03  3760   0.207E-01    0.653E-02
DAV:  15    -0.136642640747E+04    0.40574E-06   -0.26099E-04  3312   0.113E-01
   1 F= -.13664264E+04 E0= -.13664264E+04  d E =-.162940E-13
```

VASP's list of core levels for the supercell without the hole has it at -526.2177 eV. So the hole adds (-1366.426) − (-1085.904) + (-526.218) + 0.518 = -806.222 eV to the level's depth.

A hole in Sb4's 3d shell, on a 2×2×2 mesh. The settings with the hole are below, and then the last cycles without it and with it.

```
ENCUT = 450
LREAL = Auto
NBANDS = 285
ISMEAR = 0
SIGMA = 0.03
NELECT = 546.0
METAGGA = R2SCAN
ICORELEVEL = 2
CLNT = 3
CLN = 3
CLL = 2
CLZ = 1

       N       E                     dE             d eps       ncg     rms          rms(c)
DAV:   8    -0.108590903548E+04   -0.38544E-03   -0.24862E-03  7240   0.256E-01    0.393E-02
DAV:   9    -0.108590909911E+04   -0.63631E-04   -0.58956E-04  3960   0.174E-01
   1 F= -.10859091E+04 E0= -.10859091E+04  d E =-.125260E-53
the core state eigenenergies are
  65-  1s -30411.6493  2s  -4647.0390  2p  -4177.3628  3s   -915.9498  3p   -761.6391
       3d   -526.2869  4s   -149.0043  4p   -101.2554

       N       E                     dE             d eps       ncg     rms          rms(c)
DAV:  13    -0.136635529749E+04   -0.18830E-03   -0.27655E-03  6568   0.216E-01    0.525E-02
DAV:  14    -0.136635534374E+04   -0.46252E-04   -0.60941E-04  3720   0.957E-02
   1 F= -.13663553E+04 E0= -.13663553E+04  d E =-.164128E-52
```

VASP's list of core levels for the supercell without the hole has it at -526.2869 eV. So the hole adds (-1366.355) − (-1085.909) + (-526.287) + 0.518 = -806.215 eV to the level's depth.

A hole in Sb5's 3d shell, on a 2×2×2 mesh. The settings with the hole are below, and then the last cycles without it and with it.

```
ENCUT = 450
LREAL = Auto
NBANDS = 285
ISMEAR = 0
SIGMA = 0.03
NELECT = 546.0
METAGGA = R2SCAN
ICORELEVEL = 2
CLNT = 3
CLN = 3
CLL = 2
CLZ = 1

       N       E                     dE             d eps       ncg     rms          rms(c)
DAV:   9    -0.108590666342E+04   -0.15233E-03   -0.11554E-03  3824   0.169E-01    0.484E-02
DAV:  10    -0.108590667314E+04   -0.97127E-05   -0.14281E-04  3128   0.902E-02
   1 F= -.10859067E+04 E0= -.10859067E+04  d E =-.231235E-11
the core state eigenenergies are
  65-  1s -30411.7318  2s  -4647.1253  2p  -4177.4486  3s   -916.0411  3p   -761.7303
       3d   -526.3778  4s   -149.1029  4p   -101.3547

       N       E                     dE             d eps       ncg     rms          rms(c)
DAV:  14    -0.136626587257E+04   -0.49820E-04   -0.96685E-04  4264   0.147E-01    0.556E-02
DAV:  15    -0.136626593765E+04   -0.65080E-04   -0.65795E-04  3440   0.932E-02
   1 F= -.13662659E+04 E0= -.13662659E+04  d E =-.117152E-26
```

VASP's list of core levels for the supercell without the hole has it at -526.3778 eV. So the hole adds (-1366.266) − (-1085.907) + (-526.378) + 0.518 = -806.219 eV to the level's depth.

A hole in Lu2's 3d shell, on a 2×2×2 mesh. The settings with the hole are below, and then the last cycles without it and with it.

```
ENCUT = 450
LREAL = Auto
NBANDS = 280
ISMEAR = 0
SIGMA = 0.03
METAGGA = R2SCAN
ICORELEVEL = 2
CLNT = 4
CLN = 3
CLL = 2
CLZ = 1
NELECT = 536.0

       N       E                     dE             d eps       ncg     rms          rms(c)
DAV:  11    -0.108594251671E+04   -0.53056E-04   -0.85021E-04  4984   0.190E-01    0.355E-02
DAV:  12    -0.108594252880E+04   -0.12090E-04   -0.48302E-04  3496   0.914E-02
   1 F= -.10859425E+04 E0= -.10859425E+04  d E =-.167473E-11
the core state eigenenergies are
  75-  1s -63394.1536  2s -10820.7946  2p  -9526.2925  3s  -2461.4679  3p  -2071.6649
       3d  -1604.8945  4s   -492.1177  4p   -363.3844  4d   -194.9618

       N       E                     dE             d eps       ncg     rms          rms(c)
DAV:  12    -0.182214507109E+04   -0.10016E-03   -0.12239E-03  3512   0.102E-01    0.708E-02
DAV:  13    -0.182214503309E+04    0.38003E-04   -0.32420E-05  2608   0.325E-01
   1 F= -.18221450E+04 E0= -.18221450E+04  d E =-.635644E-59
```

VASP's list of core levels for the supercell without the hole has it at -1604.8945 eV. So the hole adds (-1822.145) − (-1085.943) + (-1604.895) + 0.518 = -2340.579 eV to the level's depth.

| Site | Depth (eV) | Hole taken from | What it adds (eV) | Sum (eV) |
| --- | --- | --- | --- | --- |
| B1 | 180.383 | B4 | -199.150 | -18.766 |
| B2 | 179.935 | B2 | -199.122 | -19.188 |
| B3 | 180.155 | B3 | -199.173 | -19.019 |
| B4 | 180.390 | B4 | -199.150 | -18.760 |
| B5 | 180.261 | B5 | -199.143 | -18.883 |
| B6 | 180.222 | B5 | -199.143 | -18.922 |
| B7 | 180.260 | B5 | -199.143 | -18.884 |
| B8 | 180.278 | B5 | -199.143 | -18.865 |
| O1 | 517.162 | O1 | -644.375 | -127.212 |
| O2 | 517.910 | O8 | -644.689 | -126.778 |
| O3 | 518.173 | O11 | -644.616 | -126.443 |
| O4 | 517.208 | O1 | -644.375 | -127.167 |
| O5 | 518.017 | O8 | -644.689 | -126.672 |
| O6 | 517.939 | O6 | -644.593 | -126.653 |
| O7 | 517.090 | O1 | -644.375 | -127.285 |
| O8 | 517.898 | O8 | -644.689 | -126.790 |
| O9 | 517.051 | O9 | -644.285 | -127.234 |
| O10 | 517.951 | O6 | -644.593 | -126.641 |
| O11 | 518.231 | O11 | -644.616 | -126.385 |
| O12 | 518.135 | O23 | -644.498 | -126.363 |
| O13 | 517.293 | O13 | -644.488 | -127.195 |
| O14 | 517.189 | O1 | -644.375 | -127.186 |
| O15 | 517.207 | O9 | -644.285 | -127.077 |
| O16 | 518.178 | O11 | -644.616 | -126.439 |
| O17 | 518.106 | O11 | -644.616 | -126.511 |
| O18 | 518.005 | O6 | -644.593 | -126.588 |
| O19 | 518.089 | O23 | -644.498 | -126.409 |
| O20 | 518.053 | O6 | -644.593 | -126.539 |
| O21 | 517.161 | O9 | -644.285 | -127.123 |
| O22 | 517.260 | O9 | -644.285 | -127.025 |
| O23 | 518.226 | O23 | -644.498 | -126.271 |
| O24 | 517.826 | O24 | -644.562 | -126.737 |
| Sb1 | 529.276 | Sb5 | -806.219 | -276.942 |
| Sb2 | 529.332 | Sb5 | -806.219 | -276.886 |
| Sb3 | 529.182 | Sb3 | -806.222 | -277.040 |
| Sb4 | 529.254 | Sb4 | -806.215 | -276.961 |
| Sb5 | 529.341 | Sb5 | -806.219 | -276.877 |
| Lu1 | 1607.932 | Lu2 | -2340.579 | -732.647 |
| Lu2 | 1607.942 | Lu2 | -2340.579 | -732.637 |
| Lu3 | 1607.995 | Lu2 | -2340.579 | -732.584 |

### LuB3O6, a competing phase

Within 0.02 Å its space group is Pnma, and its cell of 160 atoms has these vectors in Å, which fix x, y and z: a₁ = (0.0000, 7.3348, 0.0000); a₂ = (0.0000, 0.0000, 12.0759); a₃ = (15.7396, 0.0000, 0.0000). Each atom's number in VASP's tables for this cell (a supercell has its own), its site and its fractional coordinates are:

(This output is printed above, under “Field gradients at the nuclei of Lu3B8Sb5O24, polymorph S11”.)

(This table is printed above, under “NMR shieldings of Lu3B8Sb5O24, polymorph S11”.)

The ground state in r²SCAN, on a 3×2×2 mesh, where the highest filled level is at 3.1810 and the lowest empty one at 9.6051 eV. Its core levels, by atom, are:

```
       N       E                     dE             d eps       ncg     rms          rms(c)
DAV:  15    -0.201108873296E+04   -0.69126E-05   -0.74787E-06  6808   0.273E-02
   1 F= -.20110887E+04 E0= -.20110887E+04  d E =-.567852E-13

the core state eigenenergies are
   1-  1s   -177.2768
   2-  1s   -177.1120
   3-  1s   -177.2768
   4-  1s   -177.1120
   5-  1s   -176.7423
   6-  1s   -177.2768
   7-  1s   -177.2865
   8-  1s   -177.2865
   9-  1s   -177.1120
  10-  1s   -177.1560
  11-  1s   -176.7423
  12-  1s   -177.1120
  13-  1s   -176.7423
  14-  1s   -176.9363
  15-  1s   -177.2865
  16-  1s   -176.7423
  17-  1s   -177.1120
  18-  1s   -177.2768
  19-  1s   -177.2865
  20-  1s   -177.2768
  21-  1s   -176.9363
  22-  1s   -177.1560
  23-  1s   -176.7423
  24-  1s   -177.2865
  25-  1s   -177.2865
  26-  1s   -177.2865
  27-  1s   -176.7423
  28-  1s   -176.9363
  29-  1s   -177.1560
  30-  1s   -176.7423
  31-  1s   -177.1560
  32-  1s   -177.1120
  33-  1s   -176.9363
  34-  1s   -177.1560
  35-  1s   -176.9363
  36-  1s   -176.7423
  37-  1s   -177.2865
  38-  1s   -177.2768
  39-  1s   -176.9363
  40-  1s   -177.1560
  41-  1s   -177.1120
  42-  1s   -177.2768
  43-  1s   -177.1120
  44-  1s   -177.1560
  45-  1s   -176.9363
  46-  1s   -177.2768
  47-  1s   -176.9363
  48-  1s   -177.1560
  49-  1s   -513.3004
  50-  1s   -514.8255
  51-  1s   -513.3004
  52-  1s   -513.7449
  53-  1s   -514.4082
  54-  1s   -513.9061
  55-  1s   -513.9050
  56-  1s   -513.9061
  57-  1s   -514.8255
  58-  1s   -514.4082
  59-  1s   -514.1357
  60-  1s   -513.8759
  61-  1s   -513.9061
  62-  1s   -513.6210
  63-  1s   -513.9446
  64-  1s   -513.7449
  65-  1s   -513.7449
  66-  1s   -514.4082
  67-  1s   -513.6210
  68-  1s   -514.1357
  69-  1s   -514.8255
  70-  1s   -513.7449
  71-  1s   -513.9061
  72-  1s   -513.9050
  73-  1s   -513.6210
  74-  1s   -514.0889
  75-  1s   -513.9050
  76-  1s   -514.4082
  77-  1s   -513.7455
  78-  1s   -514.8255
  79-  1s   -513.3004
  80-  1s   -513.8838
  81-  1s   -513.7449
  82-  1s   -514.8255
  83-  1s   -513.8759
  84-  1s   -513.3004
  85-  1s   -513.9050
  86-  1s   -513.9061
  87-  1s   -513.6766
  88-  1s   -513.9446
  89-  1s   -513.6766
  90-  1s   -513.6210
  91-  1s   -514.1357
  92-  1s   -514.4082
  93-  1s   -514.0889
  94-  1s   -513.6766
  95-  1s   -514.1357
  96-  1s   -513.6210
  97-  1s   -513.3004
  98-  1s   -513.3004
  99-  1s   -513.9050
 100-  1s   -514.3901
 101-  1s   -513.6766
 102-  1s   -513.6766
 103-  1s   -513.7449
 104-  1s   -514.4082
 105-  1s   -513.6766
 106-  1s   -513.7455
 107-  1s   -513.7455
 108-  1s   -513.6210
 109-  1s   -513.3004
 110-  1s   -514.3901
 111-  1s   -513.6766
 112-  1s   -514.1357
 113-  1s   -513.8759
 114-  1s   -513.8838
 115-  1s   -513.9446
 116-  1s   -514.1357
 117-  1s   -514.1357
 118-  1s   -513.9050
 119-  1s   -514.0889
 120-  1s   -513.6210
 121-  1s   -513.7449
 122-  1s   -513.7449
 123-  1s   -514.8255
 124-  1s   -513.8838
 125-  1s   -513.9050
 126-  1s   -513.9061
 127-  1s   -514.3901
 128-  1s   -513.6766
 129-  1s   -513.9061
 130-  1s   -514.4082
 131-  1s   -514.8255
 132-  1s   -514.3901
 133-  1s   -514.0889
 134-  1s   -513.3004
 135-  1s   -514.8255
 136-  1s   -513.9061
 137-  1s   -513.8759
 138-  1s   -513.9050
 139-  1s   -513.8838
 140-  1s   -513.9446
 141-  1s   -514.1357
 142-  1s   -514.4082
 143-  1s   -513.7455
 144-  1s   -513.6210
 145-  1s -63394.1115  2s -10820.7386  2p  -9526.2382  3s  -2461.3967  3p  -2071.5940
       3d  -1604.8244  4s   -492.0572  4p   -363.3263  4d   -194.9061
 146-  1s -63394.1115  2s -10820.7386  2p  -9526.2382  3s  -2461.3967  3p  -2071.5940
       3d  -1604.8244  4s   -492.0572  4p   -363.3263  4d   -194.9061
 147-  1s -63393.9552  2s -10820.5810  2p  -9526.0805  3s  -2461.2388  3p  -2071.4359
       3d  -1604.6667  4s   -491.8802  4p   -363.1467  4d   -194.7230
 148-  1s -63393.5229  2s -10820.1628  2p  -9525.6605  3s  -2460.8372  3p  -2071.0341
       3d  -1604.2638  4s   -491.4739  4p   -362.7386  4d   -194.3135
 149-  1s -63394.1115  2s -10820.7386  2p  -9526.2382  3s  -2461.3967  3p  -2071.5940
       3d  -1604.8244  4s   -492.0572  4p   -363.3263  4d   -194.9061
 150-  1s -63394.1115  2s -10820.7386  2p  -9526.2382  3s  -2461.3967  3p  -2071.5940
       3d  -1604.8244  4s   -492.0572  4p   -363.3263  4d   -194.9061
 151-  1s -63393.6550  2s -10820.2935  2p  -9525.7915  3s  -2460.9659  3p  -2071.1629
       3d  -1604.3926  4s   -491.6095  4p   -362.8754  4d   -194.4517
 152-  1s -63393.5229  2s -10820.1628  2p  -9525.6605  3s  -2460.8372  3p  -2071.0341
       3d  -1604.2638  4s   -491.4739  4p   -362.7386  4d   -194.3135
 153-  1s -63393.6550  2s -10820.2935  2p  -9525.7915  3s  -2460.9659  3p  -2071.1629
       3d  -1604.3926  4s   -491.6095  4p   -362.8754  4d   -194.4517
 154-  1s -63393.5229  2s -10820.1628  2p  -9525.6605  3s  -2460.8372  3p  -2071.0341
       3d  -1604.2638  4s   -491.4739  4p   -362.7386  4d   -194.3135
 155-  1s -63393.9552  2s -10820.5810  2p  -9526.0805  3s  -2461.2388  3p  -2071.4359
       3d  -1604.6667  4s   -491.8802  4p   -363.1467  4d   -194.7230
 156-  1s -63393.6550  2s -10820.2935  2p  -9525.7915  3s  -2460.9659  3p  -2071.1629
       3d  -1604.3926  4s   -491.6095  4p   -362.8754  4d   -194.4517
 157-  1s -63393.9552  2s -10820.5810  2p  -9526.0805  3s  -2461.2388  3p  -2071.4359
       3d  -1604.6667  4s   -491.8802  4p   -363.1467  4d   -194.7230
 158-  1s -63393.6550  2s -10820.2935  2p  -9525.7915  3s  -2460.9659  3p  -2071.1629
       3d  -1604.3926  4s   -491.6095  4p   -362.8754  4d   -194.4517
 159-  1s -63393.9552  2s -10820.5810  2p  -9526.0805  3s  -2461.2388  3p  -2071.4359
       3d  -1604.6667  4s   -491.8802  4p   -363.1467  4d   -194.7230
 160-  1s -63393.5229  2s -10820.1628  2p  -9525.6605  3s  -2460.8372  3p  -2071.0341
       3d  -1604.2638  4s   -491.4739  4p   -362.7386  4d   -194.3135
```

The ground state in LAK, on a 3×2×2 mesh, where the highest filled level is at 3.2715 and the lowest empty one at 9.7517 eV. Its core levels, by atom, are:

```
       N       E                     dE             d eps       ncg     rms          rms(c)
DAV:  26    -0.396756617761E+03    0.28811E-04   -0.79944E-05  7664   0.960E-02
   1 F= -.39675662E+03 E0= -.39675662E+03  d E =-.106218E-35

the core state eigenenergies are
   1-  1s   -177.0963
   2-  1s   -176.9161
   3-  1s   -177.0963
   4-  1s   -176.9161
   5-  1s   -176.5486
   6-  1s   -177.0963
   7-  1s   -177.0961
   8-  1s   -177.0961
   9-  1s   -176.9161
  10-  1s   -176.9581
  11-  1s   -176.5486
  12-  1s   -176.9161
  13-  1s   -176.5486
  14-  1s   -176.7419
  15-  1s   -177.0961
  16-  1s   -176.5486
  17-  1s   -176.9161
  18-  1s   -177.0963
  19-  1s   -177.0961
  20-  1s   -177.0963
  21-  1s   -176.7419
  22-  1s   -176.9581
  23-  1s   -176.5486
  24-  1s   -177.0961
  25-  1s   -177.0961
  26-  1s   -177.0961
  27-  1s   -176.5486
  28-  1s   -176.7419
  29-  1s   -176.9581
  30-  1s   -176.5486
  31-  1s   -176.9581
  32-  1s   -176.9161
  33-  1s   -176.7419
  34-  1s   -176.9581
  35-  1s   -176.7419
  36-  1s   -176.5486
  37-  1s   -177.0961
  38-  1s   -177.0963
  39-  1s   -176.7419
  40-  1s   -176.9581
  41-  1s   -176.9161
  42-  1s   -177.0963
  43-  1s   -176.9161
  44-  1s   -176.9581
  45-  1s   -176.7419
  46-  1s   -177.0963
  47-  1s   -176.7419
  48-  1s   -176.9581
  49-  1s   -513.9330
  50-  1s   -515.4230
  51-  1s   -513.9330
  52-  1s   -514.3781
  53-  1s   -515.0200
  54-  1s   -514.5406
  55-  1s   -514.5518
  56-  1s   -514.5406
  57-  1s   -515.4230
  58-  1s   -515.0200
  59-  1s   -514.7972
  60-  1s   -514.4984
  61-  1s   -514.5406
  62-  1s   -514.2726
  63-  1s   -514.5966
  64-  1s   -514.3781
  65-  1s   -514.3781
  66-  1s   -515.0200
  67-  1s   -514.2726
  68-  1s   -514.7972
  69-  1s   -515.4230
  70-  1s   -514.3781
  71-  1s   -514.5406
  72-  1s   -514.5518
  73-  1s   -514.2726
  74-  1s   -514.7331
  75-  1s   -514.5518
  76-  1s   -515.0200
  77-  1s   -514.3812
  78-  1s   -515.4230
  79-  1s   -513.9330
  80-  1s   -514.5444
  81-  1s   -514.3781
  82-  1s   -515.4230
  83-  1s   -514.4984
  84-  1s   -513.9330
  85-  1s   -514.5518
  86-  1s   -514.5406
  87-  1s   -514.3198
  88-  1s   -514.5966
  89-  1s   -514.3198
  90-  1s   -514.2726
  91-  1s   -514.7972
  92-  1s   -515.0200
  93-  1s   -514.7331
  94-  1s   -514.3198
  95-  1s   -514.7972
  96-  1s   -514.2726
  97-  1s   -513.9330
  98-  1s   -513.9330
  99-  1s   -514.5518
 100-  1s   -515.0100
 101-  1s   -514.3198
 102-  1s   -514.3198
 103-  1s   -514.3781
 104-  1s   -515.0200
 105-  1s   -514.3198
 106-  1s   -514.3812
 107-  1s   -514.3812
 108-  1s   -514.2726
 109-  1s   -513.9330
 110-  1s   -515.0100
 111-  1s   -514.3198
 112-  1s   -514.7972
 113-  1s   -514.4984
 114-  1s   -514.5444
 115-  1s   -514.5966
 116-  1s   -514.7972
 117-  1s   -514.7972
 118-  1s   -514.5518
 119-  1s   -514.7331
 120-  1s   -514.2726
 121-  1s   -514.3781
 122-  1s   -514.3781
 123-  1s   -515.4230
 124-  1s   -514.5444
 125-  1s   -514.5518
 126-  1s   -514.5406
 127-  1s   -515.0100
 128-  1s   -514.3198
 129-  1s   -514.5406
 130-  1s   -515.0200
 131-  1s   -515.4230
 132-  1s   -515.0100
 133-  1s   -514.7331
 134-  1s   -513.9330
 135-  1s   -515.4230
 136-  1s   -514.5406
 137-  1s   -514.4984
 138-  1s   -514.5518
 139-  1s   -514.5444
 140-  1s   -514.5966
 141-  1s   -514.7972
 142-  1s   -515.0200
 143-  1s   -514.3812
 144-  1s   -514.2726
 145-  1s -63426.0763  2s -10839.8134  2p  -9547.0507  3s  -2469.4338  3p  -2080.0795
       3d  -1614.5961  4s   -495.8550  4p   -367.1011  4d   -198.5960
 146-  1s -63426.0763  2s -10839.8134  2p  -9547.0507  3s  -2469.4338  3p  -2080.0795
       3d  -1614.5961  4s   -495.8550  4p   -367.1011  4d   -198.5960
 147-  1s -63426.0158  2s -10839.7540  2p  -9546.9910  3s  -2469.3725  3p  -2080.0179
       3d  -1614.5358  4s   -495.7537  4p   -366.9943  4d   -198.4827
 148-  1s -63425.5857  2s -10839.3398  2p  -9546.5749  3s  -2468.9767  3p  -2079.6219
       3d  -1614.1387  4s   -495.3543  4p   -366.5933  4d   -198.0803
 149-  1s -63426.0763  2s -10839.8134  2p  -9547.0507  3s  -2469.4338  3p  -2080.0795
       3d  -1614.5961  4s   -495.8550  4p   -367.1011  4d   -198.5960
 150-  1s -63426.0763  2s -10839.8134  2p  -9547.0507  3s  -2469.4338  3p  -2080.0795
       3d  -1614.5961  4s   -495.8550  4p   -367.1011  4d   -198.5960
 151-  1s -63425.7749  2s -10839.5268  2p  -9546.7622  3s  -2469.1580  3p  -2079.8032
       3d  -1614.3207  4s   -495.5265  4p   -366.7647  4d   -198.2504
 152-  1s -63425.5857  2s -10839.3398  2p  -9546.5749  3s  -2468.9767  3p  -2079.6219
       3d  -1614.1387  4s   -495.3543  4p   -366.5933  4d   -198.0803
 153-  1s -63425.7749  2s -10839.5268  2p  -9546.7622  3s  -2469.1580  3p  -2079.8032
       3d  -1614.3207  4s   -495.5265  4p   -366.7647  4d   -198.2504
 154-  1s -63425.5857  2s -10839.3398  2p  -9546.5749  3s  -2468.9767  3p  -2079.6219
       3d  -1614.1387  4s   -495.3543  4p   -366.5933  4d   -198.0803
 155-  1s -63426.0158  2s -10839.7540  2p  -9546.9910  3s  -2469.3725  3p  -2080.0179
       3d  -1614.5358  4s   -495.7537  4p   -366.9943  4d   -198.4827
 156-  1s -63425.7749  2s -10839.5268  2p  -9546.7622  3s  -2469.1580  3p  -2079.8032
       3d  -1614.3207  4s   -495.5265  4p   -366.7647  4d   -198.2504
 157-  1s -63426.0158  2s -10839.7540  2p  -9546.9910  3s  -2469.3725  3p  -2080.0179
       3d  -1614.5358  4s   -495.7537  4p   -366.9943  4d   -198.4827
 158-  1s -63425.7749  2s -10839.5268  2p  -9546.7622  3s  -2469.1580  3p  -2079.8032
       3d  -1614.3207  4s   -495.5265  4p   -366.7647  4d   -198.2504
 159-  1s -63426.0158  2s -10839.7540  2p  -9546.9910  3s  -2469.3725  3p  -2080.0179
       3d  -1614.5358  4s   -495.7537  4p   -366.9943  4d   -198.4827
 160-  1s -63425.5857  2s -10839.3398  2p  -9546.5749  3s  -2468.9767  3p  -2079.6219
       3d  -1614.1387  4s   -495.3543  4p   -366.5933  4d   -198.0803
```

A level's depth is the highest filled level less its own energy:

| Site | Shell | Depth in r²SCAN (eV) | Depth in LAK (eV) |
| --- | --- | --- | --- |
| B1 | 1s | 180.458 | 180.368 |
| B2 | 1s | 180.293 | 180.188 |
| B3 | 1s | 179.923 | 179.820 |
| B4 | 1s | 180.468 | 180.368 |
| B5 | 1s | 180.337 | 180.230 |
| B6 | 1s | 180.117 | 180.013 |
| O1 | 1s | 516.481 | 517.204 |
| O2 | 1s | 518.007 | 518.694 |
| O3 | 1s | 516.926 | 517.650 |
| O4 | 1s | 517.589 | 518.291 |
| O5 | 1s | 517.087 | 517.812 |
| O6 | 1s | 517.086 | 517.823 |
| O7 | 1s | 517.317 | 518.069 |
| O8 | 1s | 517.057 | 517.770 |
| O9 | 1s | 516.802 | 517.544 |
| O10 | 1s | 517.126 | 517.868 |
| O11 | 1s | 517.270 | 518.005 |
| O12 | 1s | 516.927 | 517.653 |
| O13 | 1s | 517.065 | 517.816 |
| O14 | 1s | 516.858 | 517.591 |
| O15 | 1s | 517.571 | 518.281 |
| Lu1 | 3d | 1608.005 | 1617.868 |
| Lu2 | 3d | 1607.848 | 1617.807 |
| Lu3 | 3d | 1607.445 | 1617.410 |
| Lu4 | 3d | 1607.574 | 1617.592 |

Its holes are made in a supercell of 160 atoms, in which a hole's images lie at least 7.3 Å away. The electron leaves the cell, whose charge a uniform background cancels.

The charge's images are screened by the electrons' permittivity, which r²SCAN gives, for independent particles and at zero frequency, as:

```
  frequency dependent      REAL DIELECTRIC FUNCTION (independent particle, no local field effects) density-density
     E(ev)        X           Y           Z          XY          YZ          ZX
  --------------------------------------------------------------------------------------------------------------
    0.000000    3.221318    3.253324    3.227974    0.000000    0.000000    0.000000
```

With it, Ewald's sum for a point charge in this supercell gives 0.467 eV, which the images have taken off the hole's energy and is added back.

A hole in B2's 1s shell, on a 3×2×1 mesh. The settings with the hole are below, and then the last cycles without it and with it.

```
ENCUT = 450
LREAL = Auto
NBANDS = 584
ISMEAR = 0
SIGMA = 0.03
METAGGA = R2SCAN
ICORELEVEL = 2
CLNT = 1
CLN = 1
CLL = 0
CLZ = 1
NELECT = 1120.0

       N       E                     dE             d eps       ncg     rms          rms(c)
DAV:  10    -0.201101234278E+04   -0.35012E-03   -0.26745E-03  3860   0.177E-01    0.594E-02
DAV:  11    -0.201101246641E+04   -0.12363E-03   -0.12613E-03  3570   0.905E-02
   1 F= -.20110125E+04 E0= -.20110125E+04  d E =-.792126E-36
the core state eigenenergies are
   1-  1s   -177.9693

       N       E                     dE             d eps       ncg     rms          rms(c)
DAV:  18    -0.203235378808E+04   -0.66032E-03   -0.78841E-03  4890   0.277E-01    0.101E-01
DAV:  19    -0.203235383368E+04   -0.45601E-04   -0.74237E-04  3530   0.334E-01
   1 F= -.20323538E+04 E0= -.20323538E+04  d E =-.166023E-51
```

VASP's list of core levels for the supercell without the hole has it at -177.9693 eV. So the hole adds (-2032.354) − (-2011.012) + (-177.969) + 0.467 = -198.843 eV to the level's depth.

A hole in B3's 1s shell, on a 3×2×1 mesh. The settings with the hole are below, and then the last cycles without it and with it.

```
ENCUT = 450
LREAL = Auto
NBANDS = 584
ISMEAR = 0
SIGMA = 0.03
METAGGA = R2SCAN
ICORELEVEL = 2
CLNT = 1
CLN = 1
CLL = 0
CLZ = 1
NELECT = 1120.0

       N       E                     dE             d eps       ncg     rms          rms(c)
DAV:  10    -0.201101345132E+04   -0.53201E-03   -0.48498E-03  4020   0.220E-01    0.769E-02
DAV:  11    -0.201101355895E+04   -0.10763E-03   -0.10485E-03  3460   0.786E-02
   1 F= -.20110136E+04 E0= -.20110136E+04  d E =-.530588E-30
the core state eigenenergies are
   1-  1s   -177.5956

       N       E                     dE             d eps       ncg     rms          rms(c)
DAV:  13    -0.203270856510E+04   -0.18245E-03   -0.25667E-03  4890   0.847E-02    0.659E-01
DAV:  14    -0.203270846510E+04    0.99997E-04   -0.60876E-05  2650   0.300E-01
   1 F= -.20327085E+04 E0= -.20327085E+04  d E =-.507724E-12
```

VASP's list of core levels for the supercell without the hole has it at -177.5956 eV. So the hole adds (-2032.708) − (-2011.014) + (-177.596) + 0.467 = -198.823 eV to the level's depth.

A hole in O2's 1s shell, on a 3×2×1 mesh. The settings with the hole are below, and then the last cycles without it and with it.

```
ENCUT = 450
LREAL = Auto
NBANDS = 584
ISMEAR = 0
SIGMA = 0.03
METAGGA = R2SCAN
ICORELEVEL = 2
CLNT = 2
CLN = 1
CLL = 0
CLZ = 1
NELECT = 1120.0

       N       E                     dE             d eps       ncg     rms          rms(c)
DAV:   9    -0.201104063578E+04   -0.62302E-03   -0.48942E-03  4210   0.271E-01    0.826E-02
DAV:  10    -0.201104074972E+04   -0.11393E-03   -0.13295E-03  3630   0.175E-01
   1 F= -.20110407E+04 E0= -.20110407E+04  d E =-.162023E-46
the core state eigenenergies are
  49-  1s   -515.7986

       N       E                     dE             d eps       ncg     rms          rms(c)
DAV:  14    -0.213943537808E+04   -0.33624E-03   -0.31391E-03  4550   0.122E-01    0.473E-01
DAV:  15    -0.213943537687E+04    0.12150E-05   -0.45213E-05  2640   0.117E-01
   1 F= -.21394354E+04 E0= -.21394354E+04  d E =-.189332E-11
```

VASP's list of core levels for the supercell without the hole has it at -515.7986 eV. So the hole adds (-2139.435) − (-2011.041) + (-515.799) + 0.467 = -643.726 eV to the level's depth.

A hole in O6's 1s shell, on a 3×2×1 mesh. The settings with the hole are below, and then the last cycles without it and with it.

```
ENCUT = 450
LREAL = Auto
NBANDS = 584
ISMEAR = 0
SIGMA = 0.03
METAGGA = R2SCAN
ICORELEVEL = 2
CLNT = 2
CLN = 1
CLL = 0
CLZ = 1
NELECT = 1120.0

       N       E                     dE             d eps       ncg     rms          rms(c)
DAV:  10    -0.201104989418E+04   -0.37758E-03   -0.35922E-03  3790   0.294E-01    0.698E-02
DAV:  11    -0.201104994610E+04   -0.51920E-04   -0.84959E-04  3420   0.135E-01
   1 F= -.20110499E+04 E0= -.20110499E+04  d E =-.771413E-39
the core state eigenenergies are
  49-  1s   -514.8575

       N       E                     dE             d eps       ncg     rms          rms(c)
DAV:  17    -0.214039157731E+04   -0.73381E-04   -0.94354E-03  5990   0.359E-01    0.461E-01
DAV:  18    -0.214039146115E+04    0.11616E-03   -0.13888E-03  3990   0.101E-01
   1 F= -.21403915E+04 E0= -.21403915E+04  d E =-.600431E-36
```

VASP's list of core levels for the supercell without the hole has it at -514.8575 eV. So the hole adds (-2140.391) − (-2011.050) + (-514.857) + 0.467 = -643.732 eV to the level's depth.

A hole in Lu2's 3d shell, on a 3×2×1 mesh. The settings with the hole are below, and then the last cycles without it and with it.

```
ENCUT = 450
LREAL = Auto
NBANDS = 584
ISMEAR = 0
SIGMA = 0.03
METAGGA = R2SCAN
ICORELEVEL = 2
CLNT = 3
CLN = 3
CLL = 2
CLZ = 1
NELECT = 1120.0

       N       E                     dE             d eps       ncg     rms          rms(c)
DAV:   9    -0.201105150056E+04   -0.54378E-04   -0.16814E-03  3976   0.448E-01    0.191E-01
DAV:  10    -0.201105145759E+04    0.42975E-04   -0.13484E-03  4176   0.176E+00
   1 F= -.20110515E+04 E0= -.20110515E+04  d E =-.497012E-28
the core state eigenenergies are
 145-  1s -63394.7624  2s -10821.3882  2p  -9526.8876  3s  -2462.0462  3p  -2072.2433
       3d  -1605.4740  4s   -492.6899  4p   -363.9567  4d   -195.5333

       N       E                     dE             d eps       ncg     rms          rms(c)
DAV:  23    -0.274644873259E+04    0.17882E-03   -0.47182E-04  3400   0.421E-01    0.593E-02
DAV:  24    -0.274644873015E+04    0.24422E-05   -0.11158E-03  3984   0.293E-01
   1 F= -.27464487E+04 E0= -.27464487E+04  d E =-.389555E-12
```

VASP's list of core levels for the supercell without the hole has it at -1605.4740 eV. So the hole adds (-2746.449) − (-2011.051) + (-1605.474) + 0.467 = -2340.404 eV to the level's depth.

A hole in Lu4's 3d shell, on a 3×2×1 mesh. The settings with the hole are below, and then the last cycles without it and with it.

```
ENCUT = 450
LREAL = Auto
NBANDS = 584
ISMEAR = 0
SIGMA = 0.03
METAGGA = R2SCAN
ICORELEVEL = 2
CLNT = 3
CLN = 3
CLL = 2
CLZ = 1
NELECT = 1120.0

       N       E                     dE             d eps       ncg     rms          rms(c)
DAV:  12    -0.201105257186E+04   -0.23789E-03   -0.12419E-03  3528   0.112E-01    0.111E-01
DAV:  13    -0.201105258329E+04   -0.11434E-04   -0.13323E-04  2568   0.311E-02
   1 F= -.20110526E+04 E0= -.20110526E+04  d E =-.246028E-28
the core state eigenenergies are
 145-  1s -63394.4892  2s -10821.1273  2p  -9526.6253  3s  -2461.7990  3p  -2071.9960
       3d  -1605.2258  4s   -492.4406  4p   -363.7063  4d   -195.2822

       N       E                     dE             d eps       ncg     rms          rms(c)
DAV:  18    -0.274678268645E+04   -0.45749E-03   -0.45720E-03  3864   0.148E-01    0.128E-01
DAV:  19    -0.274678268534E+04    0.11045E-05   -0.20959E-05  2560   0.880E-02
   1 F= -.27467827E+04 E0= -.27467827E+04  d E =-.341272E-25
```

VASP's list of core levels for the supercell without the hole has it at -1605.2258 eV. So the hole adds (-2746.783) − (-2011.053) + (-1605.226) + 0.467 = -2340.489 eV to the level's depth.

| Site | Depth (eV) | Hole taken from | What it adds (eV) | Sum (eV) |
| --- | --- | --- | --- | --- |
| B1 | 180.458 | B2 | -198.843 | -18.386 |
| B2 | 180.293 | B2 | -198.843 | -18.550 |
| B3 | 179.923 | B3 | -198.823 | -18.900 |
| B4 | 180.468 | B2 | -198.843 | -18.376 |
| B5 | 180.337 | B2 | -198.843 | -18.506 |
| B6 | 180.117 | B2 | -198.843 | -18.726 |
| O1 | 516.481 | O6 | -643.732 | -127.250 |
| O2 | 518.007 | O2 | -643.726 | -125.719 |
| O3 | 516.926 | O6 | -643.732 | -126.806 |
| O4 | 517.589 | O6 | -643.732 | -126.143 |
| O5 | 517.087 | O6 | -643.732 | -126.645 |
| O6 | 517.086 | O6 | -643.732 | -126.646 |
| O7 | 517.317 | O6 | -643.732 | -126.415 |
| O8 | 517.057 | O6 | -643.732 | -126.675 |
| O9 | 516.802 | O6 | -643.732 | -126.930 |
| O10 | 517.126 | O6 | -643.732 | -126.606 |
| O11 | 517.270 | O6 | -643.732 | -126.462 |
| O12 | 516.927 | O6 | -643.732 | -126.805 |
| O13 | 517.065 | O6 | -643.732 | -126.667 |
| O14 | 516.858 | O6 | -643.732 | -126.874 |
| O15 | 517.571 | O6 | -643.732 | -126.161 |
| Lu1 | 1608.005 | Lu2 | -2340.404 | -732.399 |
| Lu2 | 1607.848 | Lu2 | -2340.404 | -732.556 |
| Lu3 | 1607.445 | Lu4 | -2340.489 | -733.044 |
| Lu4 | 1607.574 | Lu4 | -2340.489 | -732.915 |

### Sb2O3, a competing phase

Within 0.02 Å its space group is Fd-3m, and its cell of 20 atoms has these vectors in Å, which fix x, y and z: a₁ = (0.0000, 5.5518, 5.5518); a₂ = (5.5518, 0.0000, 5.5518); a₃ = (5.5518, 5.5518, 0.0000). Each atom's number in VASP's tables for this cell (a supercell has its own), its site and its fractional coordinates are:

(This output is printed above, under “Field gradients at the nuclei of Lu3B8Sb5O24, polymorph S11”.)

| Site | Atoms in the cell | Neighbours (within 1.2 times either atom's nearest, as they are or scaled by covalent radii, with no atom but hydrogen between; a cation among anions lists only those) |
| --- | --- | --- |
| O1 | 12 | 2 Sb at 1.99 Å |
| Sb1 | 8 | 3 O at 1.99 Å |

The ground state in r²SCAN, on a 4×4×4 mesh, where the highest filled level is at 2.7917 and the lowest empty one at 6.2635 eV. Its core levels, by atom, are:

```
       N       E                     dE             d eps       ncg     rms          rms(c)
DAV:  10    -0.306003232891E+03    0.47525E-06   -0.17241E-05  1768   0.508E-02
   1 F= -.30600323E+03 E0= -.30600323E+03  d E =-.601609E-19

the core state eigenenergies are
   1-  1s   -514.5189
   2-  1s   -514.5189
   3-  1s   -514.5189
   4-  1s   -514.5189
   5-  1s   -514.5189
   6-  1s   -514.5189
   7-  1s   -514.5189
   8-  1s   -514.5189
   9-  1s   -514.5189
  10-  1s   -514.5189
  11-  1s   -514.5189
  12-  1s   -514.5189
  13-  1s -30411.1528  2s  -4646.5424  2p  -4176.8648  3s   -915.4679  3p   -761.1571
       3d   -525.8039  4s   -148.5385  4p   -100.7886
  14-  1s -30411.1528  2s  -4646.5424  2p  -4176.8648  3s   -915.4679  3p   -761.1571
       3d   -525.8039  4s   -148.5385  4p   -100.7886
  15-  1s -30411.1528  2s  -4646.5424  2p  -4176.8648  3s   -915.4679  3p   -761.1571
       3d   -525.8039  4s   -148.5385  4p   -100.7886
  16-  1s -30411.1528  2s  -4646.5424  2p  -4176.8648  3s   -915.4679  3p   -761.1571
       3d   -525.8039  4s   -148.5385  4p   -100.7886
  17-  1s -30411.1528  2s  -4646.5424  2p  -4176.8648  3s   -915.4679  3p   -761.1571
       3d   -525.8039  4s   -148.5385  4p   -100.7886
  18-  1s -30411.1528  2s  -4646.5424  2p  -4176.8648  3s   -915.4679  3p   -761.1571
       3d   -525.8039  4s   -148.5385  4p   -100.7886
  19-  1s -30411.1528  2s  -4646.5424  2p  -4176.8648  3s   -915.4679  3p   -761.1571
       3d   -525.8039  4s   -148.5385  4p   -100.7886
  20-  1s -30411.1528  2s  -4646.5424  2p  -4176.8648  3s   -915.4679  3p   -761.1571
       3d   -525.8039  4s   -148.5385  4p   -100.7886
```

The ground state in LAK, on a 4×4×4 mesh, where the highest filled level is at 3.0414 and the lowest empty one at 6.5894 eV. Its core levels, by atom, are:

```
       N       E                     dE             d eps       ncg     rms          rms(c)
DAV:  16     0.143522624227E+03    0.98484E-07   -0.14486E-06  1344   0.228E-02
   1 F= 0.14352262E+03 E0= 0.14352262E+03  d E =-.652370E-12

the core state eigenenergies are
   1-  1s   -514.9335
   2-  1s   -514.9334
   3-  1s   -514.9334
   4-  1s   -514.9335
   5-  1s   -514.9334
   6-  1s   -514.9335
   7-  1s   -514.9334
   8-  1s   -514.9335
   9-  1s   -514.9334
  10-  1s   -514.9334
  11-  1s   -514.9335
  12-  1s   -514.9335
  13-  1s -30433.7247  2s  -4658.9117  2p  -4190.3623  3s   -920.1474  3p   -765.9584
       3d   -531.1446  4s   -150.6004  4p   -102.7498
  14-  1s -30433.7247  2s  -4658.9117  2p  -4190.3623  3s   -920.1474  3p   -765.9584
       3d   -531.1446  4s   -150.6004  4p   -102.7498
  15-  1s -30433.7247  2s  -4658.9117  2p  -4190.3623  3s   -920.1474  3p   -765.9584
       3d   -531.1446  4s   -150.6004  4p   -102.7498
  16-  1s -30433.7247  2s  -4658.9117  2p  -4190.3623  3s   -920.1474  3p   -765.9584
       3d   -531.1446  4s   -150.6004  4p   -102.7498
  17-  1s -30433.7247  2s  -4658.9117  2p  -4190.3623  3s   -920.1474  3p   -765.9584
       3d   -531.1446  4s   -150.6004  4p   -102.7498
  18-  1s -30433.7247  2s  -4658.9117  2p  -4190.3623  3s   -920.1474  3p   -765.9584
       3d   -531.1446  4s   -150.6004  4p   -102.7498
  19-  1s -30433.7247  2s  -4658.9117  2p  -4190.3623  3s   -920.1474  3p   -765.9584
       3d   -531.1446  4s   -150.6004  4p   -102.7498
  20-  1s -30433.7247  2s  -4658.9117  2p  -4190.3623  3s   -920.1474  3p   -765.9584
       3d   -531.1446  4s   -150.6004  4p   -102.7498
```

A level's depth is the highest filled level less its own energy:

| Site | Shell | Depth in r²SCAN (eV) | Depth in LAK (eV) |
| --- | --- | --- | --- |
| O1 | 1s | 517.311 | 517.975 |
| Sb1 | 3d | 528.596 | 534.186 |

Its holes are made in a supercell of 80 atoms, in which a hole's images lie at least 11.1 Å away. The electron leaves the cell, whose charge a uniform background cancels.

The charge's images are screened by the electrons' permittivity, which r²SCAN gives, for independent particles and at zero frequency, as:

```
  frequency dependent      REAL DIELECTRIC FUNCTION (independent particle, no local field effects) density-density
     E(ev)        X           Y           Z          XY          YZ          ZX
  --------------------------------------------------------------------------------------------------------------
    0.000000    4.696505    4.696505    4.696505   -0.000000   -0.000000   -0.000000
```

With it, Ewald's sum for a point charge in this supercell gives 0.396 eV, which the images have taken off the hole's energy and is added back.

A hole in O1's 1s shell, on a 2×2×2 mesh. The settings with the hole are below, and then the last cycles without it and with it.

```
ENCUT = 450
LREAL = Auto
NBANDS = 236
ISMEAR = 0
SIGMA = 0.03
METAGGA = R2SCAN
ICORELEVEL = 2
CLNT = 1
CLN = 1
CLL = 0
CLZ = 1
NELECT = 448.0

       N       E                     dE             d eps       ncg     rms          rms(c)
DAV:   7    -0.122462641275E+04    0.28807E-04   -0.23773E-03  4215   0.187E-01    0.577E-02
DAV:   8    -0.122462636450E+04    0.48255E-04   -0.26731E-04  3480   0.762E-02
   1 F= -.12246264E+04 E0= -.12246264E+04  d E =-.333871E-17
the core state eigenenergies are
   1-  1s   -513.6747

       N       E                     dE             d eps       ncg     rms          rms(c)
DAV:  14    -0.135661642138E+04   -0.13523E-03   -0.10322E-03  3165   0.564E-02    0.409E-02
DAV:  15    -0.135661643714E+04   -0.15762E-04   -0.72288E-05  2145   0.234E-02
   1 F= -.13566164E+04 E0= -.13566164E+04  d E =-.100930E-15
```

VASP's list of core levels for the supercell without the hole has it at -513.6747 eV. So the hole adds (-1356.616) − (-1224.626) + (-513.675) + 0.396 = -645.269 eV to the level's depth.

A hole in Sb1's 3d shell, on a 2×2×2 mesh. The settings with the hole are below, and then the last cycles without it and with it.

```
ENCUT = 450
LREAL = Auto
NBANDS = 241
ISMEAR = 0
SIGMA = 0.03
NELECT = 458.0
METAGGA = R2SCAN
ICORELEVEL = 2
CLNT = 2
CLN = 3
CLL = 2
CLZ = 1

       N       E                     dE             d eps       ncg     rms          rms(c)
DAV:   7    -0.122460223155E+04   -0.21054E-04   -0.15322E-03  4768   0.118E-01    0.487E-02
DAV:   8    -0.122460221753E+04    0.14015E-04   -0.18599E-04  1936   0.488E-02
   1 F= -.12246022E+04 E0= -.12246022E+04  d E =-.206595E-27
the core state eigenenergies are
  49-  1s -30410.2356  2s  -4645.6259  2p  -4175.9481  3s   -914.5531  3p   -760.2423
       3d   -524.8889  4s   -147.6265  4p    -99.8769

       N       E                     dE             d eps       ncg     rms          rms(c)
DAV:  11    -0.150656707463E+04   -0.97000E-04   -0.14022E-03  4496   0.127E-01    0.916E-02
DAV:  12    -0.150656709097E+04   -0.16337E-04   -0.55412E-04  3184   0.191E-01
   1 F= -.15065671E+04 E0= -.15065671E+04  d E =-.497315E-31
```

VASP's list of core levels for the supercell without the hole has it at -524.8889 eV. So the hole adds (-1506.567) − (-1224.602) + (-524.889) + 0.396 = -806.458 eV to the level's depth.

| Site | Depth (eV) | Hole taken from | What it adds (eV) | Sum (eV) |
| --- | --- | --- | --- | --- |
| O1 | 517.311 | O1 | -645.269 | -127.958 |
| Sb1 | 528.596 | Sb1 | -806.458 | -277.862 |

### LuBO3, a competing phase

Within 0.02 Å its space group is C2/c, and its cell of 30 atoms has these vectors in Å, which fix x, y and z: a₁ = (5.5679, -3.2202, 0.0001); a₂ = (5.5679, 3.2202, 0.0001); a₃ = (-3.6452, 0.0000, 8.7260). Each atom's number in VASP's tables for this cell (a supercell has its own), its site and its fractional coordinates are:

(This output is printed above, under “Field gradients at the nuclei of Lu3B8Sb5O24, polymorph S11”.)

(This table is printed above, under “NMR shieldings of Lu3B8Sb5O24, polymorph S11”.)

The ground state in r²SCAN, on a 4×4×3 mesh, where the highest filled level is at 2.2908 and the lowest empty one at 8.4241 eV. Its core levels, by atom, are:

```
       N       E                     dE             d eps       ncg     rms          rms(c)
DAV:  13    -0.480392588695E+03    0.22576E-05   -0.17878E-05  4368   0.908E-02
   1 F= -.48039259E+03 E0= -.48039259E+03  d E =-.681968E-55

the core state eigenenergies are
   1-  1s   -177.7845
   2-  1s   -177.7845
   3-  1s   -177.7845
   4-  1s   -177.7845
   5-  1s   -177.7214
   6-  1s   -177.7214
   7-  1s   -514.3719
   8-  1s   -514.3719
   9-  1s   -514.3719
  10-  1s   -514.3719
  11-  1s   -514.3198
  12-  1s   -514.3198
  13-  1s   -514.3198
  14-  1s   -514.3198
  15-  1s   -514.3174
  16-  1s   -514.3174
  17-  1s   -514.3174
  18-  1s   -514.3174
  19-  1s   -514.9747
  20-  1s   -514.9747
  21-  1s   -514.9747
  22-  1s   -514.9747
  23-  1s   -514.9861
  24-  1s   -514.9861
  25-  1s -63394.2923  2s -10820.9322  2p  -9526.4301  3s  -2461.6069  3p  -2071.8039
       3d  -1605.0332  4s   -492.2596  4p   -363.5267  4d   -195.1044
  26-  1s -63394.2923  2s -10820.9322  2p  -9526.4301  3s  -2461.6069  3p  -2071.8039
       3d  -1605.0332  4s   -492.2596  4p   -363.5267  4d   -195.1044
  27-  1s -63394.2235  2s -10820.8645  2p  -9526.3622  3s  -2461.5407  3p  -2071.7377
       3d  -1604.9670  4s   -492.1884  4p   -363.4546  4d   -195.0313
  28-  1s -63394.2235  2s -10820.8645  2p  -9526.3622  3s  -2461.5407  3p  -2071.7377
       3d  -1604.9670  4s   -492.1884  4p   -363.4546  4d   -195.0313
  29-  1s -63394.2235  2s -10820.8645  2p  -9526.3622  3s  -2461.5407  3p  -2071.7377
       3d  -1604.9670  4s   -492.1884  4p   -363.4546  4d   -195.0313
  30-  1s -63394.2235  2s -10820.8645  2p  -9526.3622  3s  -2461.5407  3p  -2071.7377
       3d  -1604.9670  4s   -492.1884  4p   -363.4546  4d   -195.0313
```

The ground state in LAK, on a 4×4×3 mesh, where the highest filled level is at 2.3859 and the lowest empty one at 8.5315 eV. Its core levels, by atom, are:

```
       N       E                     dE             d eps       ncg     rms          rms(c)
DAV:  79     0.981038412143E+02    0.28384E-07   -0.12028E-05  4168   0.136E-01
   1 F= 0.98103841E+02 E0= 0.98103841E+02  d E =-.448364E-24

the core state eigenenergies are
   1-  1s   -177.5880
   2-  1s   -177.5880
   3-  1s   -177.5880
   4-  1s   -177.5880
   5-  1s   -177.5189
   6-  1s   -177.5189
   7-  1s   -514.9322
   8-  1s   -514.9322
   9-  1s   -514.9322
  10-  1s   -514.9322
  11-  1s   -514.8770
  12-  1s   -514.8770
  13-  1s   -514.8770
  14-  1s   -514.8770
  15-  1s   -514.8722
  16-  1s   -514.8722
  17-  1s   -514.8722
  18-  1s   -514.8722
  19-  1s   -515.5632
  20-  1s   -515.5632
  21-  1s   -515.5632
  22-  1s   -515.5632
  23-  1s   -515.5732
  24-  1s   -515.5732
  25-  1s -63426.3003  2s -10840.0524  2p  -9547.2878  3s  -2469.6890  3p  -2080.3344
       3d  -1614.8505  4s   -496.0888  4p   -367.3309  4d   -198.8215
  26-  1s -63426.3003  2s -10840.0524  2p  -9547.2878  3s  -2469.6890  3p  -2080.3344
       3d  -1614.8505  4s   -496.0888  4p   -367.3309  4d   -198.8215
  27-  1s -63426.2561  2s -10840.0105  2p  -9547.2456  3s  -2469.6485  3p  -2080.2938
       3d  -1614.8102  4s   -496.0365  4p   -367.2768  4d   -198.7655
  28-  1s -63426.2561  2s -10840.0105  2p  -9547.2456  3s  -2469.6485  3p  -2080.2938
       3d  -1614.8102  4s   -496.0365  4p   -367.2768  4d   -198.7655
  29-  1s -63426.2561  2s -10840.0105  2p  -9547.2456  3s  -2469.6485  3p  -2080.2938
       3d  -1614.8102  4s   -496.0365  4p   -367.2768  4d   -198.7655
  30-  1s -63426.2561  2s -10840.0105  2p  -9547.2456  3s  -2469.6485  3p  -2080.2938
       3d  -1614.8102  4s   -496.0365  4p   -367.2768  4d   -198.7655
```

A level's depth is the highest filled level less its own energy:

| Site | Shell | Depth in r²SCAN (eV) | Depth in LAK (eV) |
| --- | --- | --- | --- |
| B1 | 1s | 180.075 | 179.974 |
| B2 | 1s | 180.012 | 179.905 |
| O1 | 1s | 516.663 | 517.318 |
| O2 | 1s | 516.611 | 517.263 |
| O3 | 1s | 516.608 | 517.258 |
| O4 | 1s | 517.265 | 517.949 |
| O5 | 1s | 517.277 | 517.959 |
| Lu1 | 3d | 1607.324 | 1617.236 |
| Lu2 | 3d | 1607.258 | 1617.196 |

Its holes are made in a supercell of 90 atoms, in which a hole's images lie at least 9.5 Å away. The electron leaves the cell, whose charge a uniform background cancels.

The charge's images are screened by the electrons' permittivity, which r²SCAN gives, for independent particles and at zero frequency, as:

```
  frequency dependent      REAL DIELECTRIC FUNCTION (independent particle, no local field effects) density-density
     E(ev)        X           Y           Z          XY          YZ          ZX
  --------------------------------------------------------------------------------------------------------------
    0.000000    3.442716    3.441419    3.486086    0.000000    0.000000    0.012569
```

With it, Ewald's sum for a point charge in this supercell gives 0.610 eV, which the images have taken off the hole's energy and is added back.

A hole in B2's 1s shell, on a 2×2×2 mesh. The settings with the hole are below, and then the last cycles without it and with it.

```
ENCUT = 450
LREAL = Auto
NBANDS = 428
ISMEAR = 0
SIGMA = 0.03
METAGGA = R2SCAN
ICORELEVEL = 2
CLNT = 1
CLN = 1
CLL = 0
CLZ = 1
NELECT = 828.0

       N       E                     dE             d eps       ncg     rms          rms(c)
DAV:  11    -0.144097656207E+04   -0.21958E-03   -0.16093E-03  5592   0.178E-01    0.131E-01
DAV:  12    -0.144097649681E+04    0.65263E-04   -0.25951E-04  4712   0.657E-01
   1 F= -.14409765E+04 E0= -.14409765E+04  d E =-.271476E-29
the core state eigenenergies are
   1-  1s   -178.4379

       N       E                     dE             d eps       ncg     rms          rms(c)
DAV:  14    -0.146213741809E+04   -0.54622E-03   -0.54067E-03  6696   0.212E-01    0.163E-01
DAV:  15    -0.146213742394E+04   -0.58501E-05   -0.13316E-04  4024   0.248E-02
   1 F= -.14621374E+04 E0= -.14621374E+04  d E =-.827265E-13
```

VASP's list of core levels for the supercell without the hole has it at -178.4379 eV. So the hole adds (-1462.137) − (-1440.976) + (-178.438) + 0.610 = -198.988 eV to the level's depth.

A hole in O3's 1s shell, on a 2×2×2 mesh. The settings with the hole are below, and then the last cycles without it and with it.

```
ENCUT = 450
LREAL = Auto
NBANDS = 428
ISMEAR = 0
SIGMA = 0.03
METAGGA = R2SCAN
ICORELEVEL = 2
CLNT = 2
CLN = 1
CLL = 0
CLZ = 1
NELECT = 828.0

       N       E                     dE             d eps       ncg     rms          rms(c)
DAV:  12    -0.144101140768E+04   -0.26348E-03   -0.33560E-03  5832   0.159E-01    0.893E-02
DAV:  13    -0.144101148080E+04   -0.73120E-04   -0.45659E-04  5496   0.134E-01
   1 F= -.14410115E+04 E0= -.14410115E+04  d E =-.753722E-28
the core state eigenenergies are
  19-  1s   -515.1095

       N       E                     dE             d eps       ncg     rms          rms(c)
DAV:  17    -0.157072355753E+04   -0.15578E-03   -0.18966E-03  6296   0.142E-01    0.757E-02
DAV:  18    -0.157072356397E+04   -0.64382E-05   -0.11000E-04  3816   0.424E-02
   1 F= -.15707236E+04 E0= -.15707236E+04  d E =-.103180E-29
```

VASP's list of core levels for the supercell without the hole has it at -515.1095 eV. So the hole adds (-1570.724) − (-1441.011) + (-515.110) + 0.610 = -644.211 eV to the level's depth.

A hole in O5's 1s shell, on a 2×2×2 mesh. The settings with the hole are below, and then the last cycles without it and with it.

```
ENCUT = 450
LREAL = Auto
NBANDS = 428
ISMEAR = 0
SIGMA = 0.03
METAGGA = R2SCAN
ICORELEVEL = 2
CLNT = 2
CLN = 1
CLL = 0
CLZ = 1
NELECT = 828.0

       N       E                     dE             d eps       ncg     rms          rms(c)
DAV:  11    -0.144100991757E+04   -0.10820E-03   -0.11452E-03  5616   0.135E-01    0.102E-01
DAV:  12    -0.144100995794E+04   -0.40370E-04   -0.64526E-04  5504   0.383E-01
   1 F= -.14410100E+04 E0= -.14410100E+04  d E =-.227668E-34
the core state eigenenergies are
  19-  1s   -515.7971

       N       E                     dE             d eps       ncg     rms          rms(c)
DAV:  16    -0.156981578120E+04   -0.28599E-03   -0.26741E-03  6496   0.158E-01    0.173E-01
DAV:  17    -0.156981573144E+04    0.49758E-04   -0.34654E-05  4000   0.150E-01
   1 F= -.15698157E+04 E0= -.15698157E+04  d E =-.644802E-46
```

VASP's list of core levels for the supercell without the hole has it at -515.7971 eV. So the hole adds (-1569.816) − (-1441.010) + (-515.797) + 0.610 = -643.992 eV to the level's depth.

A hole in Lu2's 3d shell, on a 2×2×2 mesh. The settings with the hole are below, and then the last cycles without it and with it.

```
ENCUT = 450
LREAL = Auto
NBANDS = 428
ISMEAR = 0
SIGMA = 0.03
METAGGA = R2SCAN
ICORELEVEL = 2
CLNT = 3
CLN = 3
CLL = 2
CLZ = 1
NELECT = 828.0

       N       E                     dE             d eps       ncg     rms          rms(c)
DAV:   9    -0.144101301245E+04   -0.44609E-03   -0.45193E-03  5808   0.191E-01    0.145E-01
DAV:  10    -0.144101308213E+04   -0.69686E-04   -0.28877E-04  5240   0.529E-01
   1 F= -.14410131E+04 E0= -.14410131E+04  d E =-.219620E-29
the core state eigenenergies are
  73-  1s -63394.9410  2s -10821.5827  2p  -9527.0803  3s  -2462.2578  3p  -2072.4547
       3d  -1605.6843  4s   -492.8950  4p   -364.1599  4d   -195.7350

       N       E                     dE             d eps       ncg     rms          rms(c)
DAV:  13    -0.217651072647E+04   -0.46297E-03   -0.50254E-03  6472   0.526E-01    0.720E-02
DAV:  14    -0.217651076370E+04   -0.37236E-04   -0.27763E-04  4680   0.164E-01
   1 F= -.21765108E+04 E0= -.21765108E+04  d E =-.469354E-14
```

VASP's list of core levels for the supercell without the hole has it at -1605.6843 eV. So the hole adds (-2176.511) − (-1441.013) + (-1605.684) + 0.610 = -2340.572 eV to the level's depth.

| Site | Depth (eV) | Hole taken from | What it adds (eV) | Sum (eV) |
| --- | --- | --- | --- | --- |
| B1 | 180.075 | B2 | -198.988 | -18.913 |
| B2 | 180.012 | B2 | -198.988 | -18.976 |
| O1 | 516.663 | O3 | -644.211 | -127.548 |
| O2 | 516.611 | O3 | -644.211 | -127.601 |
| O3 | 516.608 | O3 | -644.211 | -127.603 |
| O4 | 517.265 | O5 | -643.992 | -126.727 |
| O5 | 517.277 | O5 | -643.992 | -126.716 |
| Lu1 | 1607.324 | Lu2 | -2340.572 | -733.248 |
| Lu2 | 1607.258 | Lu2 | -2340.572 | -733.314 |

### Shifts

The mean of B's sums in LuB3O6, weighted by atoms, is -18.574 eV. So B1's line lies at -18.766 − (-18.574) = -0.19 eV from it. The column without the hole is the same difference of the depths alone, and the error bar is how much that changes in LAK.

| Element | Reference | Mean of its sums (eV) |
| --- | --- | --- |
| B | LuB3O6 | -18.574 |
| O | LuB3O6 | -126.593 |
| Sb | Sb2O3 | -277.862 |
| Lu | LuB3O6 | -732.728 |

| Line | Phase | Site | Atoms | Reference | Shift (eV) | That shell's level, without the hole (eV) | Own hole |
| --- | --- | --- | --- | --- | --- | --- | --- |
| B 1s | S11 | B1 | 1 | LuB3O6 | -0.19 ± <0.01 | +0.12 | no |
| B 1s | S11 | B2 | 1 | LuB3O6 | -0.61 ± <0.01 | -0.33 | yes |
| B 1s | S11 | B3 | 1 | LuB3O6 | -0.44 ± <0.01 | -0.11 | yes |
| B 1s | S11 | B4 | 1 | LuB3O6 | -0.19 ± <0.01 | +0.12 | yes |
| B 1s | S11 | B5 | 1 | LuB3O6 | -0.31 ± <0.01 | -0.01 | yes |
| B 1s | S11 | B6 | 1 | LuB3O6 | -0.35 ± <0.01 | -0.04 | no |
| B 1s | S11 | B7 | 1 | LuB3O6 | -0.31 ± 0.01 | -0.01 | no |
| B 1s | S11 | B8 | 1 | LuB3O6 | -0.29 ± <0.01 | +0.01 | no |
| B 1s | LuB3O6 | B1 | 8 | LuB3O6 | +0.19 ± 0.01 | +0.19 | no |
| B 1s | LuB3O6 | B2 | 8 | LuB3O6 | +0.02 ± <0.01 | +0.03 | yes |
| B 1s | LuB3O6 | B3 | 8 | LuB3O6 | -0.33 ± <0.01 | -0.34 | yes |
| B 1s | LuB3O6 | B4 | 8 | LuB3O6 | +0.20 ± <0.01 | +0.20 | no |
| B 1s | LuB3O6 | B5 | 8 | LuB3O6 | +0.07 ± 0.01 | +0.07 | no |
| B 1s | LuB3O6 | B6 | 8 | LuB3O6 | -0.15 ± <0.01 | -0.15 | no |
| B 1s | LuBO3 | B1 | 4 | LuB3O6 | -0.34 ± <0.01 | -0.19 | no |
| B 1s | LuBO3 | B2 | 2 | LuB3O6 | -0.40 ± 0.01 | -0.25 | yes |
| O 1s | S11 | O1 | 1 | LuB3O6 | -0.62 ± <0.01 | +0.02 | yes |
| O 1s | S11 | O2 | 1 | LuB3O6 | -0.19 ± 0.01 | +0.77 | no |
| O 1s | S11 | O3 | 1 | LuB3O6 | +0.15 ± <0.01 | +1.04 | no |
| O 1s | S11 | O4 | 1 | LuB3O6 | -0.57 ± 0.01 | +0.07 | no |
| O 1s | S11 | O5 | 1 | LuB3O6 | -0.08 ± 0.01 | +0.88 | no |
| O 1s | S11 | O6 | 1 | LuB3O6 | -0.06 ± 0.02 | +0.80 | yes |
| O 1s | S11 | O7 | 1 | LuB3O6 | -0.69 ± 0.01 | -0.05 | no |
| O 1s | S11 | O8 | 1 | LuB3O6 | -0.20 ± <0.01 | +0.76 | yes |
| O 1s | S11 | O9 | 1 | LuB3O6 | -0.64 ± 0.02 | -0.09 | yes |
| O 1s | S11 | O10 | 1 | LuB3O6 | -0.05 ± 0.01 | +0.81 | no |
| O 1s | S11 | O11 | 1 | LuB3O6 | +0.21 ± <0.01 | +1.09 | yes |
| O 1s | S11 | O12 | 1 | LuB3O6 | +0.23 ± 0.02 | +1.00 | no |
| O 1s | S11 | O13 | 1 | LuB3O6 | -0.60 ± 0.01 | +0.15 | yes |
| O 1s | S11 | O14 | 1 | LuB3O6 | -0.59 ± <0.01 | +0.05 | no |
| O 1s | S11 | O15 | 1 | LuB3O6 | -0.48 ± 0.03 | +0.07 | no |
| O 1s | S11 | O16 | 1 | LuB3O6 | +0.15 ± 0.01 | +1.04 | no |
| O 1s | S11 | O17 | 1 | LuB3O6 | +0.08 ± <0.01 | +0.97 | no |
| O 1s | S11 | O18 | 1 | LuB3O6 | +0.01 ± 0.01 | +0.87 | no |
| O 1s | S11 | O19 | 1 | LuB3O6 | +0.18 ± 0.02 | +0.95 | no |
| O 1s | S11 | O20 | 1 | LuB3O6 | +0.05 ± <0.01 | +0.92 | no |
| O 1s | S11 | O21 | 1 | LuB3O6 | -0.53 ± 0.02 | +0.02 | no |
| O 1s | S11 | O22 | 1 | LuB3O6 | -0.43 ± 0.03 | +0.12 | no |
| O 1s | S11 | O23 | 1 | LuB3O6 | +0.32 ± 0.02 | +1.09 | yes |
| O 1s | S11 | O24 | 1 | LuB3O6 | -0.14 ± 0.02 | +0.69 | yes |
| O 1s | LuB3O6 | O1 | 8 | LuB3O6 | -0.66 ± <0.01 | -0.66 | no |
| O 1s | LuB3O6 | O2 | 8 | LuB3O6 | +0.87 ± 0.04 | +0.87 | yes |
| O 1s | LuB3O6 | O3 | 8 | LuB3O6 | -0.21 ± <0.01 | -0.21 | no |
| O 1s | LuB3O6 | O4 | 8 | LuB3O6 | +0.45 ± 0.02 | +0.45 | no |
| O 1s | LuB3O6 | O5 | 8 | LuB3O6 | -0.05 ± <0.01 | -0.05 | no |
| O 1s | LuB3O6 | O6 | 8 | LuB3O6 | -0.05 ± 0.01 | -0.05 | yes |
| O 1s | LuB3O6 | O7 | 8 | LuB3O6 | +0.18 ± 0.03 | +0.18 | no |
| O 1s | LuB3O6 | O8 | 4 | LuB3O6 | -0.08 ± 0.01 | -0.08 | no |
| O 1s | LuB3O6 | O9 | 8 | LuB3O6 | -0.34 ± 0.02 | -0.34 | no |
| O 1s | LuB3O6 | O10 | 4 | LuB3O6 | -0.01 ± 0.02 | -0.01 | no |
| O 1s | LuB3O6 | O11 | 4 | LuB3O6 | +0.13 ± 0.01 | +0.13 | no |
| O 1s | LuB3O6 | O12 | 4 | LuB3O6 | -0.21 ± <0.01 | -0.21 | no |
| O 1s | LuB3O6 | O13 | 4 | LuB3O6 | -0.07 ± 0.02 | -0.07 | no |
| O 1s | LuB3O6 | O14 | 8 | LuB3O6 | -0.28 ± 0.01 | -0.28 | no |
| O 1s | LuB3O6 | O15 | 4 | LuB3O6 | +0.43 ± 0.02 | +0.43 | no |
| O 1s | Sb2O3 | O1 | 12 | LuB3O6 | -1.37 ± 0.06 | +0.17 | yes |
| O 1s | LuBO3 | O1 | 4 | LuB3O6 | -0.96 ± 0.07 | -0.48 | no |
| O 1s | LuBO3 | O2 | 4 | LuB3O6 | -1.01 ± 0.07 | -0.53 | no |
| O 1s | LuBO3 | O3 | 4 | LuB3O6 | -1.01 ± 0.08 | -0.53 | yes |
| O 1s | LuBO3 | O4 | 4 | LuB3O6 | -0.13 ± 0.04 | +0.13 | no |
| O 1s | LuBO3 | O5 | 2 | LuB3O6 | -0.12 ± 0.04 | +0.14 | yes |
| Sb 3d | S11 | Sb1 | 1 | Sb2O3 | +0.92 ± 0.01 | +0.68 | no |
| Sb 3d | S11 | Sb2 | 1 | Sb2O3 | +0.98 ± 0.01 | +0.74 | no |
| Sb 3d | S11 | Sb3 | 1 | Sb2O3 | +0.82 ± 0.02 | +0.59 | yes |
| Sb 3d | S11 | Sb4 | 1 | Sb2O3 | +0.90 ± 0.02 | +0.66 | yes |
| Sb 3d | S11 | Sb5 | 1 | Sb2O3 | +0.99 ± 0.01 | +0.75 | yes |
| Lu 3d | S11 | Lu1 | 1 | LuB3O6 | +0.08 ± 0.05 | +0.21 | no |
| Lu 3d | S11 | Lu2 | 1 | LuB3O6 | +0.09 ± 0.05 | +0.22 | yes |
| Lu 3d | S11 | Lu3 | 1 | LuB3O6 | +0.14 ± 0.04 | +0.28 | no |
| Lu 3d | LuB3O6 | Lu1 | 4 | LuB3O6 | +0.33 ± 0.09 | +0.29 | no |
| Lu 3d | LuB3O6 | Lu2 | 4 | LuB3O6 | +0.17 ± 0.01 | +0.13 | yes |
| Lu 3d | LuB3O6 | Lu3 | 4 | LuB3O6 | -0.32 ± 0.01 | -0.27 | no |
| Lu 3d | LuB3O6 | Lu4 | 4 | LuB3O6 | -0.19 ± 0.07 | -0.14 | yes |
| Lu 3d | LuBO3 | Lu1 | 2 | LuB3O6 | -0.52 ± 0.04 | -0.39 | no |
| Lu 3d | LuBO3 | Lu2 | 4 | LuB3O6 | -0.59 ± 0.01 | -0.46 | yes |

The spacing of two elements' lines needs no valence top, and no correction for images while both holes stay compact, so its change from a competing phase is the surer mark. Its error bar is how much the same change, taken from the depths alone, differs in LAK.

| Lines | Phase | Competing phase | Difference of the mean sums (eV) | The same in the competing phase (eV) | Change (eV) |
| --- | --- | --- | --- | --- | --- |
| O 1s − B 1s | S11 | LuB3O6 | -107.869 | -108.019 | +0.15 ± 0.01 |
| O 1s − B 1s | S11 | LuBO3 | -107.869 | -108.363 | +0.49 ± 0.07 |
| Lu 3d − B 1s | S11 | LuB3O6 | -713.712 | -714.154 | +0.44 ± 0.05 |
| Lu 3d − B 1s | S11 | LuBO3 | -713.712 | -714.358 | +0.65 ± 0.07 |
| Sb 3d − O 1s | S11 | Sb2O3 | -150.161 | -149.904 | -0.26 ± 0.06 |
| Lu 3d − O 1s | S11 | LuB3O6 | -605.842 | -606.135 | +0.29 ± 0.04 |
| Lu 3d − O 1s | S11 | LuBO3 | -605.842 | -605.995 | +0.15 ± 0.01 |

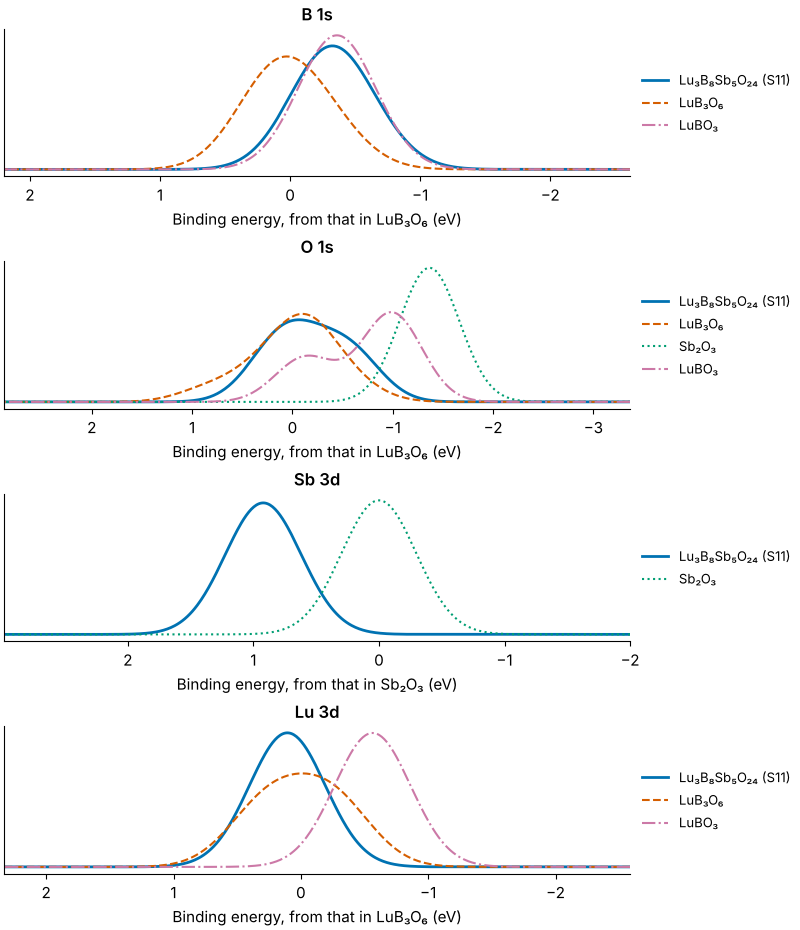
The core-level photoemission lines of Lu3B8Sb5O24 (S11) and of its competing phases, with a core hole, in r²SCAN. Each crystal's energies are counted from its own valence top, or Fermi level if it has no gap, so unless both are metals, an offset between two crystals' lines includes the difference between those zeros. Each panel's zero is the mean line of the phase that its axis names. Lines are drawn 0.7 eV wide, without spin–orbit partners or satellites.

Each is the whole time from the start to the converged result. Like runs can differ several times over from one machine to another.

```
```

## Valence photoemission of Lu3B8Sb5O24, polymorph S11

An X-ray ejects a valence electron from close to a nucleus, where its orbital is much as in the free atom. So the spectrum is the density of filled states, with each element's s, p, d and f parts weighted by that atomic shell's cross-section: I(E) = Σ (σ/s) × D(E), with s the share that is explained below. The weights fall at different rates as the photons harden, so two photon energies tell the orbitals apart.

The states are from r²SCAN, at a cutoff of 500 eV, on the structure that r²SCAN+rVV10 relaxed, and are repeated in LAK, a meta-GGA of another design, for an error bar. Their energies are Kohn–Sham levels, which put localised bands at too small a binding energy. Spin–orbit splitting, satellites, lifetimes and the angle of emission are left out. Spectra are broadened to 0.6 eV at half height.

A cross-section is for a whole electron, while D(E) counts only the part of each state that lies inside the atoms' spheres. So each cross-section is divided by the share of the free atom's orbital that lies inside the same sphere. That is rough where the share is small, as for a cation's empty outer shells.

Nothing bound by more than 34 eV is shown.

Polymorph S11 has the space group P1 and 40 atoms in its cell.

For reference, LuB3O6, Sb2O3 and LuBO3 are relaxed in the same way and put through the same calculation. They made up the lowest mixture of competing phases at 0 K in the learned potential of the structure search. DFT may favour another mixture, so a sample that split could hold other phases, with other spectra.

The cross-sections are calculated for free atoms in their ground configurations, in the Hartree–Fock–Slater model, without relativity. For each electron of a shell l they are σ = (4π²αω/3)[l R(l − 1)² + (l + 1) R(l + 1)²]/(2l + 1), with R the radial dipole integral to the continuum. Each orbital is given the cross-section of the element's outermost shell of that kind. Where the filled s or p shell beneath is in the valence too, states within 6 eV of that deep band's peak are given the deep shell's cross-section instead. A d or f part with no such shell in the valence is mostly the neighbours' tails, and gets no weight.

| Shell | Level in the free atom (eV) | Barns per electron at 1.5 keV | Barns per electron at 6 keV | Radius set for the sphere (Å) | Share inside it |
| --- | --- | --- | --- | --- | --- |
| B 2s | -12.6 | 146 | 2.13 | 0.85 | 0.422 |
| B 2p | -6.7 | 2.68 | 0.00998 | 0.85 | 0.358 |
| O 2s | -29.2 | 934 | 18.3 | 0.85 | 0.85 |
| O 2p | -14.2 | 63.5 | 0.31 | 0.85 | 0.778 |
| Sb 5s | -14.9 | 737 | 50.7 | 1.39 | 0.737 |
| Sb 5p | -7.3 | 516 | 23.3 | 1.39 | 0.503 |
| Sb 4d | -43.0 | 4230 | 58.2 | 1.39 | 0.998 |
| Lu 6p | -3.1 | 86.6 | 5.57 | 1.45 | 0.0512 |
| Lu 5p | -34.9 | 2190 | 141 | 1.45 | 0.984 |
| Lu 5d | -5.3 | 940 | 26.9 | 1.45 | 0.724 |
| Lu 4f | -24.7 | 6690 | 36.2 | 1.45 | 0.999 |
| Lu 6s | -5.7 | 204 | 15.5 | 1.45 | 0.202 |

### Lu3B8Sb5O24, polymorph S11

In r²SCAN, on a 4×4×4 mesh, the highest filled level is at 3.0205 eV. The settings and the last cycles are below, and then, as a sample of VASP's projections, those of the highest filled band at the first k-point. The atoms are 8 B, 24 O, 5 Sb, 3 Lu, in that order.

```
ENCUT = 500
ISMEAR = 0
SIGMA = 0.03
METAGGA = R2SCAN
LORBIT = 1
RWIGS = 0.85 0.85 1.39 1.45

       N       E                     dE             d eps       ncg     rms          rms(c)
DAV:  14    -0.543252096197E+03   -0.59268E-04   -0.57017E-04 16384   0.131E-01    0.864E-02
DAV:  15    -0.543252105193E+03   -0.89960E-05   -0.90406E-05 12040   0.891E-02
   1 F= -.54325211E+03 E0= -.54325211E+03  d E =-.153133E-42

band   159 # energy    2.97472648 # occ.  2.00000000
ion      s     py     pz     px    dxy    dyz    dz2    dxz  x2-y2  fy3x2   fxyz   fyz2    fz3   fxz2   fzx2    fx3    tot
    1  0.000  0.000  0.000  0.000  0.000  0.000  0.000  0.000  0.000  0.000  0.000  0.000  0.000  0.000  0.000  0.000  0.001
    2  0.000  0.001  0.000  0.000  0.000  0.000  0.000  0.000  0.000  0.000  0.000  0.000  0.000  0.000  0.000  0.000  0.002
    3  0.000  0.000  0.001  0.001  0.000  0.001  0.000  0.000  0.000  0.000  0.000  0.000  0.000  0.000  0.000  0.000  0.003
    4  0.000  0.001  0.000  0.001  0.000  0.000  0.000  0.000  0.000  0.000  0.000  0.000  0.000  0.000  0.000  0.000  0.003
    5  0.000  0.000  0.000  0.000  0.000  0.000  0.000  0.000  0.000  0.000  0.000  0.000  0.000  0.000  0.000  0.000  0.001
    6  0.000  0.002  0.000  0.000  0.000  0.000  0.000  0.000  0.000  0.000  0.000  0.000  0.000  0.000  0.000  0.000  0.003
    7  0.001  0.000  0.001  0.000  0.001  0.001  0.000  0.000  0.000  0.000  0.000  0.000  0.000  0.000  0.000  0.000  0.004
    8  0.000  0.000  0.000  0.001  0.000  0.000  0.000  0.000  0.000  0.000  0.000  0.000  0.000  0.000  0.000  0.000  0.002
    9  0.000  0.000  0.000  0.000  0.000  0.000  0.000  0.000  0.000  0.000  0.000  0.000  0.000  0.000  0.000  0.000  0.001
   10  0.001  0.004  0.005  0.045  0.000  0.000  0.000  0.000  0.000  0.000  0.000  0.000  0.000  0.000  0.000  0.000  0.055
   11  0.000  0.000  0.000  0.000  0.000  0.000  0.000  0.000  0.000  0.000  0.000  0.000  0.000  0.000  0.000  0.000  0.000
   12  0.003  0.059  0.028  0.004  0.000  0.000  0.000  0.000  0.000  0.000  0.000  0.000  0.000  0.000  0.000  0.000  0.095
   13  0.000  0.018  0.001  0.039  0.000  0.000  0.000  0.000  0.000  0.000  0.000  0.000  0.000  0.000  0.000  0.000  0.058
   14  0.000  0.027  0.011  0.005  0.000  0.000  0.000  0.000  0.000  0.000  0.000  0.000  0.000  0.000  0.000  0.000  0.044
   15  0.000  0.025  0.015  0.005  0.000  0.000  0.000  0.000  0.000  0.000  0.000  0.000  0.000  0.000  0.000  0.000  0.046
   16  0.000  0.002  0.019  0.014  0.000  0.000  0.000  0.000  0.000  0.000  0.000  0.000  0.000  0.000  0.000  0.000  0.035
   17  0.000  0.000  0.000  0.002  0.000  0.000  0.000  0.000  0.000  0.000  0.000  0.000  0.000  0.000  0.000  0.000  0.003
   18  0.000  0.004  0.000  0.001  0.000  0.000  0.000  0.000  0.000  0.000  0.000  0.000  0.000  0.000  0.000  0.000  0.005
   19  0.000  0.002  0.001  0.002  0.000  0.000  0.000  0.000  0.000  0.000  0.000  0.000  0.000  0.000  0.000  0.000  0.005
   20  0.000  0.001  0.000  0.003  0.000  0.000  0.000  0.000  0.000  0.000  0.000  0.000  0.000  0.000  0.000  0.000  0.004
   21  0.001  0.003  0.002  0.006  0.000  0.000  0.000  0.000  0.000  0.000  0.000  0.000  0.000  0.000  0.000  0.000  0.011
   22  0.000  0.000  0.013  0.000  0.000  0.000  0.000  0.000  0.000  0.000  0.000  0.000  0.000  0.000  0.000  0.000  0.014
   23  0.000  0.000  0.000  0.001  0.000  0.000  0.000  0.000  0.000  0.000  0.000  0.000  0.000  0.000  0.000  0.000  0.002
   24  0.001  0.002  0.002  0.001  0.000  0.000  0.000  0.000  0.000  0.000  0.000  0.000  0.000  0.000  0.000  0.000  0.005
   25  0.000  0.010  0.002  0.007  0.000  0.000  0.000  0.000  0.000  0.000  0.000  0.000  0.000  0.000  0.000  0.000  0.020
   26  0.000  0.001  0.000  0.000  0.000  0.000  0.000  0.000  0.000  0.000  0.000  0.000  0.000  0.000  0.000  0.000  0.001
   27  0.000  0.002  0.008  0.013  0.000  0.000  0.000  0.000  0.000  0.000  0.000  0.000  0.000  0.000  0.000  0.000  0.023
   28  0.000  0.004  0.000  0.010  0.000  0.000  0.000  0.000  0.000  0.000  0.000  0.000  0.000  0.000  0.000  0.000  0.014
   29  0.000  0.008  0.003  0.001  0.000  0.000  0.000  0.000  0.000  0.000  0.000  0.000  0.000  0.000  0.000  0.000  0.012
   30  0.000  0.000  0.002  0.001  0.000  0.000  0.000  0.000  0.000  0.000  0.000  0.000  0.000  0.000  0.000  0.000  0.003
   31  0.002  0.007  0.017  0.001  0.000  0.000  0.000  0.000  0.000  0.000  0.000  0.000  0.000  0.000  0.000  0.000  0.027
   32  0.000  0.002  0.001  0.015  0.000  0.000  0.000  0.000  0.000  0.000  0.000  0.000  0.000  0.000  0.000  0.000  0.017
   33  0.002  0.001  0.001  0.000  0.000  0.000  0.000  0.001  0.000  0.000  0.001  0.000  0.000  0.000  0.000  0.000  0.007
   34  0.001  0.000  0.000  0.001  0.000  0.000  0.000  0.000  0.000  0.000  0.000  0.000  0.000  0.000  0.000  0.000  0.002
   35  0.135  0.041  0.001  0.009  0.000  0.000  0.000  0.000  0.000  0.000  0.000  0.000  0.001  0.000  0.000  0.000  0.188
   36  0.026  0.000  0.008  0.004  0.000  0.000  0.000  0.000  0.000  0.000  0.000  0.000  0.000  0.000  0.001  0.000  0.040
   37  0.005  0.003  0.001  0.007  0.000  0.000  0.000  0.000  0.000  0.000  0.000  0.000  0.000  0.000  0.000  0.000  0.018
   38  0.000  0.000  0.000  0.000  0.000  0.004  0.001  0.000  0.001  0.000  0.000  0.001  0.000  0.000  0.000  0.000  0.009
   39  0.000  0.000  0.000  0.000  0.000  0.000  0.000  0.002  0.000  0.000  0.000  0.000  0.001  0.000  0.000  0.001  0.005
   40  0.000  0.000  0.000  0.000  0.000  0.000  0.000  0.000  0.000  0.001  0.000  0.000  0.000  0.001  0.000  0.000  0.003
tot    0.182  0.229  0.146  0.200  0.003  0.008  0.002  0.005  0.003  0.002  0.002  0.002  0.002  0.001  0.002  0.002  0.790
```

In LAK, on a 4×4×4 mesh, the highest filled level is at 3.2216 eV. The settings and the last cycles are below, and then, as a sample of VASP's projections, those of the highest filled band at the first k-point. The atoms are 8 B, 24 O, 5 Sb, 3 Lu, in that order.

```
ENCUT = 500
ISMEAR = 0
SIGMA = 0.03
METAGGA = LAK
LORBIT = 1
RWIGS = 0.85 0.85 1.39 1.45

       N       E                     dE             d eps       ncg     rms          rms(c)
DAV:  14     0.372832433825E+02   -0.57808E-04   -0.10674E-03 15640   0.214E-01    0.510E-02
DAV:  15     0.372832732687E+02    0.29886E-04   -0.20053E-04 13784   0.189E-01
   1 F= 0.37283273E+02 E0= 0.37283273E+02  d E =-.800998E-21

band   159 # energy    3.17705352 # occ.  2.00000000
ion      s     py     pz     px    dxy    dyz    dz2    dxz  x2-y2  fy3x2   fxyz   fyz2    fz3   fxz2   fzx2    fx3    tot
    1  0.000  0.000  0.000  0.000  0.000  0.000  0.000  0.000  0.000  0.000  0.000  0.000  0.000  0.000  0.000  0.000  0.001
    2  0.000  0.001  0.000  0.000  0.000  0.000  0.000  0.000  0.000  0.000  0.000  0.000  0.000  0.000  0.000  0.000  0.001
    3  0.000  0.000  0.001  0.001  0.000  0.001  0.000  0.000  0.000  0.000  0.000  0.000  0.000  0.000  0.000  0.000  0.003
    4  0.000  0.001  0.000  0.001  0.000  0.000  0.000  0.000  0.000  0.000  0.000  0.000  0.000  0.000  0.000  0.000  0.003
    5  0.000  0.000  0.000  0.000  0.000  0.000  0.000  0.000  0.000  0.000  0.000  0.000  0.000  0.000  0.000  0.000  0.001
    6  0.000  0.002  0.000  0.000  0.000  0.000  0.000  0.000  0.000  0.000  0.000  0.000  0.000  0.000  0.000  0.000  0.003
    7  0.001  0.000  0.001  0.000  0.001  0.001  0.000  0.000  0.000  0.000  0.000  0.000  0.000  0.000  0.000  0.000  0.004
    8  0.000  0.000  0.000  0.001  0.000  0.000  0.000  0.000  0.000  0.000  0.000  0.000  0.000  0.000  0.000  0.000  0.002
    9  0.000  0.000  0.000  0.000  0.000  0.000  0.000  0.000  0.000  0.000  0.000  0.000  0.000  0.000  0.000  0.000  0.001
   10  0.001  0.004  0.005  0.044  0.000  0.000  0.000  0.000  0.000  0.000  0.000  0.000  0.000  0.000  0.000  0.000  0.054
   11  0.000  0.000  0.000  0.000  0.000  0.000  0.000  0.000  0.000  0.000  0.000  0.000  0.000  0.000  0.000  0.000  0.000
   12  0.003  0.058  0.027  0.004  0.000  0.000  0.000  0.000  0.000  0.000  0.000  0.000  0.000  0.000  0.000  0.000  0.092
   13  0.000  0.018  0.001  0.040  0.000  0.000  0.000  0.000  0.000  0.000  0.000  0.000  0.000  0.000  0.000  0.000  0.059
   14  0.000  0.027  0.011  0.005  0.000  0.000  0.000  0.000  0.000  0.000  0.000  0.000  0.000  0.000  0.000  0.000  0.044
   15  0.000  0.024  0.015  0.005  0.000  0.000  0.000  0.000  0.000  0.000  0.000  0.000  0.000  0.000  0.000  0.000  0.044
   16  0.000  0.002  0.019  0.014  0.000  0.000  0.000  0.000  0.000  0.000  0.000  0.000  0.000  0.000  0.000  0.000  0.035
   17  0.000  0.000  0.000  0.002  0.000  0.000  0.000  0.000  0.000  0.000  0.000  0.000  0.000  0.000  0.000  0.000  0.002
   18  0.000  0.004  0.000  0.001  0.000  0.000  0.000  0.000  0.000  0.000  0.000  0.000  0.000  0.000  0.000  0.000  0.005
   19  0.000  0.002  0.001  0.002  0.000  0.000  0.000  0.000  0.000  0.000  0.000  0.000  0.000  0.000  0.000  0.000  0.005
   20  0.000  0.001  0.000  0.003  0.000  0.000  0.000  0.000  0.000  0.000  0.000  0.000  0.000  0.000  0.000  0.000  0.004
   21  0.001  0.003  0.002  0.005  0.000  0.000  0.000  0.000  0.000  0.000  0.000  0.000  0.000  0.000  0.000  0.000  0.011
   22  0.000  0.000  0.013  0.000  0.000  0.000  0.000  0.000  0.000  0.000  0.000  0.000  0.000  0.000  0.000  0.000  0.013
   23  0.000  0.000  0.000  0.001  0.000  0.000  0.000  0.000  0.000  0.000  0.000  0.000  0.000  0.000  0.000  0.000  0.002
   24  0.001  0.002  0.002  0.001  0.000  0.000  0.000  0.000  0.000  0.000  0.000  0.000  0.000  0.000  0.000  0.000  0.005
   25  0.000  0.010  0.002  0.007  0.000  0.000  0.000  0.000  0.000  0.000  0.000  0.000  0.000  0.000  0.000  0.000  0.019
   26  0.000  0.001  0.000  0.000  0.000  0.000  0.000  0.000  0.000  0.000  0.000  0.000  0.000  0.000  0.000  0.000  0.001
   27  0.000  0.002  0.008  0.012  0.000  0.000  0.000  0.000  0.000  0.000  0.000  0.000  0.000  0.000  0.000  0.000  0.022
   28  0.000  0.003  0.000  0.010  0.000  0.000  0.000  0.000  0.000  0.000  0.000  0.000  0.000  0.000  0.000  0.000  0.014
   29  0.000  0.007  0.002  0.001  0.000  0.000  0.000  0.000  0.000  0.000  0.000  0.000  0.000  0.000  0.000  0.000  0.011
   30  0.000  0.000  0.002  0.001  0.000  0.000  0.000  0.000  0.000  0.000  0.000  0.000  0.000  0.000  0.000  0.000  0.002
   31  0.002  0.007  0.018  0.001  0.000  0.000  0.000  0.000  0.000  0.000  0.000  0.000  0.000  0.000  0.000  0.000  0.027
   32  0.000  0.001  0.001  0.014  0.000  0.000  0.000  0.000  0.000  0.000  0.000  0.000  0.000  0.000  0.000  0.000  0.017
   33  0.002  0.001  0.001  0.000  0.000  0.000  0.000  0.001  0.000  0.000  0.001  0.000  0.000  0.000  0.000  0.000  0.007
   34  0.001  0.000  0.000  0.001  0.000  0.000  0.000  0.000  0.000  0.000  0.000  0.000  0.000  0.000  0.000  0.000  0.002
   35  0.141  0.044  0.001  0.009  0.000  0.000  0.000  0.000  0.000  0.000  0.000  0.000  0.001  0.000  0.000  0.000  0.197
   36  0.027  0.000  0.008  0.004  0.000  0.000  0.000  0.000  0.000  0.000  0.000  0.000  0.000  0.000  0.001  0.000  0.041
   37  0.006  0.003  0.001  0.007  0.000  0.000  0.000  0.000  0.000  0.000  0.000  0.000  0.000  0.000  0.000  0.000  0.019
   38  0.000  0.000  0.000  0.000  0.000  0.004  0.001  0.000  0.001  0.000  0.000  0.001  0.000  0.000  0.000  0.000  0.009
   39  0.000  0.000  0.000  0.000  0.000  0.000  0.000  0.002  0.000  0.000  0.000  0.000  0.001  0.000  0.000  0.001  0.005
   40  0.000  0.000  0.000  0.000  0.000  0.000  0.000  0.000  0.000  0.001  0.000  0.000  0.000  0.000  0.000  0.000  0.003
tot    0.189  0.227  0.144  0.197  0.003  0.008  0.002  0.005  0.002  0.002  0.002  0.002  0.002  0.001  0.002  0.001  0.789
```

The filled states of r²SCAN, per eV and atom, summed from VASP's projections with a Gaussian of standard deviation 0.15 eV, and the two spectra in barns per eV and atom, are below. Rows with next to no filled states are left out.

| Binding energy (eV) | B s | B p | B d | O s | O p | Sb s | Sb p | Sb d | Lu p | Lu d | Lu f | At 1.5 keV | At 6 keV |
| --- | --- | --- | --- | --- | --- | --- | --- | --- | --- | --- | --- | --- | --- |
| -0.2 | 0.000 | 0.000 | 0.000 | 0.000 | 0.009 | 0.003 | 0.002 | 0.000 | 0.000 | 0.000 | 0.000 | 18.6 | 0.787 |
| 0.0 | 0.000 | 0.001 | 0.001 | 0.001 | 0.053 | 0.018 | 0.009 | 0.000 | 0.000 | 0.001 | 0.001 | 47.4 | 1.95 |
| 0.2 | 0.000 | 0.002 | 0.001 | 0.002 | 0.106 | 0.033 | 0.017 | 0.001 | 0.001 | 0.002 | 0.002 | 87.1 | 3.43 |
| 0.4 | 0.000 | 0.003 | 0.002 | 0.004 | 0.177 | 0.052 | 0.028 | 0.001 | 0.001 | 0.003 | 0.005 | 121 | 4.49 |
| 0.6 | 0.000 | 0.003 | 0.002 | 0.004 | 0.169 | 0.048 | 0.025 | 0.001 | 0.001 | 0.003 | 0.006 | 133 | 4.33 |
| 0.8 | 0.000 | 0.002 | 0.002 | 0.003 | 0.140 | 0.023 | 0.011 | 0.001 | 0.001 | 0.002 | 0.007 | 148 | 3.33 |
| 1.0 | 0.000 | 0.002 | 0.003 | 0.002 | 0.279 | 0.009 | 0.006 | 0.001 | 0.001 | 0.004 | 0.020 | 200 | 2.7 |
| 1.2 | 0.000 | 0.003 | 0.004 | 0.002 | 0.387 | 0.008 | 0.007 | 0.002 | 0.002 | 0.006 | 0.034 | 287 | 2.8 |
| 1.4 | 0.000 | 0.003 | 0.004 | 0.002 | 0.347 | 0.006 | 0.006 | 0.002 | 0.002 | 0.006 | 0.044 | 410 | 3.39 |
| 1.6 | 0.000 | 0.004 | 0.005 | 0.002 | 0.355 | 0.005 | 0.005 | 0.002 | 0.003 | 0.007 | 0.068 | 651 | 4.73 |
| 1.8 | 0.001 | 0.005 | 0.006 | 0.003 | 0.400 | 0.005 | 0.006 | 0.003 | 0.004 | 0.009 | 0.125 | 1210 | 7.9 |
| 2.0 | 0.001 | 0.007 | 0.007 | 0.003 | 0.444 | 0.005 | 0.008 | 0.004 | 0.004 | 0.009 | 0.238 | 2560 | 15.3 |
| 2.2 | 0.001 | 0.008 | 0.007 | 0.004 | 0.457 | 0.005 | 0.010 | 0.004 | 0.004 | 0.009 | 0.610 | 5100 | 29.2 |
| 2.4 | 0.001 | 0.009 | 0.006 | 0.004 | 0.422 | 0.005 | 0.010 | 0.004 | 0.003 | 0.009 | 1.466 | 7690 | 43.3 |
| 2.6 | 0.001 | 0.008 | 0.006 | 0.004 | 0.427 | 0.004 | 0.010 | 0.005 | 0.003 | 0.009 | 1.513 | 7790 | 43.8 |
| 2.8 | 0.001 | 0.009 | 0.007 | 0.003 | 0.433 | 0.004 | 0.013 | 0.005 | 0.004 | 0.011 | 0.660 | 5250 | 30.2 |
| 3.0 | 0.001 | 0.011 | 0.006 | 0.004 | 0.389 | 0.004 | 0.018 | 0.005 | 0.004 | 0.011 | 0.222 | 2550 | 15.8 |
| 3.2 | 0.001 | 0.013 | 0.006 | 0.005 | 0.343 | 0.004 | 0.021 | 0.004 | 0.004 | 0.009 | 0.088 | 1080 | 7.89 |
| 3.4 | 0.001 | 0.014 | 0.005 | 0.005 | 0.305 | 0.004 | 0.023 | 0.004 | 0.003 | 0.008 | 0.045 | 508 | 4.73 |
| 3.6 | 0.001 | 0.014 | 0.004 | 0.005 | 0.252 | 0.004 | 0.021 | 0.003 | 0.002 | 0.007 | 0.025 | 289 | 3.4 |
| 3.8 | 0.001 | 0.015 | 0.003 | 0.005 | 0.205 | 0.005 | 0.016 | 0.003 | 0.001 | 0.006 | 0.015 | 189 | 2.69 |
| 4.0 | 0.002 | 0.018 | 0.002 | 0.005 | 0.180 | 0.008 | 0.011 | 0.002 | 0.001 | 0.005 | 0.009 | 143 | 2.38 |
| 4.2 | 0.002 | 0.028 | 0.002 | 0.008 | 0.222 | 0.011 | 0.011 | 0.002 | 0.002 | 0.006 | 0.008 | 128 | 2.37 |
| 4.4 | 0.003 | 0.035 | 0.001 | 0.010 | 0.256 | 0.011 | 0.011 | 0.003 | 0.002 | 0.006 | 0.008 | 122 | 2.38 |
| 4.6 | 0.004 | 0.033 | 0.001 | 0.010 | 0.228 | 0.009 | 0.009 | 0.002 | 0.002 | 0.005 | 0.006 | 113 | 2.27 |
| 4.8 | 0.004 | 0.034 | 0.001 | 0.010 | 0.219 | 0.008 | 0.008 | 0.002 | 0.002 | 0.005 | 0.005 | 104 | 2.17 |
| 5.0 | 0.005 | 0.037 | 0.001 | 0.010 | 0.218 | 0.007 | 0.009 | 0.002 | 0.002 | 0.005 | 0.004 | 101 | 2.2 |
| 5.2 | 0.007 | 0.043 | 0.001 | 0.012 | 0.243 | 0.007 | 0.010 | 0.002 | 0.003 | 0.005 | 0.004 | 107 | 2.4 |
| 5.4 | 0.010 | 0.053 | 0.001 | 0.016 | 0.304 | 0.008 | 0.012 | 0.003 | 0.004 | 0.007 | 0.004 | 118 | 2.7 |
| 5.6 | 0.012 | 0.054 | 0.001 | 0.018 | 0.322 | 0.008 | 0.016 | 0.003 | 0.003 | 0.008 | 0.004 | 123 | 2.84 |
| 5.8 | 0.011 | 0.045 | 0.001 | 0.015 | 0.275 | 0.007 | 0.017 | 0.003 | 0.002 | 0.007 | 0.003 | 114 | 2.69 |
| 6.0 | 0.009 | 0.038 | 0.001 | 0.011 | 0.225 | 0.005 | 0.018 | 0.003 | 0.001 | 0.005 | 0.002 | 98.7 | 2.43 |
| 6.2 | 0.008 | 0.035 | 0.001 | 0.009 | 0.207 | 0.005 | 0.021 | 0.003 | 0.001 | 0.004 | 0.001 | 87 | 2.24 |
| 6.4 | 0.008 | 0.026 | 0.000 | 0.008 | 0.165 | 0.006 | 0.019 | 0.003 | 0.001 | 0.003 | 0.001 | 81.7 | 2.18 |
| 6.6 | 0.015 | 0.019 | 0.000 | 0.010 | 0.154 | 0.008 | 0.018 | 0.003 | 0.001 | 0.002 | 0.001 | 86.1 | 2.27 |
| 6.8 | 0.026 | 0.016 | 0.001 | 0.015 | 0.179 | 0.008 | 0.020 | 0.004 | 0.001 | 0.002 | 0.001 | 98.7 | 2.48 |
| 7.0 | 0.041 | 0.014 | 0.001 | 0.020 | 0.218 | 0.006 | 0.023 | 0.006 | 0.001 | 0.003 | 0.001 | 107 | 2.55 |
| 7.2 | 0.044 | 0.010 | 0.001 | 0.020 | 0.208 | 0.004 | 0.022 | 0.006 | 0.001 | 0.002 | 0.001 | 93.5 | 2.15 |
| 7.4 | 0.021 | 0.004 | 0.000 | 0.009 | 0.093 | 0.002 | 0.010 | 0.003 | 0.000 | 0.001 | 0.000 | 58.1 | 1.31 |
| 7.6 | 0.004 | 0.001 | 0.000 | 0.002 | 0.016 | 0.000 | 0.002 | 0.000 | 0.000 | 0.000 | 0.000 | 23.7 | 0.534 |
| 8.8 | 0.001 | 0.002 | 0.000 | 0.002 | 0.018 | 0.024 | 0.001 | 0.000 | 0.000 | 0.000 | 0.000 | 30.8 | 1.84 |
| 9.0 | 0.003 | 0.003 | 0.000 | 0.003 | 0.029 | 0.036 | 0.001 | 0.000 | 0.000 | 0.000 | 0.000 | 54.6 | 3.24 |
| 9.2 | 0.007 | 0.007 | 0.001 | 0.004 | 0.062 | 0.072 | 0.002 | 0.000 | 0.000 | 0.000 | 0.000 | 84.9 | 5.04 |
| 9.4 | 0.011 | 0.010 | 0.001 | 0.006 | 0.093 | 0.105 | 0.003 | 0.000 | 0.000 | 0.001 | 0.000 | 105 | 6.26 |
| 9.6 | 0.010 | 0.008 | 0.001 | 0.004 | 0.079 | 0.087 | 0.003 | 0.000 | 0.000 | 0.000 | 0.000 | 101 | 5.99 |
| 9.8 | 0.008 | 0.006 | 0.000 | 0.003 | 0.062 | 0.069 | 0.003 | 0.000 | 0.000 | 0.000 | 0.000 | 75 | 4.47 |
| 10.0 | 0.003 | 0.002 | 0.000 | 0.001 | 0.025 | 0.027 | 0.001 | 0.000 | 0.000 | 0.000 | 0.000 | 41.4 | 2.47 |
| 18.2 | 0.000 | 0.000 | 0.000 | 0.003 | 0.000 | 0.000 | 0.000 | 0.000 | 0.000 | 0.000 | 0.000 | 38.6 | 0.82 |
| 18.4 | 0.000 | 0.005 | 0.001 | 0.051 | 0.001 | 0.000 | 0.000 | 0.000 | 0.002 | 0.000 | 0.000 | 146 | 3.09 |
| 18.6 | 0.003 | 0.025 | 0.003 | 0.263 | 0.007 | 0.000 | 0.001 | 0.001 | 0.007 | 0.001 | 0.001 | 352 | 7.42 |
| 18.8 | 0.007 | 0.055 | 0.007 | 0.600 | 0.015 | 0.001 | 0.002 | 0.003 | 0.014 | 0.003 | 0.001 | 553 | 11.6 |
| 19.0 | 0.006 | 0.051 | 0.006 | 0.578 | 0.014 | 0.001 | 0.003 | 0.004 | 0.011 | 0.003 | 0.001 | 598 | 12.4 |
| 19.2 | 0.003 | 0.031 | 0.004 | 0.386 | 0.008 | 0.001 | 0.004 | 0.005 | 0.004 | 0.001 | 0.000 | 517 | 10.6 |
| 19.4 | 0.002 | 0.026 | 0.003 | 0.353 | 0.006 | 0.003 | 0.005 | 0.006 | 0.003 | 0.001 | 0.000 | 425 | 8.73 |
| 19.6 | 0.003 | 0.020 | 0.003 | 0.295 | 0.005 | 0.006 | 0.005 | 0.004 | 0.002 | 0.001 | 0.000 | 338 | 7.03 |
| 19.8 | 0.003 | 0.013 | 0.002 | 0.195 | 0.004 | 0.006 | 0.003 | 0.002 | 0.001 | 0.000 | 0.000 | 238 | 5.04 |
| 20.0 | 0.002 | 0.004 | 0.001 | 0.076 | 0.002 | 0.003 | 0.001 | 0.001 | 0.001 | 0.000 | 0.000 | 166 | 3.56 |
| 20.2 | 0.011 | 0.001 | 0.001 | 0.090 | 0.003 | 0.001 | 0.001 | 0.001 | 0.002 | 0.000 | 0.000 | 183 | 3.93 |
| 20.4 | 0.032 | 0.002 | 0.002 | 0.240 | 0.009 | 0.002 | 0.003 | 0.004 | 0.005 | 0.001 | 0.000 | 269 | 5.75 |
| 20.6 | 0.038 | 0.002 | 0.002 | 0.296 | 0.010 | 0.004 | 0.004 | 0.004 | 0.005 | 0.001 | 0.000 | 332 | 7.14 |
| 20.8 | 0.035 | 0.002 | 0.002 | 0.285 | 0.009 | 0.007 | 0.004 | 0.003 | 0.005 | 0.000 | 0.000 | 323 | 7.03 |
| 21.0 | 0.026 | 0.002 | 0.001 | 0.211 | 0.006 | 0.007 | 0.003 | 0.001 | 0.004 | 0.000 | 0.000 | 250 | 5.54 |
| 21.2 | 0.013 | 0.001 | 0.001 | 0.110 | 0.003 | 0.005 | 0.001 | 0.000 | 0.002 | 0.000 | 0.000 | 150 | 3.37 |
| 21.4 | 0.004 | 0.000 | 0.000 | 0.030 | 0.001 | 0.001 | 0.000 | 0.000 | 0.000 | 0.000 | 0.000 | 66.5 | 1.5 |
| 21.6 | 0.000 | 0.000 | 0.000 | 0.003 | 0.000 | 0.000 | 0.000 | 0.000 | 0.000 | 0.000 | 0.000 | 20 | 0.452 |
| 25.2 | 0.000 | 0.000 | 0.000 | 0.000 | 0.000 | 0.000 | 0.000 | 0.000 | 0.008 | 0.000 | 0.000 | 200 | 12.9 |
| 25.4 | 0.000 | 0.000 | 0.000 | 0.002 | 0.000 | 0.000 | 0.000 | 0.000 | 0.156 | 0.000 | 0.000 | 663 | 42.6 |
| 25.6 | 0.000 | 0.000 | 0.000 | 0.013 | 0.002 | 0.000 | 0.000 | 0.000 | 0.741 | 0.000 | 0.000 | 1250 | 80.4 |
| 25.8 | 0.001 | 0.000 | 0.000 | 0.018 | 0.002 | 0.000 | 0.000 | 0.000 | 0.900 | 0.000 | 0.000 | 1350 | 86.7 |
| 26.0 | 0.000 | 0.000 | 0.000 | 0.006 | 0.001 | 0.000 | 0.000 | 0.000 | 0.266 | 0.000 | 0.000 | 830 | 53.2 |
| 26.2 | 0.000 | 0.000 | 0.000 | 0.000 | 0.000 | 0.000 | 0.000 | 0.000 | 0.017 | 0.000 | 0.000 | 288 | 18.4 |
| 28.6 | 0.000 | 0.000 | 0.000 | 0.000 | 0.000 | 0.000 | 0.000 | 0.005 | 0.000 | 0.000 | 0.000 | 549 | 7.56 |
| 28.8 | 0.000 | 0.000 | 0.000 | 0.000 | 0.000 | 0.000 | 0.000 | 0.157 | 0.000 | 0.000 | 0.000 | 2270 | 31.3 |
| 29.0 | 0.000 | 0.000 | 0.000 | 0.002 | 0.001 | 0.000 | 0.000 | 1.260 | 0.000 | 0.000 | 0.000 | 5450 | 75.1 |
| 29.2 | 0.000 | 0.000 | 0.000 | 0.006 | 0.002 | 0.000 | 0.000 | 2.718 | 0.000 | 0.000 | 0.000 | 7620 | 105 |
| 29.4 | 0.000 | 0.000 | 0.000 | 0.006 | 0.002 | 0.000 | 0.000 | 1.708 | 0.000 | 0.000 | 0.000 | 6220 | 85.7 |
| 29.6 | 0.000 | 0.000 | 0.000 | 0.001 | 0.000 | 0.000 | 0.000 | 0.296 | 0.000 | 0.000 | 0.000 | 2960 | 40.8 |
| 29.8 | 0.000 | 0.000 | 0.000 | 0.000 | 0.000 | 0.000 | 0.000 | 0.012 | 0.000 | 0.000 | 0.000 | 815 | 11.2 |

The peaks at 1.5 keV are below. A peak's place in LAK is the energy that has the same share of the electrons above it.

| Phase | Binding energy (eV) | In LAK (eV) | Height (b/eV per atom) | Made of |
| --- | --- | --- | --- | --- |
| S11 | 2.5 ± 0.1 | 2.6 | 8160 | Lu f 99% |
| S11 | 5.6 ± 0.1 | 5.7 | 123 | O p 20%, Lu f 20%, O s 14%, Sb p 13%, Sb d 11% |
| S11 | 7.0 ± 0.1 | 7.1 | 107 | Sb p 20%, Sb d 20%, O s 18%, O p 15%, B s 11% |
| S11 | 9.5 ± <0.1 | 9.5 | 106 | Sb s 81% |
| S11 | 19.0 ± 0.6 | 19.6 | 598 | O s 92% |
| S11 | 20.7 ± 0.5 | 21.2 | 337 | O s 86% |
| S11 | 25.7 ± <0.1 | 25.7 | 1400 | Lu p 99% |
| S11 | 29.2 ± 0.3 | 29.5 | 7620 | Sb d 100% |

### LuB3O6, a competing phase

In r²SCAN, on a 4×3×2 mesh, the highest filled level is at 3.1811 eV. The settings and the last cycles are below, and then, as a sample of VASP's projections, those of the highest filled band at the first k-point. The atoms are 48 B, 96 O, 16 Lu, in that order.

```
ENCUT = 500
ISMEAR = 0
SIGMA = 0.03
METAGGA = R2SCAN
LORBIT = 1
RWIGS = 0.85 0.85 1.45

       N       E                     dE             d eps       ncg     rms          rms(c)
DAV:  10    -0.201109445526E+04   -0.17749E-02   -0.97553E-03 18280   0.171E-01    0.116E-01
DAV:  11    -0.201109449898E+04   -0.43714E-04   -0.14683E-04 10864   0.258E-01
   1 F= -.20110945E+04 E0= -.20110945E+04  d E =-.518522E-12

band   560 # energy    3.18112425 # occ.  2.00000000
ion      s     py     pz     px    dxy    dyz    dz2    dxz  x2-y2  fy3x2   fxyz   fyz2    fz3   fxz2   fzx2    fx3    tot
    1  0.000  0.000  0.000  0.000  0.000  0.000  0.000  0.000  0.000  0.000  0.000  0.000  0.000  0.000  0.000  0.000  0.000
    2  0.000  0.000  0.000  0.000  0.000  0.000  0.000  0.000  0.000  0.000  0.000  0.000  0.000  0.000  0.000  0.000  0.001
    3  0.000  0.000  0.000  0.000  0.000  0.000  0.000  0.000  0.000  0.000  0.000  0.000  0.000  0.000  0.000  0.000  0.000
    4  0.000  0.000  0.000  0.000  0.000  0.000  0.000  0.000  0.000  0.000  0.000  0.000  0.000  0.000  0.000  0.000  0.001
    5  0.000  0.000  0.000  0.000  0.000  0.000  0.000  0.000  0.000  0.000  0.000  0.000  0.000  0.000  0.000  0.000  0.001
    6  0.000  0.000  0.000  0.000  0.000  0.000  0.000  0.000  0.000  0.000  0.000  0.000  0.000  0.000  0.000  0.000  0.000
    7  0.000  0.000  0.000  0.000  0.000  0.000  0.000  0.000  0.000  0.000  0.000  0.000  0.000  0.000  0.000  0.000  0.000
    8  0.000  0.000  0.000  0.000  0.000  0.000  0.000  0.000  0.000  0.000  0.000  0.000  0.000  0.000  0.000  0.000  0.000
    9  0.000  0.000  0.000  0.000  0.000  0.000  0.000  0.000  0.000  0.000  0.000  0.000  0.000  0.000  0.000  0.000  0.001
   10  0.000  0.000  0.000  0.000  0.000  0.000  0.000  0.000  0.000  0.000  0.000  0.000  0.000  0.000  0.000  0.000  0.000
   11  0.000  0.000  0.000  0.000  0.000  0.000  0.000  0.000  0.000  0.000  0.000  0.000  0.000  0.000  0.000  0.000  0.001
   12  0.000  0.000  0.000  0.000  0.000  0.000  0.000  0.000  0.000  0.000  0.000  0.000  0.000  0.000  0.000  0.000  0.001
   13  0.000  0.000  0.000  0.000  0.000  0.000  0.000  0.000  0.000  0.000  0.000  0.000  0.000  0.000  0.000  0.000  0.001
   14  0.000  0.000  0.000  0.000  0.000  0.000  0.000  0.000  0.000  0.000  0.000  0.000  0.000  0.000  0.000  0.000  0.000
   15  0.000  0.000  0.000  0.000  0.000  0.000  0.000  0.000  0.000  0.000  0.000  0.000  0.000  0.000  0.000  0.000  0.000
   16  0.000  0.000  0.000  0.000  0.000  0.000  0.000  0.000  0.000  0.000  0.000  0.000  0.000  0.000  0.000  0.000  0.001
   17  0.000  0.000  0.000  0.000  0.000  0.000  0.000  0.000  0.000  0.000  0.000  0.000  0.000  0.000  0.000  0.000  0.001
   18  0.000  0.000  0.000  0.000  0.000  0.000  0.000  0.000  0.000  0.000  0.000  0.000  0.000  0.000  0.000  0.000  0.000
   19  0.000  0.000  0.000  0.000  0.000  0.000  0.000  0.000  0.000  0.000  0.000  0.000  0.000  0.000  0.000  0.000  0.000
   20  0.000  0.000  0.000  0.000  0.000  0.000  0.000  0.000  0.000  0.000  0.000  0.000  0.000  0.000  0.000  0.000  0.000
   21  0.000  0.000  0.000  0.000  0.000  0.000  0.000  0.000  0.000  0.000  0.000  0.000  0.000  0.000  0.000  0.000  0.000
   22  0.000  0.000  0.000  0.000  0.000  0.000  0.000  0.000  0.000  0.000  0.000  0.000  0.000  0.000  0.000  0.000  0.000
   23  0.000  0.000  0.000  0.000  0.000  0.000  0.000  0.000  0.000  0.000  0.000  0.000  0.000  0.000  0.000  0.000  0.001
   24  0.000  0.000  0.000  0.000  0.000  0.000  0.000  0.000  0.000  0.000  0.000  0.000  0.000  0.000  0.000  0.000  0.000
   25  0.000  0.000  0.000  0.000  0.000  0.000  0.000  0.000  0.000  0.000  0.000  0.000  0.000  0.000  0.000  0.000  0.000
   26  0.000  0.000  0.000  0.000  0.000  0.000  0.000  0.000  0.000  0.000  0.000  0.000  0.000  0.000  0.000  0.000  0.000
   27  0.000  0.000  0.000  0.000  0.000  0.000  0.000  0.000  0.000  0.000  0.000  0.000  0.000  0.000  0.000  0.000  0.001
   28  0.000  0.000  0.000  0.000  0.000  0.000  0.000  0.000  0.000  0.000  0.000  0.000  0.000  0.000  0.000  0.000  0.000
   29  0.000  0.000  0.000  0.000  0.000  0.000  0.000  0.000  0.000  0.000  0.000  0.000  0.000  0.000  0.000  0.000  0.000
   30  0.000  0.000  0.000  0.000  0.000  0.000  0.000  0.000  0.000  0.000  0.000  0.000  0.000  0.000  0.000  0.000  0.001
   31  0.000  0.000  0.000  0.000  0.000  0.000  0.000  0.000  0.000  0.000  0.000  0.000  0.000  0.000  0.000  0.000  0.000
   32  0.000  0.000  0.000  0.000  0.000  0.000  0.000  0.000  0.000  0.000  0.000  0.000  0.000  0.000  0.000  0.000  0.001
   33  0.000  0.000  0.000  0.000  0.000  0.000  0.000  0.000  0.000  0.000  0.000  0.000  0.000  0.000  0.000  0.000  0.000
   34  0.000  0.000  0.000  0.000  0.000  0.000  0.000  0.000  0.000  0.000  0.000  0.000  0.000  0.000  0.000  0.000  0.000
   35  0.000  0.000  0.000  0.000  0.000  0.000  0.000  0.000  0.000  0.000  0.000  0.000  0.000  0.000  0.000  0.000  0.000
   36  0.000  0.000  0.000  0.000  0.000  0.000  0.000  0.000  0.000  0.000  0.000  0.000  0.000  0.000  0.000  0.000  0.001
   37  0.000  0.000  0.000  0.000  0.000  0.000  0.000  0.000  0.000  0.000  0.000  0.000  0.000  0.000  0.000  0.000  0.000
   38  0.000  0.000  0.000  0.000  0.000  0.000  0.000  0.000  0.000  0.000  0.000  0.000  0.000  0.000  0.000  0.000  0.000
   39  0.000  0.000  0.000  0.000  0.000  0.000  0.000  0.000  0.000  0.000  0.000  0.000  0.000  0.000  0.000  0.000  0.000
   40  0.000  0.000  0.000  0.000  0.000  0.000  0.000  0.000  0.000  0.000  0.000  0.000  0.000  0.000  0.000  0.000  0.000
   41  0.000  0.000  0.000  0.000  0.000  0.000  0.000  0.000  0.000  0.000  0.000  0.000  0.000  0.000  0.000  0.000  0.001
   42  0.000  0.000  0.000  0.000  0.000  0.000  0.000  0.000  0.000  0.000  0.000  0.000  0.000  0.000  0.000  0.000  0.000
   43  0.000  0.000  0.000  0.000  0.000  0.000  0.000  0.000  0.000  0.000  0.000  0.000  0.000  0.000  0.000  0.000  0.001
   44  0.000  0.000  0.000  0.000  0.000  0.000  0.000  0.000  0.000  0.000  0.000  0.000  0.000  0.000  0.000  0.000  0.000
   45  0.000  0.000  0.000  0.000  0.000  0.000  0.000  0.000  0.000  0.000  0.000  0.000  0.000  0.000  0.000  0.000  0.000
   46  0.000  0.000  0.000  0.000  0.000  0.000  0.000  0.000  0.000  0.000  0.000  0.000  0.000  0.000  0.000  0.000  0.000
   47  0.000  0.000  0.000  0.000  0.000  0.000  0.000  0.000  0.000  0.000  0.000  0.000  0.000  0.000  0.000  0.000  0.000
   48  0.000  0.000  0.000  0.000  0.000  0.000  0.000  0.000  0.000  0.000  0.000  0.000  0.000  0.000  0.000  0.000  0.000
   49  0.000  0.000  0.000  0.000  0.000  0.000  0.000  0.000  0.000  0.000  0.000  0.000  0.000  0.000  0.000  0.000  0.001
   50  0.000  0.000  0.000  0.000  0.000  0.000  0.000  0.000  0.000  0.000  0.000  0.000  0.000  0.000  0.000  0.000  0.001
   51  0.000  0.000  0.000  0.000  0.000  0.000  0.000  0.000  0.000  0.000  0.000  0.000  0.000  0.000  0.000  0.000  0.001
   52  0.000  0.000  0.005  0.001  0.000  0.000  0.000  0.000  0.000  0.000  0.000  0.000  0.000  0.000  0.000  0.000  0.005
   53  0.000  0.000  0.001  0.001  0.000  0.000  0.000  0.000  0.000  0.000  0.000  0.000  0.000  0.000  0.000  0.000  0.001
   54  0.000  0.000  0.000  0.000  0.000  0.000  0.000  0.000  0.000  0.000  0.000  0.000  0.000  0.000  0.000  0.000  0.001
   55  0.000  0.001  0.000  0.002  0.000  0.000  0.000  0.000  0.000  0.000  0.000  0.000  0.000  0.000  0.000  0.000  0.003
   56  0.000  0.000  0.000  0.000  0.000  0.000  0.000  0.000  0.000  0.000  0.000  0.000  0.000  0.000  0.000  0.000  0.001
   57  0.000  0.000  0.000  0.000  0.000  0.000  0.000  0.000  0.000  0.000  0.000  0.000  0.000  0.000  0.000  0.000  0.001
   58  0.000  0.000  0.001  0.001  0.000  0.000  0.000  0.000  0.000  0.000  0.000  0.000  0.000  0.000  0.000  0.000  0.001
   59  0.000  0.000  0.001  0.000  0.000  0.000  0.000  0.000  0.000  0.000  0.000  0.000  0.000  0.000  0.000  0.000  0.001
   60  0.000  0.003  0.000  0.000  0.000  0.000  0.000  0.000  0.000  0.000  0.000  0.000  0.000  0.000  0.000  0.000  0.003
   61  0.000  0.000  0.000  0.000  0.000  0.000  0.000  0.000  0.000  0.000  0.000  0.000  0.000  0.000  0.000  0.000  0.001
   62  0.000  0.022  0.018  0.003  0.000  0.000  0.000  0.000  0.000  0.000  0.000  0.000  0.000  0.000  0.000  0.000  0.042
   63  0.000  0.000  0.000  0.000  0.000  0.000  0.000  0.000  0.000  0.000  0.000  0.000  0.000  0.000  0.000  0.000  0.000
   64  0.000  0.000  0.005  0.001  0.000  0.000  0.000  0.000  0.000  0.000  0.000  0.000  0.000  0.000  0.000  0.000  0.005
   65  0.000  0.000  0.005  0.001  0.000  0.000  0.000  0.000  0.000  0.000  0.000  0.000  0.000  0.000  0.000  0.000  0.005
   66  0.000  0.000  0.001  0.001  0.000  0.000  0.000  0.000  0.000  0.000  0.000  0.000  0.000  0.000  0.000  0.000  0.001
   67  0.000  0.022  0.018  0.003  0.000  0.000  0.000  0.000  0.000  0.000  0.000  0.000  0.000  0.000  0.000  0.000  0.042
   68  0.000  0.000  0.001  0.000  0.000  0.000  0.000  0.000  0.000  0.000  0.000  0.000  0.000  0.000  0.000  0.000  0.001
   69  0.000  0.000  0.000  0.000  0.000  0.000  0.000  0.000  0.000  0.000  0.000  0.000  0.000  0.000  0.000  0.000  0.001
   70  0.000  0.000  0.005  0.001  0.000  0.000  0.000  0.000  0.000  0.000  0.000  0.000  0.000  0.000  0.000  0.000  0.005
   71  0.000  0.000  0.000  0.000  0.000  0.000  0.000  0.000  0.000  0.000  0.000  0.000  0.000  0.000  0.000  0.000  0.001
   72  0.000  0.001  0.000  0.002  0.000  0.000  0.000  0.000  0.000  0.000  0.000  0.000  0.000  0.000  0.000  0.000  0.003
   73  0.000  0.022  0.018  0.003  0.000  0.000  0.000  0.000  0.000  0.000  0.000  0.000  0.000  0.000  0.000  0.000  0.042
   74  0.000  0.000  0.000  0.000  0.000  0.000  0.000  0.000  0.000  0.000  0.000  0.000  0.000  0.000  0.000  0.000  0.000
   75  0.000  0.001  0.000  0.002  0.000  0.000  0.000  0.000  0.000  0.000  0.000  0.000  0.000  0.000  0.000  0.000  0.003
   76  0.000  0.000  0.001  0.001  0.000  0.000  0.000  0.000  0.000  0.000  0.000  0.000  0.000  0.000  0.000  0.000  0.001
   77  0.000  0.000  0.000  0.000  0.000  0.000  0.000  0.000  0.000  0.000  0.000  0.000  0.000  0.000  0.000  0.000  0.000
   78  0.000  0.000  0.000  0.000  0.000  0.000  0.000  0.000  0.000  0.000  0.000  0.000  0.000  0.000  0.000  0.000  0.001
   79  0.000  0.000  0.000  0.000  0.000  0.000  0.000  0.000  0.000  0.000  0.000  0.000  0.000  0.000  0.000  0.000  0.001
   80  0.000  0.006  0.000  0.000  0.000  0.000  0.000  0.000  0.000  0.000  0.000  0.000  0.000  0.000  0.000  0.000  0.006
   81  0.000  0.000  0.005  0.001  0.000  0.000  0.000  0.000  0.000  0.000  0.000  0.000  0.000  0.000  0.000  0.000  0.005
   82  0.000  0.000  0.000  0.000  0.000  0.000  0.000  0.000  0.000  0.000  0.000  0.000  0.000  0.000  0.000  0.000  0.001
   83  0.000  0.003  0.000  0.000  0.000  0.000  0.000  0.000  0.000  0.000  0.000  0.000  0.000  0.000  0.000  0.000  0.003
   84  0.000  0.000  0.000  0.000  0.000  0.000  0.000  0.000  0.000  0.000  0.000  0.000  0.000  0.000  0.000  0.000  0.001
   85  0.000  0.001  0.000  0.002  0.000  0.000  0.000  0.000  0.000  0.000  0.000  0.000  0.000  0.000  0.000  0.000  0.003
   86  0.000  0.000  0.000  0.000  0.000  0.000  0.000  0.000  0.000  0.000  0.000  0.000  0.000  0.000  0.000  0.000  0.001
   87  0.000  0.008  0.021  0.004  0.000  0.000  0.000  0.000  0.000  0.000  0.000  0.000  0.000  0.000  0.000  0.000  0.033
   88  0.000  0.000  0.000  0.000  0.000  0.000  0.000  0.000  0.000  0.000  0.000  0.000  0.000  0.000  0.000  0.000  0.000
   89  0.000  0.008  0.021  0.004  0.000  0.000  0.000  0.000  0.000  0.000  0.000  0.000  0.000  0.000  0.000  0.000  0.033
   90  0.000  0.022  0.018  0.003  0.000  0.000  0.000  0.000  0.000  0.000  0.000  0.000  0.000  0.000  0.000  0.000  0.042
   91  0.000  0.000  0.001  0.000  0.000  0.000  0.000  0.000  0.000  0.000  0.000  0.000  0.000  0.000  0.000  0.000  0.001
   92  0.000  0.000  0.001  0.001  0.000  0.000  0.000  0.000  0.000  0.000  0.000  0.000  0.000  0.000  0.000  0.000  0.001
   93  0.000  0.000  0.000  0.000  0.000  0.000  0.000  0.000  0.000  0.000  0.000  0.000  0.000  0.000  0.000  0.000  0.000
   94  0.000  0.008  0.021  0.004  0.000  0.000  0.000  0.000  0.000  0.000  0.000  0.000  0.000  0.000  0.000  0.000  0.033
   95  0.000  0.000  0.001  0.000  0.000  0.000  0.000  0.000  0.000  0.000  0.000  0.000  0.000  0.000  0.000  0.000  0.001
   96  0.000  0.022  0.018  0.003  0.000  0.000  0.000  0.000  0.000  0.000  0.000  0.000  0.000  0.000  0.000  0.000  0.042
   97  0.000  0.000  0.000  0.000  0.000  0.000  0.000  0.000  0.000  0.000  0.000  0.000  0.000  0.000  0.000  0.000  0.001
   98  0.000  0.000  0.000  0.000  0.000  0.000  0.000  0.000  0.000  0.000  0.000  0.000  0.000  0.000  0.000  0.000  0.001
   99  0.000  0.001  0.000  0.002  0.000  0.000  0.000  0.000  0.000  0.000  0.000  0.000  0.000  0.000  0.000  0.000  0.003
  100  0.000  0.000  0.000  0.000  0.000  0.000  0.000  0.000  0.000  0.000  0.000  0.000  0.000  0.000  0.000  0.000  0.000
  101  0.000  0.008  0.021  0.004  0.000  0.000  0.000  0.000  0.000  0.000  0.000  0.000  0.000  0.000  0.000  0.000  0.033
  102  0.000  0.008  0.021  0.004  0.000  0.000  0.000  0.000  0.000  0.000  0.000  0.000  0.000  0.000  0.000  0.000  0.033
  103  0.000  0.000  0.005  0.001  0.000  0.000  0.000  0.000  0.000  0.000  0.000  0.000  0.000  0.000  0.000  0.000  0.005
  104  0.000  0.000  0.001  0.001  0.000  0.000  0.000  0.000  0.000  0.000  0.000  0.000  0.000  0.000  0.000  0.000  0.001
  105  0.000  0.008  0.021  0.004  0.000  0.000  0.000  0.000  0.000  0.000  0.000  0.000  0.000  0.000  0.000  0.000  0.033
  106  0.000  0.000  0.000  0.000  0.000  0.000  0.000  0.000  0.000  0.000  0.000  0.000  0.000  0.000  0.000  0.000  0.000
  107  0.000  0.000  0.000  0.000  0.000  0.000  0.000  0.000  0.000  0.000  0.000  0.000  0.000  0.000  0.000  0.000  0.000
  108  0.000  0.022  0.018  0.003  0.000  0.000  0.000  0.000  0.000  0.000  0.000  0.000  0.000  0.000  0.000  0.000  0.042
  109  0.000  0.000  0.000  0.000  0.000  0.000  0.000  0.000  0.000  0.000  0.000  0.000  0.000  0.000  0.000  0.000  0.001
  110  0.000  0.000  0.000  0.000  0.000  0.000  0.000  0.000  0.000  0.000  0.000  0.000  0.000  0.000  0.000  0.000  0.000
  111  0.000  0.008  0.021  0.004  0.000  0.000  0.000  0.000  0.000  0.000  0.000  0.000  0.000  0.000  0.000  0.000  0.033
  112  0.000  0.000  0.001  0.000  0.000  0.000  0.000  0.000  0.000  0.000  0.000  0.000  0.000  0.000  0.000  0.000  0.001
  113  0.000  0.003  0.000  0.000  0.000  0.000  0.000  0.000  0.000  0.000  0.000  0.000  0.000  0.000  0.000  0.000  0.003
  114  0.000  0.006  0.000  0.000  0.000  0.000  0.000  0.000  0.000  0.000  0.000  0.000  0.000  0.000  0.000  0.000  0.006
  115  0.000  0.000  0.000  0.000  0.000  0.000  0.000  0.000  0.000  0.000  0.000  0.000  0.000  0.000  0.000  0.000  0.000
  116  0.000  0.000  0.001  0.000  0.000  0.000  0.000  0.000  0.000  0.000  0.000  0.000  0.000  0.000  0.000  0.000  0.001
  117  0.000  0.000  0.001  0.000  0.000  0.000  0.000  0.000  0.000  0.000  0.000  0.000  0.000  0.000  0.000  0.000  0.001
  118  0.000  0.001  0.000  0.002  0.000  0.000  0.000  0.000  0.000  0.000  0.000  0.000  0.000  0.000  0.000  0.000  0.003
  119  0.000  0.000  0.000  0.000  0.000  0.000  0.000  0.000  0.000  0.000  0.000  0.000  0.000  0.000  0.000  0.000  0.000
  120  0.000  0.022  0.018  0.003  0.000  0.000  0.000  0.000  0.000  0.000  0.000  0.000  0.000  0.000  0.000  0.000  0.042
  121  0.000  0.000  0.005  0.001  0.000  0.000  0.000  0.000  0.000  0.000  0.000  0.000  0.000  0.000  0.000  0.000  0.005
  122  0.000  0.000  0.005  0.001  0.000  0.000  0.000  0.000  0.000  0.000  0.000  0.000  0.000  0.000  0.000  0.000  0.005
  123  0.000  0.000  0.000  0.000  0.000  0.000  0.000  0.000  0.000  0.000  0.000  0.000  0.000  0.000  0.000  0.000  0.001
  124  0.000  0.006  0.000  0.000  0.000  0.000  0.000  0.000  0.000  0.000  0.000  0.000  0.000  0.000  0.000  0.000  0.006
  125  0.000  0.001  0.000  0.002  0.000  0.000  0.000  0.000  0.000  0.000  0.000  0.000  0.000  0.000  0.000  0.000  0.003
  126  0.000  0.000  0.000  0.000  0.000  0.000  0.000  0.000  0.000  0.000  0.000  0.000  0.000  0.000  0.000  0.000  0.001
  127  0.000  0.000  0.000  0.000  0.000  0.000  0.000  0.000  0.000  0.000  0.000  0.000  0.000  0.000  0.000  0.000  0.000
  128  0.000  0.008  0.021  0.004  0.000  0.000  0.000  0.000  0.000  0.000  0.000  0.000  0.000  0.000  0.000  0.000  0.033
  129  0.000  0.000  0.000  0.000  0.000  0.000  0.000  0.000  0.000  0.000  0.000  0.000  0.000  0.000  0.000  0.000  0.001
  130  0.000  0.000  0.001  0.001  0.000  0.000  0.000  0.000  0.000  0.000  0.000  0.000  0.000  0.000  0.000  0.000  0.001
  131  0.000  0.000  0.000  0.000  0.000  0.000  0.000  0.000  0.000  0.000  0.000  0.000  0.000  0.000  0.000  0.000  0.001
  132  0.000  0.000  0.000  0.000  0.000  0.000  0.000  0.000  0.000  0.000  0.000  0.000  0.000  0.000  0.000  0.000  0.000
  133  0.000  0.000  0.000  0.000  0.000  0.000  0.000  0.000  0.000  0.000  0.000  0.000  0.000  0.000  0.000  0.000  0.000
  134  0.000  0.000  0.000  0.000  0.000  0.000  0.000  0.000  0.000  0.000  0.000  0.000  0.000  0.000  0.000  0.000  0.001
  135  0.000  0.000  0.000  0.000  0.000  0.000  0.000  0.000  0.000  0.000  0.000  0.000  0.000  0.000  0.000  0.000  0.001
  136  0.000  0.000  0.000  0.000  0.000  0.000  0.000  0.000  0.000  0.000  0.000  0.000  0.000  0.000  0.000  0.000  0.001
  137  0.000  0.003  0.000  0.000  0.000  0.000  0.000  0.000  0.000  0.000  0.000  0.000  0.000  0.000  0.000  0.000  0.003
  138  0.000  0.001  0.000  0.002  0.000  0.000  0.000  0.000  0.000  0.000  0.000  0.000  0.000  0.000  0.000  0.000  0.003
  139  0.000  0.006  0.000  0.000  0.000  0.000  0.000  0.000  0.000  0.000  0.000  0.000  0.000  0.000  0.000  0.000  0.006
  140  0.000  0.000  0.000  0.000  0.000  0.000  0.000  0.000  0.000  0.000  0.000  0.000  0.000  0.000  0.000  0.000  0.000
  141  0.000  0.000  0.001  0.000  0.000  0.000  0.000  0.000  0.000  0.000  0.000  0.000  0.000  0.000  0.000  0.000  0.001
  142  0.000  0.000  0.001  0.001  0.000  0.000  0.000  0.000  0.000  0.000  0.000  0.000  0.000  0.000  0.000  0.000  0.001
  143  0.000  0.000  0.000  0.000  0.000  0.000  0.000  0.000  0.000  0.000  0.000  0.000  0.000  0.000  0.000  0.000  0.000
  144  0.000  0.022  0.018  0.003  0.000  0.000  0.000  0.000  0.000  0.000  0.000  0.000  0.000  0.000  0.000  0.000  0.042
  145  0.000  0.000  0.000  0.000  0.000  0.000  0.000  0.000  0.000  0.000  0.001  0.000  0.000  0.000  0.000  0.000  0.001
  146  0.000  0.000  0.000  0.000  0.000  0.000  0.000  0.000  0.000  0.000  0.001  0.000  0.000  0.000  0.000  0.000  0.001
  147  0.000  0.000  0.000  0.000  0.000  0.000  0.000  0.000  0.000  0.000  0.000  0.000  0.000  0.000  0.000  0.000  0.001
  148  0.000  0.000  0.000  0.000  0.000  0.000  0.000  0.000  0.000  0.000  0.000  0.000  0.000  0.000  0.000  0.000  0.000
  149  0.000  0.000  0.000  0.000  0.000  0.000  0.000  0.000  0.000  0.000  0.001  0.000  0.000  0.000  0.000  0.000  0.001
  150  0.000  0.000  0.000  0.000  0.000  0.000  0.000  0.000  0.000  0.000  0.001  0.000  0.000  0.000  0.000  0.000  0.001
  151  0.000  0.000  0.000  0.000  0.000  0.000  0.000  0.000  0.000  0.000  0.000  0.000  0.000  0.000  0.000  0.000  0.000
  152  0.000  0.000  0.000  0.000  0.000  0.000  0.000  0.000  0.000  0.000  0.000  0.000  0.000  0.000  0.000  0.000  0.000
  153  0.000  0.000  0.000  0.000  0.000  0.000  0.000  0.000  0.000  0.000  0.000  0.000  0.000  0.000  0.000  0.000  0.000
  154  0.000  0.000  0.000  0.000  0.000  0.000  0.000  0.000  0.000  0.000  0.000  0.000  0.000  0.000  0.000  0.000  0.000
  155  0.000  0.000  0.000  0.000  0.000  0.000  0.000  0.000  0.000  0.000  0.000  0.000  0.000  0.000  0.000  0.000  0.001
  156  0.000  0.000  0.000  0.000  0.000  0.000  0.000  0.000  0.000  0.000  0.000  0.000  0.000  0.000  0.000  0.000  0.000
  157  0.000  0.000  0.000  0.000  0.000  0.000  0.000  0.000  0.000  0.000  0.000  0.000  0.000  0.000  0.000  0.000  0.001
  158  0.000  0.000  0.000  0.000  0.000  0.000  0.000  0.000  0.000  0.000  0.000  0.000  0.000  0.000  0.000  0.000  0.000
  159  0.000  0.000  0.000  0.000  0.000  0.000  0.000  0.000  0.000  0.000  0.000  0.000  0.000  0.000  0.000  0.000  0.001
  160  0.000  0.000  0.000  0.000  0.000  0.000  0.000  0.000  0.000  0.000  0.000  0.000  0.000  0.000  0.000  0.000  0.000
tot    0.003  0.297  0.374  0.084  0.002  0.003  0.003  0.001  0.005  0.001  0.006  0.003  0.001  0.000  0.000  0.000  0.784
```

In LAK, on a 4×3×2 mesh, the highest filled level is at 3.2861 eV. The settings and the last cycles are below, and then, as a sample of VASP's projections, those of the highest filled band at the first k-point. The atoms are 48 B, 96 O, 16 Lu, in that order.

```
ENCUT = 500
ISMEAR = 0
SIGMA = 0.03
METAGGA = LAK
LORBIT = 1
RWIGS = 0.85 0.85 1.45

       N       E                     dE             d eps       ncg     rms          rms(c)
DAV:   4    -0.396758394023E+03    0.13425E-04   -0.45725E-06 11610   0.318E-02    0.485E-03
DAV:   5    -0.396758395716E+03   -0.16926E-05   -0.38390E-06 11340   0.303E-02
   1 F= -.39675840E+03 E0= -.39675840E+03  d E =-.150371E-12

band   560 # energy    3.28610400 # occ.  2.00000000
ion      s     py     pz     px    dxy    dyz    dz2    dxz  x2-y2  fy3x2   fxyz   fyz2    fz3   fxz2   fzx2    fx3    tot
    1  0.000  0.000  0.000  0.000  0.000  0.000  0.000  0.000  0.000  0.000  0.000  0.000  0.000  0.000  0.000  0.000  0.000
    2  0.000  0.000  0.000  0.000  0.000  0.000  0.000  0.000  0.000  0.000  0.000  0.000  0.000  0.000  0.000  0.000  0.001
    3  0.000  0.000  0.000  0.000  0.000  0.000  0.000  0.000  0.000  0.000  0.000  0.000  0.000  0.000  0.000  0.000  0.000
    4  0.000  0.000  0.000  0.000  0.000  0.000  0.000  0.000  0.000  0.000  0.000  0.000  0.000  0.000  0.000  0.000  0.001
    5  0.000  0.000  0.000  0.000  0.000  0.000  0.000  0.000  0.000  0.000  0.000  0.000  0.000  0.000  0.000  0.000  0.001
    6  0.000  0.000  0.000  0.000  0.000  0.000  0.000  0.000  0.000  0.000  0.000  0.000  0.000  0.000  0.000  0.000  0.000
    7  0.000  0.000  0.000  0.000  0.000  0.000  0.000  0.000  0.000  0.000  0.000  0.000  0.000  0.000  0.000  0.000  0.000
    8  0.000  0.000  0.000  0.000  0.000  0.000  0.000  0.000  0.000  0.000  0.000  0.000  0.000  0.000  0.000  0.000  0.000
    9  0.000  0.000  0.000  0.000  0.000  0.000  0.000  0.000  0.000  0.000  0.000  0.000  0.000  0.000  0.000  0.000  0.001
   10  0.000  0.000  0.000  0.000  0.000  0.000  0.000  0.000  0.000  0.000  0.000  0.000  0.000  0.000  0.000  0.000  0.000
   11  0.000  0.000  0.000  0.000  0.000  0.000  0.000  0.000  0.000  0.000  0.000  0.000  0.000  0.000  0.000  0.000  0.001
   12  0.000  0.000  0.000  0.000  0.000  0.000  0.000  0.000  0.000  0.000  0.000  0.000  0.000  0.000  0.000  0.000  0.001
   13  0.000  0.000  0.000  0.000  0.000  0.000  0.000  0.000  0.000  0.000  0.000  0.000  0.000  0.000  0.000  0.000  0.001
   14  0.000  0.000  0.000  0.000  0.000  0.000  0.000  0.000  0.000  0.000  0.000  0.000  0.000  0.000  0.000  0.000  0.000
   15  0.000  0.000  0.000  0.000  0.000  0.000  0.000  0.000  0.000  0.000  0.000  0.000  0.000  0.000  0.000  0.000  0.000
   16  0.000  0.000  0.000  0.000  0.000  0.000  0.000  0.000  0.000  0.000  0.000  0.000  0.000  0.000  0.000  0.000  0.001
   17  0.000  0.000  0.000  0.000  0.000  0.000  0.000  0.000  0.000  0.000  0.000  0.000  0.000  0.000  0.000  0.000  0.001
   18  0.000  0.000  0.000  0.000  0.000  0.000  0.000  0.000  0.000  0.000  0.000  0.000  0.000  0.000  0.000  0.000  0.000
   19  0.000  0.000  0.000  0.000  0.000  0.000  0.000  0.000  0.000  0.000  0.000  0.000  0.000  0.000  0.000  0.000  0.000
   20  0.000  0.000  0.000  0.000  0.000  0.000  0.000  0.000  0.000  0.000  0.000  0.000  0.000  0.000  0.000  0.000  0.000
   21  0.000  0.000  0.000  0.000  0.000  0.000  0.000  0.000  0.000  0.000  0.000  0.000  0.000  0.000  0.000  0.000  0.000
   22  0.000  0.000  0.000  0.000  0.000  0.000  0.000  0.000  0.000  0.000  0.000  0.000  0.000  0.000  0.000  0.000  0.000
   23  0.000  0.000  0.000  0.000  0.000  0.000  0.000  0.000  0.000  0.000  0.000  0.000  0.000  0.000  0.000  0.000  0.001
   24  0.000  0.000  0.000  0.000  0.000  0.000  0.000  0.000  0.000  0.000  0.000  0.000  0.000  0.000  0.000  0.000  0.000
   25  0.000  0.000  0.000  0.000  0.000  0.000  0.000  0.000  0.000  0.000  0.000  0.000  0.000  0.000  0.000  0.000  0.000
   26  0.000  0.000  0.000  0.000  0.000  0.000  0.000  0.000  0.000  0.000  0.000  0.000  0.000  0.000  0.000  0.000  0.000
   27  0.000  0.000  0.000  0.000  0.000  0.000  0.000  0.000  0.000  0.000  0.000  0.000  0.000  0.000  0.000  0.000  0.001
   28  0.000  0.000  0.000  0.000  0.000  0.000  0.000  0.000  0.000  0.000  0.000  0.000  0.000  0.000  0.000  0.000  0.000
   29  0.000  0.000  0.000  0.000  0.000  0.000  0.000  0.000  0.000  0.000  0.000  0.000  0.000  0.000  0.000  0.000  0.000
   30  0.000  0.000  0.000  0.000  0.000  0.000  0.000  0.000  0.000  0.000  0.000  0.000  0.000  0.000  0.000  0.000  0.001
   31  0.000  0.000  0.000  0.000  0.000  0.000  0.000  0.000  0.000  0.000  0.000  0.000  0.000  0.000  0.000  0.000  0.000
   32  0.000  0.000  0.000  0.000  0.000  0.000  0.000  0.000  0.000  0.000  0.000  0.000  0.000  0.000  0.000  0.000  0.001
   33  0.000  0.000  0.000  0.000  0.000  0.000  0.000  0.000  0.000  0.000  0.000  0.000  0.000  0.000  0.000  0.000  0.000
   34  0.000  0.000  0.000  0.000  0.000  0.000  0.000  0.000  0.000  0.000  0.000  0.000  0.000  0.000  0.000  0.000  0.000
   35  0.000  0.000  0.000  0.000  0.000  0.000  0.000  0.000  0.000  0.000  0.000  0.000  0.000  0.000  0.000  0.000  0.000
   36  0.000  0.000  0.000  0.000  0.000  0.000  0.000  0.000  0.000  0.000  0.000  0.000  0.000  0.000  0.000  0.000  0.001
   37  0.000  0.000  0.000  0.000  0.000  0.000  0.000  0.000  0.000  0.000  0.000  0.000  0.000  0.000  0.000  0.000  0.000
   38  0.000  0.000  0.000  0.000  0.000  0.000  0.000  0.000  0.000  0.000  0.000  0.000  0.000  0.000  0.000  0.000  0.000
   39  0.000  0.000  0.000  0.000  0.000  0.000  0.000  0.000  0.000  0.000  0.000  0.000  0.000  0.000  0.000  0.000  0.000
   40  0.000  0.000  0.000  0.000  0.000  0.000  0.000  0.000  0.000  0.000  0.000  0.000  0.000  0.000  0.000  0.000  0.000
   41  0.000  0.000  0.000  0.000  0.000  0.000  0.000  0.000  0.000  0.000  0.000  0.000  0.000  0.000  0.000  0.000  0.001
   42  0.000  0.000  0.000  0.000  0.000  0.000  0.000  0.000  0.000  0.000  0.000  0.000  0.000  0.000  0.000  0.000  0.000
   43  0.000  0.000  0.000  0.000  0.000  0.000  0.000  0.000  0.000  0.000  0.000  0.000  0.000  0.000  0.000  0.000  0.001
   44  0.000  0.000  0.000  0.000  0.000  0.000  0.000  0.000  0.000  0.000  0.000  0.000  0.000  0.000  0.000  0.000  0.000
   45  0.000  0.000  0.000  0.000  0.000  0.000  0.000  0.000  0.000  0.000  0.000  0.000  0.000  0.000  0.000  0.000  0.000
   46  0.000  0.000  0.000  0.000  0.000  0.000  0.000  0.000  0.000  0.000  0.000  0.000  0.000  0.000  0.000  0.000  0.000
   47  0.000  0.000  0.000  0.000  0.000  0.000  0.000  0.000  0.000  0.000  0.000  0.000  0.000  0.000  0.000  0.000  0.000
   48  0.000  0.000  0.000  0.000  0.000  0.000  0.000  0.000  0.000  0.000  0.000  0.000  0.000  0.000  0.000  0.000  0.000
   49  0.000  0.000  0.000  0.000  0.000  0.000  0.000  0.000  0.000  0.000  0.000  0.000  0.000  0.000  0.000  0.000  0.001
   50  0.000  0.000  0.000  0.000  0.000  0.000  0.000  0.000  0.000  0.000  0.000  0.000  0.000  0.000  0.000  0.000  0.001
   51  0.000  0.000  0.000  0.000  0.000  0.000  0.000  0.000  0.000  0.000  0.000  0.000  0.000  0.000  0.000  0.000  0.001
   52  0.000  0.000  0.004  0.001  0.000  0.000  0.000  0.000  0.000  0.000  0.000  0.000  0.000  0.000  0.000  0.000  0.005
   53  0.000  0.000  0.001  0.000  0.000  0.000  0.000  0.000  0.000  0.000  0.000  0.000  0.000  0.000  0.000  0.000  0.001
   54  0.000  0.000  0.000  0.000  0.000  0.000  0.000  0.000  0.000  0.000  0.000  0.000  0.000  0.000  0.000  0.000  0.001
   55  0.000  0.001  0.000  0.002  0.000  0.000  0.000  0.000  0.000  0.000  0.000  0.000  0.000  0.000  0.000  0.000  0.003
   56  0.000  0.000  0.000  0.000  0.000  0.000  0.000  0.000  0.000  0.000  0.000  0.000  0.000  0.000  0.000  0.000  0.001
   57  0.000  0.000  0.000  0.000  0.000  0.000  0.000  0.000  0.000  0.000  0.000  0.000  0.000  0.000  0.000  0.000  0.001
   58  0.000  0.000  0.001  0.000  0.000  0.000  0.000  0.000  0.000  0.000  0.000  0.000  0.000  0.000  0.000  0.000  0.001
   59  0.000  0.000  0.001  0.000  0.000  0.000  0.000  0.000  0.000  0.000  0.000  0.000  0.000  0.000  0.000  0.000  0.001
   60  0.000  0.003  0.000  0.000  0.000  0.000  0.000  0.000  0.000  0.000  0.000  0.000  0.000  0.000  0.000  0.000  0.003
   61  0.000  0.000  0.000  0.000  0.000  0.000  0.000  0.000  0.000  0.000  0.000  0.000  0.000  0.000  0.000  0.000  0.001
   62  0.000  0.022  0.018  0.003  0.000  0.000  0.000  0.000  0.000  0.000  0.000  0.000  0.000  0.000  0.000  0.000  0.043
   63  0.000  0.000  0.000  0.000  0.000  0.000  0.000  0.000  0.000  0.000  0.000  0.000  0.000  0.000  0.000  0.000  0.000
   64  0.000  0.000  0.004  0.001  0.000  0.000  0.000  0.000  0.000  0.000  0.000  0.000  0.000  0.000  0.000  0.000  0.005
   65  0.000  0.000  0.004  0.001  0.000  0.000  0.000  0.000  0.000  0.000  0.000  0.000  0.000  0.000  0.000  0.000  0.005
   66  0.000  0.000  0.001  0.000  0.000  0.000  0.000  0.000  0.000  0.000  0.000  0.000  0.000  0.000  0.000  0.000  0.001
   67  0.000  0.022  0.018  0.003  0.000  0.000  0.000  0.000  0.000  0.000  0.000  0.000  0.000  0.000  0.000  0.000  0.043
   68  0.000  0.000  0.001  0.000  0.000  0.000  0.000  0.000  0.000  0.000  0.000  0.000  0.000  0.000  0.000  0.000  0.001
   69  0.000  0.000  0.000  0.000  0.000  0.000  0.000  0.000  0.000  0.000  0.000  0.000  0.000  0.000  0.000  0.000  0.001
   70  0.000  0.000  0.004  0.001  0.000  0.000  0.000  0.000  0.000  0.000  0.000  0.000  0.000  0.000  0.000  0.000  0.005
   71  0.000  0.000  0.000  0.000  0.000  0.000  0.000  0.000  0.000  0.000  0.000  0.000  0.000  0.000  0.000  0.000  0.001
   72  0.000  0.001  0.000  0.002  0.000  0.000  0.000  0.000  0.000  0.000  0.000  0.000  0.000  0.000  0.000  0.000  0.003
   73  0.000  0.022  0.018  0.003  0.000  0.000  0.000  0.000  0.000  0.000  0.000  0.000  0.000  0.000  0.000  0.000  0.043
   74  0.000  0.000  0.000  0.000  0.000  0.000  0.000  0.000  0.000  0.000  0.000  0.000  0.000  0.000  0.000  0.000  0.000
   75  0.000  0.001  0.000  0.002  0.000  0.000  0.000  0.000  0.000  0.000  0.000  0.000  0.000  0.000  0.000  0.000  0.003
   76  0.000  0.000  0.001  0.000  0.000  0.000  0.000  0.000  0.000  0.000  0.000  0.000  0.000  0.000  0.000  0.000  0.001
   77  0.000  0.000  0.000  0.000  0.000  0.000  0.000  0.000  0.000  0.000  0.000  0.000  0.000  0.000  0.000  0.000  0.000
   78  0.000  0.000  0.000  0.000  0.000  0.000  0.000  0.000  0.000  0.000  0.000  0.000  0.000  0.000  0.000  0.000  0.001
   79  0.000  0.000  0.000  0.000  0.000  0.000  0.000  0.000  0.000  0.000  0.000  0.000  0.000  0.000  0.000  0.000  0.001
   80  0.000  0.006  0.000  0.000  0.000  0.000  0.000  0.000  0.000  0.000  0.000  0.000  0.000  0.000  0.000  0.000  0.006
   81  0.000  0.000  0.004  0.001  0.000  0.000  0.000  0.000  0.000  0.000  0.000  0.000  0.000  0.000  0.000  0.000  0.005
   82  0.000  0.000  0.000  0.000  0.000  0.000  0.000  0.000  0.000  0.000  0.000  0.000  0.000  0.000  0.000  0.000  0.001
   83  0.000  0.003  0.000  0.000  0.000  0.000  0.000  0.000  0.000  0.000  0.000  0.000  0.000  0.000  0.000  0.000  0.003
   84  0.000  0.000  0.000  0.000  0.000  0.000  0.000  0.000  0.000  0.000  0.000  0.000  0.000  0.000  0.000  0.000  0.001
   85  0.000  0.001  0.000  0.002  0.000  0.000  0.000  0.000  0.000  0.000  0.000  0.000  0.000  0.000  0.000  0.000  0.003
   86  0.000  0.000  0.000  0.000  0.000  0.000  0.000  0.000  0.000  0.000  0.000  0.000  0.000  0.000  0.000  0.000  0.001
   87  0.000  0.008  0.021  0.004  0.000  0.000  0.000  0.000  0.000  0.000  0.000  0.000  0.000  0.000  0.000  0.000  0.033
   88  0.000  0.000  0.000  0.000  0.000  0.000  0.000  0.000  0.000  0.000  0.000  0.000  0.000  0.000  0.000  0.000  0.000
   89  0.000  0.008  0.021  0.004  0.000  0.000  0.000  0.000  0.000  0.000  0.000  0.000  0.000  0.000  0.000  0.000  0.033
   90  0.000  0.022  0.018  0.003  0.000  0.000  0.000  0.000  0.000  0.000  0.000  0.000  0.000  0.000  0.000  0.000  0.043
   91  0.000  0.000  0.001  0.000  0.000  0.000  0.000  0.000  0.000  0.000  0.000  0.000  0.000  0.000  0.000  0.000  0.001
   92  0.000  0.000  0.001  0.000  0.000  0.000  0.000  0.000  0.000  0.000  0.000  0.000  0.000  0.000  0.000  0.000  0.001
   93  0.000  0.000  0.000  0.000  0.000  0.000  0.000  0.000  0.000  0.000  0.000  0.000  0.000  0.000  0.000  0.000  0.000
   94  0.000  0.008  0.021  0.004  0.000  0.000  0.000  0.000  0.000  0.000  0.000  0.000  0.000  0.000  0.000  0.000  0.033
   95  0.000  0.000  0.001  0.000  0.000  0.000  0.000  0.000  0.000  0.000  0.000  0.000  0.000  0.000  0.000  0.000  0.001
   96  0.000  0.022  0.018  0.003  0.000  0.000  0.000  0.000  0.000  0.000  0.000  0.000  0.000  0.000  0.000  0.000  0.043
   97  0.000  0.000  0.000  0.000  0.000  0.000  0.000  0.000  0.000  0.000  0.000  0.000  0.000  0.000  0.000  0.000  0.001
   98  0.000  0.000  0.000  0.000  0.000  0.000  0.000  0.000  0.000  0.000  0.000  0.000  0.000  0.000  0.000  0.000  0.001
   99  0.000  0.001  0.000  0.002  0.000  0.000  0.000  0.000  0.000  0.000  0.000  0.000  0.000  0.000  0.000  0.000  0.003
  100  0.000  0.000  0.000  0.000  0.000  0.000  0.000  0.000  0.000  0.000  0.000  0.000  0.000  0.000  0.000  0.000  0.000
  101  0.000  0.008  0.021  0.004  0.000  0.000  0.000  0.000  0.000  0.000  0.000  0.000  0.000  0.000  0.000  0.000  0.033
  102  0.000  0.008  0.021  0.004  0.000  0.000  0.000  0.000  0.000  0.000  0.000  0.000  0.000  0.000  0.000  0.000  0.033
  103  0.000  0.000  0.004  0.001  0.000  0.000  0.000  0.000  0.000  0.000  0.000  0.000  0.000  0.000  0.000  0.000  0.005
  104  0.000  0.000  0.001  0.000  0.000  0.000  0.000  0.000  0.000  0.000  0.000  0.000  0.000  0.000  0.000  0.000  0.001
  105  0.000  0.008  0.021  0.004  0.000  0.000  0.000  0.000  0.000  0.000  0.000  0.000  0.000  0.000  0.000  0.000  0.033
  106  0.000  0.000  0.000  0.000  0.000  0.000  0.000  0.000  0.000  0.000  0.000  0.000  0.000  0.000  0.000  0.000  0.000
  107  0.000  0.000  0.000  0.000  0.000  0.000  0.000  0.000  0.000  0.000  0.000  0.000  0.000  0.000  0.000  0.000  0.000
  108  0.000  0.022  0.018  0.003  0.000  0.000  0.000  0.000  0.000  0.000  0.000  0.000  0.000  0.000  0.000  0.000  0.043
  109  0.000  0.000  0.000  0.000  0.000  0.000  0.000  0.000  0.000  0.000  0.000  0.000  0.000  0.000  0.000  0.000  0.001
  110  0.000  0.000  0.000  0.000  0.000  0.000  0.000  0.000  0.000  0.000  0.000  0.000  0.000  0.000  0.000  0.000  0.000
  111  0.000  0.008  0.021  0.004  0.000  0.000  0.000  0.000  0.000  0.000  0.000  0.000  0.000  0.000  0.000  0.000  0.033
  112  0.000  0.000  0.001  0.000  0.000  0.000  0.000  0.000  0.000  0.000  0.000  0.000  0.000  0.000  0.000  0.000  0.001
  113  0.000  0.003  0.000  0.000  0.000  0.000  0.000  0.000  0.000  0.000  0.000  0.000  0.000  0.000  0.000  0.000  0.003
  114  0.000  0.006  0.000  0.000  0.000  0.000  0.000  0.000  0.000  0.000  0.000  0.000  0.000  0.000  0.000  0.000  0.006
  115  0.000  0.000  0.000  0.000  0.000  0.000  0.000  0.000  0.000  0.000  0.000  0.000  0.000  0.000  0.000  0.000  0.000
  116  0.000  0.000  0.001  0.000  0.000  0.000  0.000  0.000  0.000  0.000  0.000  0.000  0.000  0.000  0.000  0.000  0.001
  117  0.000  0.000  0.001  0.000  0.000  0.000  0.000  0.000  0.000  0.000  0.000  0.000  0.000  0.000  0.000  0.000  0.001
  118  0.000  0.001  0.000  0.002  0.000  0.000  0.000  0.000  0.000  0.000  0.000  0.000  0.000  0.000  0.000  0.000  0.003
  119  0.000  0.000  0.000  0.000  0.000  0.000  0.000  0.000  0.000  0.000  0.000  0.000  0.000  0.000  0.000  0.000  0.000
  120  0.000  0.022  0.018  0.003  0.000  0.000  0.000  0.000  0.000  0.000  0.000  0.000  0.000  0.000  0.000  0.000  0.043
  121  0.000  0.000  0.004  0.001  0.000  0.000  0.000  0.000  0.000  0.000  0.000  0.000  0.000  0.000  0.000  0.000  0.005
  122  0.000  0.000  0.004  0.001  0.000  0.000  0.000  0.000  0.000  0.000  0.000  0.000  0.000  0.000  0.000  0.000  0.005
  123  0.000  0.000  0.000  0.000  0.000  0.000  0.000  0.000  0.000  0.000  0.000  0.000  0.000  0.000  0.000  0.000  0.001
  124  0.000  0.006  0.000  0.000  0.000  0.000  0.000  0.000  0.000  0.000  0.000  0.000  0.000  0.000  0.000  0.000  0.006
  125  0.000  0.001  0.000  0.002  0.000  0.000  0.000  0.000  0.000  0.000  0.000  0.000  0.000  0.000  0.000  0.000  0.003
  126  0.000  0.000  0.000  0.000  0.000  0.000  0.000  0.000  0.000  0.000  0.000  0.000  0.000  0.000  0.000  0.000  0.001
  127  0.000  0.000  0.000  0.000  0.000  0.000  0.000  0.000  0.000  0.000  0.000  0.000  0.000  0.000  0.000  0.000  0.000
  128  0.000  0.008  0.021  0.004  0.000  0.000  0.000  0.000  0.000  0.000  0.000  0.000  0.000  0.000  0.000  0.000  0.033
  129  0.000  0.000  0.000  0.000  0.000  0.000  0.000  0.000  0.000  0.000  0.000  0.000  0.000  0.000  0.000  0.000  0.001
  130  0.000  0.000  0.001  0.000  0.000  0.000  0.000  0.000  0.000  0.000  0.000  0.000  0.000  0.000  0.000  0.000  0.001
  131  0.000  0.000  0.000  0.000  0.000  0.000  0.000  0.000  0.000  0.000  0.000  0.000  0.000  0.000  0.000  0.000  0.001
  132  0.000  0.000  0.000  0.000  0.000  0.000  0.000  0.000  0.000  0.000  0.000  0.000  0.000  0.000  0.000  0.000  0.000
  133  0.000  0.000  0.000  0.000  0.000  0.000  0.000  0.000  0.000  0.000  0.000  0.000  0.000  0.000  0.000  0.000  0.000
  134  0.000  0.000  0.000  0.000  0.000  0.000  0.000  0.000  0.000  0.000  0.000  0.000  0.000  0.000  0.000  0.000  0.001
  135  0.000  0.000  0.000  0.000  0.000  0.000  0.000  0.000  0.000  0.000  0.000  0.000  0.000  0.000  0.000  0.000  0.001
  136  0.000  0.000  0.000  0.000  0.000  0.000  0.000  0.000  0.000  0.000  0.000  0.000  0.000  0.000  0.000  0.000  0.001
  137  0.000  0.003  0.000  0.000  0.000  0.000  0.000  0.000  0.000  0.000  0.000  0.000  0.000  0.000  0.000  0.000  0.003
  138  0.000  0.001  0.000  0.002  0.000  0.000  0.000  0.000  0.000  0.000  0.000  0.000  0.000  0.000  0.000  0.000  0.003
  139  0.000  0.006  0.000  0.000  0.000  0.000  0.000  0.000  0.000  0.000  0.000  0.000  0.000  0.000  0.000  0.000  0.006
  140  0.000  0.000  0.000  0.000  0.000  0.000  0.000  0.000  0.000  0.000  0.000  0.000  0.000  0.000  0.000  0.000  0.000
  141  0.000  0.000  0.001  0.000  0.000  0.000  0.000  0.000  0.000  0.000  0.000  0.000  0.000  0.000  0.000  0.000  0.001
  142  0.000  0.000  0.001  0.000  0.000  0.000  0.000  0.000  0.000  0.000  0.000  0.000  0.000  0.000  0.000  0.000  0.001
  143  0.000  0.000  0.000  0.000  0.000  0.000  0.000  0.000  0.000  0.000  0.000  0.000  0.000  0.000  0.000  0.000  0.000
  144  0.000  0.022  0.018  0.003  0.000  0.000  0.000  0.000  0.000  0.000  0.000  0.000  0.000  0.000  0.000  0.000  0.043
  145  0.000  0.000  0.000  0.000  0.000  0.000  0.000  0.000  0.000  0.000  0.001  0.000  0.000  0.000  0.000  0.000  0.001
  146  0.000  0.000  0.000  0.000  0.000  0.000  0.000  0.000  0.000  0.000  0.001  0.000  0.000  0.000  0.000  0.000  0.001
  147  0.000  0.000  0.000  0.000  0.000  0.000  0.000  0.000  0.000  0.000  0.000  0.000  0.000  0.000  0.000  0.000  0.001
  148  0.000  0.000  0.000  0.000  0.000  0.000  0.000  0.000  0.000  0.000  0.000  0.000  0.000  0.000  0.000  0.000  0.000
  149  0.000  0.000  0.000  0.000  0.000  0.000  0.000  0.000  0.000  0.000  0.001  0.000  0.000  0.000  0.000  0.000  0.001
  150  0.000  0.000  0.000  0.000  0.000  0.000  0.000  0.000  0.000  0.000  0.001  0.000  0.000  0.000  0.000  0.000  0.001
  151  0.000  0.000  0.000  0.000  0.000  0.000  0.000  0.000  0.000  0.000  0.000  0.000  0.000  0.000  0.000  0.000  0.000
  152  0.000  0.000  0.000  0.000  0.000  0.000  0.000  0.000  0.000  0.000  0.000  0.000  0.000  0.000  0.000  0.000  0.000
  153  0.000  0.000  0.000  0.000  0.000  0.000  0.000  0.000  0.000  0.000  0.000  0.000  0.000  0.000  0.000  0.000  0.000
  154  0.000  0.000  0.000  0.000  0.000  0.000  0.000  0.000  0.000  0.000  0.000  0.000  0.000  0.000  0.000  0.000  0.000
  155  0.000  0.000  0.000  0.000  0.000  0.000  0.000  0.000  0.000  0.000  0.000  0.000  0.000  0.000  0.000  0.000  0.001
  156  0.000  0.000  0.000  0.000  0.000  0.000  0.000  0.000  0.000  0.000  0.000  0.000  0.000  0.000  0.000  0.000  0.000
  157  0.000  0.000  0.000  0.000  0.000  0.000  0.000  0.000  0.000  0.000  0.000  0.000  0.000  0.000  0.000  0.000  0.001
  158  0.000  0.000  0.000  0.000  0.000  0.000  0.000  0.000  0.000  0.000  0.000  0.000  0.000  0.000  0.000  0.000  0.000
  159  0.000  0.000  0.000  0.000  0.000  0.000  0.000  0.000  0.000  0.000  0.000  0.000  0.000  0.000  0.000  0.000  0.001
  160  0.000  0.000  0.000  0.000  0.000  0.000  0.000  0.000  0.000  0.000  0.000  0.000  0.000  0.000  0.000  0.000  0.000
tot    0.003  0.296  0.372  0.086  0.002  0.003  0.003  0.001  0.005  0.001  0.005  0.003  0.001  0.000  0.000  0.000  0.782
```

The filled states of r²SCAN, per eV and atom, summed from VASP's projections with a Gaussian of standard deviation 0.15 eV, and the two spectra in barns per eV and atom, are below. Rows with next to no filled states are left out.

| Binding energy (eV) | B s | B p | B d | O s | O p | Lu p | Lu d | Lu f | At 1.5 keV | At 6 keV |
| --- | --- | --- | --- | --- | --- | --- | --- | --- | --- | --- |
| 0.0 | 0.000 | 0.001 | 0.001 | 0.000 | 0.079 | 0.000 | 0.001 | 0.002 | 42.3 | 0.304 |
| 0.2 | 0.000 | 0.002 | 0.002 | 0.001 | 0.225 | 0.001 | 0.003 | 0.010 | 96.9 | 0.692 |
| 0.4 | 0.000 | 0.003 | 0.003 | 0.001 | 0.329 | 0.001 | 0.005 | 0.020 | 167 | 1.18 |
| 0.6 | 0.001 | 0.005 | 0.005 | 0.002 | 0.404 | 0.001 | 0.006 | 0.029 | 242 | 1.69 |
| 0.8 | 0.001 | 0.006 | 0.005 | 0.003 | 0.443 | 0.002 | 0.008 | 0.040 | 322 | 2.21 |
| 1.0 | 0.001 | 0.008 | 0.006 | 0.003 | 0.461 | 0.002 | 0.009 | 0.051 | 427 | 2.87 |
| 1.2 | 0.001 | 0.009 | 0.007 | 0.003 | 0.443 | 0.003 | 0.010 | 0.068 | 640 | 4.1 |
| 1.4 | 0.001 | 0.010 | 0.006 | 0.003 | 0.388 | 0.003 | 0.011 | 0.112 | 1200 | 7.25 |
| 1.6 | 0.001 | 0.013 | 0.005 | 0.004 | 0.367 | 0.004 | 0.012 | 0.258 | 2530 | 14.6 |
| 1.8 | 0.002 | 0.015 | 0.004 | 0.004 | 0.356 | 0.005 | 0.013 | 0.664 | 4740 | 26.6 |
| 2.0 | 0.002 | 0.015 | 0.003 | 0.004 | 0.346 | 0.005 | 0.013 | 1.190 | 7010 | 38.9 |
| 2.2 | 0.001 | 0.015 | 0.003 | 0.004 | 0.354 | 0.005 | 0.013 | 1.311 | 8250 | 45.7 |
| 2.4 | 0.002 | 0.015 | 0.002 | 0.003 | 0.347 | 0.005 | 0.013 | 1.333 | 8040 | 44.6 |
| 2.6 | 0.002 | 0.017 | 0.003 | 0.003 | 0.333 | 0.004 | 0.013 | 1.065 | 6380 | 35.6 |
| 2.8 | 0.002 | 0.019 | 0.004 | 0.005 | 0.331 | 0.004 | 0.015 | 0.477 | 3910 | 22.2 |
| 3.0 | 0.003 | 0.021 | 0.004 | 0.006 | 0.319 | 0.004 | 0.014 | 0.173 | 1890 | 11.3 |
| 3.2 | 0.003 | 0.020 | 0.004 | 0.006 | 0.270 | 0.004 | 0.012 | 0.076 | 829 | 5.48 |
| 3.4 | 0.003 | 0.020 | 0.004 | 0.007 | 0.248 | 0.003 | 0.010 | 0.036 | 401 | 3.14 |
| 3.6 | 0.004 | 0.022 | 0.004 | 0.007 | 0.248 | 0.004 | 0.010 | 0.024 | 236 | 2.23 |
| 3.8 | 0.004 | 0.018 | 0.003 | 0.007 | 0.204 | 0.003 | 0.008 | 0.014 | 162 | 1.79 |
| 4.0 | 0.005 | 0.019 | 0.003 | 0.009 | 0.196 | 0.003 | 0.008 | 0.011 | 124 | 1.56 |
| 4.2 | 0.005 | 0.021 | 0.003 | 0.009 | 0.199 | 0.003 | 0.007 | 0.008 | 102 | 1.43 |
| 4.4 | 0.005 | 0.023 | 0.003 | 0.009 | 0.188 | 0.003 | 0.006 | 0.006 | 86 | 1.29 |
| 4.6 | 0.005 | 0.024 | 0.002 | 0.008 | 0.174 | 0.002 | 0.005 | 0.005 | 72.4 | 1.14 |
| 4.8 | 0.004 | 0.030 | 0.002 | 0.008 | 0.181 | 0.002 | 0.004 | 0.004 | 62.1 | 0.999 |
| 5.0 | 0.004 | 0.032 | 0.002 | 0.006 | 0.172 | 0.002 | 0.004 | 0.003 | 54.7 | 0.883 |
| 5.2 | 0.004 | 0.035 | 0.002 | 0.006 | 0.174 | 0.002 | 0.004 | 0.003 | 49.2 | 0.8 |
| 5.4 | 0.003 | 0.037 | 0.002 | 0.005 | 0.167 | 0.002 | 0.004 | 0.002 | 43.2 | 0.707 |
| 5.6 | 0.002 | 0.034 | 0.001 | 0.004 | 0.142 | 0.001 | 0.003 | 0.001 | 36.2 | 0.58 |
| 5.8 | 0.002 | 0.040 | 0.002 | 0.003 | 0.148 | 0.001 | 0.003 | 0.001 | 30.2 | 0.462 |
| 6.0 | 0.002 | 0.037 | 0.001 | 0.002 | 0.132 | 0.001 | 0.002 | 0.001 | 27.4 | 0.405 |
| 6.2 | 0.004 | 0.040 | 0.001 | 0.003 | 0.144 | 0.001 | 0.002 | 0.001 | 28.8 | 0.433 |
| 6.4 | 0.007 | 0.048 | 0.002 | 0.004 | 0.178 | 0.001 | 0.003 | 0.001 | 33.2 | 0.515 |
| 6.6 | 0.010 | 0.050 | 0.002 | 0.006 | 0.191 | 0.001 | 0.003 | 0.001 | 37.8 | 0.597 |
| 6.8 | 0.013 | 0.051 | 0.002 | 0.007 | 0.201 | 0.001 | 0.003 | 0.001 | 40.9 | 0.642 |
| 7.0 | 0.013 | 0.053 | 0.002 | 0.008 | 0.201 | 0.001 | 0.003 | 0.001 | 41 | 0.633 |
| 7.2 | 0.010 | 0.053 | 0.001 | 0.007 | 0.191 | 0.001 | 0.003 | 0.001 | 37.6 | 0.578 |
| 7.4 | 0.009 | 0.041 | 0.001 | 0.005 | 0.149 | 0.001 | 0.003 | 0.001 | 32.9 | 0.511 |
| 7.6 | 0.012 | 0.030 | 0.001 | 0.006 | 0.122 | 0.001 | 0.002 | 0.000 | 29.8 | 0.471 |
| 7.8 | 0.017 | 0.022 | 0.001 | 0.008 | 0.107 | 0.001 | 0.001 | 0.000 | 27.9 | 0.444 |
| 8.0 | 0.017 | 0.015 | 0.001 | 0.007 | 0.086 | 0.001 | 0.001 | 0.000 | 25.1 | 0.398 |
| 8.2 | 0.014 | 0.010 | 0.000 | 0.005 | 0.063 | 0.000 | 0.001 | 0.000 | 22.5 | 0.35 |
| 8.4 | 0.019 | 0.010 | 0.000 | 0.005 | 0.071 | 0.000 | 0.001 | 0.000 | 23.7 | 0.356 |
| 8.6 | 0.029 | 0.013 | 0.000 | 0.007 | 0.099 | 0.000 | 0.001 | 0.000 | 28.9 | 0.426 |
| 8.8 | 0.037 | 0.015 | 0.000 | 0.007 | 0.118 | 0.000 | 0.001 | 0.000 | 35.7 | 0.519 |
| 9.0 | 0.054 | 0.016 | 0.000 | 0.009 | 0.153 | 0.000 | 0.001 | 0.000 | 40.2 | 0.571 |
| 9.2 | 0.054 | 0.013 | 0.000 | 0.008 | 0.141 | 0.000 | 0.001 | 0.000 | 36.3 | 0.504 |
| 9.4 | 0.030 | 0.006 | 0.000 | 0.003 | 0.074 | 0.000 | 0.001 | 0.000 | 24.4 | 0.33 |
| 17.6 | 0.000 | 0.001 | 0.000 | 0.013 | 0.000 | 0.000 | 0.000 | 0.000 | 46.8 | 1.02 |
| 17.8 | 0.001 | 0.006 | 0.001 | 0.099 | 0.002 | 0.004 | 0.001 | 0.000 | 104 | 2.26 |
| 18.0 | 0.002 | 0.010 | 0.001 | 0.167 | 0.003 | 0.006 | 0.002 | 0.001 | 140 | 3.02 |
| 18.2 | 0.001 | 0.005 | 0.001 | 0.075 | 0.001 | 0.002 | 0.001 | 0.000 | 153 | 3.25 |
| 18.4 | 0.000 | 0.011 | 0.002 | 0.129 | 0.001 | 0.002 | 0.000 | 0.000 | 230 | 4.74 |
| 18.6 | 0.000 | 0.031 | 0.004 | 0.361 | 0.004 | 0.005 | 0.001 | 0.000 | 383 | 7.89 |
| 18.8 | 0.001 | 0.046 | 0.006 | 0.539 | 0.005 | 0.009 | 0.002 | 0.000 | 498 | 10.3 |
| 19.0 | 0.002 | 0.041 | 0.005 | 0.479 | 0.005 | 0.008 | 0.002 | 0.000 | 474 | 9.8 |
| 19.2 | 0.004 | 0.021 | 0.003 | 0.266 | 0.003 | 0.004 | 0.001 | 0.000 | 360 | 7.45 |
| 19.4 | 0.007 | 0.014 | 0.002 | 0.204 | 0.003 | 0.004 | 0.001 | 0.000 | 269 | 5.62 |
| 19.6 | 0.009 | 0.012 | 0.001 | 0.187 | 0.003 | 0.004 | 0.001 | 0.000 | 234 | 4.96 |
| 19.8 | 0.012 | 0.011 | 0.001 | 0.197 | 0.003 | 0.005 | 0.001 | 0.000 | 224 | 4.8 |
| 20.0 | 0.014 | 0.010 | 0.001 | 0.184 | 0.003 | 0.004 | 0.001 | 0.000 | 210 | 4.54 |
| 20.2 | 0.013 | 0.007 | 0.001 | 0.149 | 0.003 | 0.004 | 0.000 | 0.000 | 194 | 4.23 |
| 20.4 | 0.015 | 0.006 | 0.000 | 0.151 | 0.003 | 0.005 | 0.000 | 0.000 | 188 | 4.16 |
| 20.6 | 0.019 | 0.005 | 0.000 | 0.161 | 0.004 | 0.006 | 0.001 | 0.000 | 188 | 4.21 |
| 20.8 | 0.019 | 0.004 | 0.000 | 0.149 | 0.004 | 0.006 | 0.000 | 0.000 | 175 | 3.98 |
| 21.0 | 0.016 | 0.003 | 0.000 | 0.118 | 0.003 | 0.005 | 0.000 | 0.000 | 148 | 3.4 |
| 21.2 | 0.012 | 0.002 | 0.000 | 0.086 | 0.002 | 0.004 | 0.000 | 0.000 | 121 | 2.77 |
| 21.4 | 0.012 | 0.002 | 0.000 | 0.083 | 0.002 | 0.003 | 0.000 | 0.000 | 104 | 2.36 |
| 21.6 | 0.012 | 0.002 | 0.000 | 0.081 | 0.002 | 0.003 | 0.000 | 0.000 | 88.8 | 2.01 |
| 21.8 | 0.007 | 0.001 | 0.000 | 0.043 | 0.001 | 0.002 | 0.000 | 0.000 | 74.4 | 1.68 |
| 22.0 | 0.010 | 0.001 | 0.000 | 0.059 | 0.001 | 0.003 | 0.000 | 0.000 | 68.6 | 1.55 |
| 22.2 | 0.011 | 0.001 | 0.000 | 0.063 | 0.001 | 0.002 | 0.000 | 0.000 | 57.6 | 1.3 |
| 22.4 | 0.003 | 0.000 | 0.000 | 0.017 | 0.000 | 0.001 | 0.000 | 0.000 | 32.5 | 0.73 |
| 24.8 | 0.000 | 0.000 | 0.000 | 0.000 | 0.000 | 0.012 | 0.000 | 0.000 | 171 | 11 |
| 25.0 | 0.000 | 0.000 | 0.000 | 0.003 | 0.000 | 0.156 | 0.000 | 0.000 | 520 | 33.3 |
| 25.2 | 0.000 | 0.000 | 0.000 | 0.010 | 0.001 | 0.501 | 0.000 | 0.000 | 1020 | 65.3 |
| 25.4 | 0.000 | 0.000 | 0.000 | 0.016 | 0.001 | 0.721 | 0.000 | 0.000 | 1400 | 89.4 |
| 25.6 | 0.000 | 0.000 | 0.000 | 0.016 | 0.001 | 0.749 | 0.000 | 0.000 | 1400 | 89.8 |
| 25.8 | 0.000 | 0.000 | 0.000 | 0.010 | 0.001 | 0.502 | 0.000 | 0.000 | 1010 | 65 |
| 26.0 | 0.000 | 0.000 | 0.000 | 0.002 | 0.000 | 0.124 | 0.000 | 0.000 | 493 | 31.6 |
| 26.2 | 0.000 | 0.000 | 0.000 | 0.000 | 0.000 | 0.007 | 0.000 | 0.000 | 150 | 9.6 |

The peaks at 1.5 keV are below. A peak's place in LAK is the energy that has the same share of the electrons above it.

| Phase | Binding energy (eV) | In LAK (eV) | Height (b/eV per atom) | Made of |
| --- | --- | --- | --- | --- |
| LuB3O6 | 2.3 ± 0.1 | 2.4 | 8330 | Lu f 99% |
| LuB3O6 | 6.9 ± <0.1 | 6.9 | 41.4 | O p 39%, O s 19%, Lu f 15%, B s 10% |
| LuB3O6 | 9.0 ± 0.1 | 9.1 | 40.2 | B s 40%, O p 27%, O s 22% |
| LuB3O6 | 18.9 ± 0.5 | 19.4 | 504 | O s 96% |
| LuB3O6 | 25.5 ± 0.1 | 25.4 | 1450 | Lu p 99% |

### Sb2O3, a competing phase

In r²SCAN, on a 4×4×4 mesh, the highest filled level is at 2.7923 eV. The settings and the last cycles are below, and then, as a sample of VASP's projections, those of the highest filled band at the first k-point. The atoms are 12 O, 8 Sb, in that order.

```
ENCUT = 500
ISMEAR = 0
SIGMA = 0.03
METAGGA = R2SCAN
LORBIT = 1
RWIGS = 0.85 1.39

       N       E                     dE             d eps       ncg     rms          rms(c)
DAV:   9    -0.306003230457E+03   -0.22632E-05   -0.25970E-04  1872   0.141E-01    0.116E-02
DAV:  10    -0.306003230243E+03    0.21358E-06   -0.25588E-05  1392   0.114E-01
   1 F= -.30600323E+03 E0= -.30600323E+03  d E =-.744728E-19

band    96 # energy    2.54522260 # occ.  2.00000000
ion      s     py     pz     px    dxy    dyz    dz2    dxz  x2-y2  fy3x2   fxyz   fyz2    fz3   fxz2   fzx2    fx3    tot
    1  0.000  0.015  0.002  0.001  0.000  0.000  0.000  0.000  0.000  0.000  0.000  0.000  0.000  0.000  0.000  0.000  0.018
    2  0.000  0.014  0.002  0.001  0.000  0.000  0.000  0.000  0.000  0.000  0.000  0.000  0.000  0.000  0.000  0.000  0.017
    3  0.000  0.006  0.000  0.006  0.000  0.000  0.000  0.000  0.000  0.000  0.000  0.000  0.000  0.000  0.000  0.000  0.011
    4  0.000  0.001  0.002  0.015  0.000  0.000  0.000  0.000  0.000  0.000  0.000  0.000  0.000  0.000  0.000  0.000  0.018
    5  0.000  0.001  0.002  0.014  0.000  0.000  0.000  0.000  0.000  0.000  0.000  0.000  0.000  0.000  0.000  0.000  0.017
    6  0.000  0.028  0.000  0.028  0.000  0.000  0.000  0.000  0.000  0.000  0.000  0.000  0.000  0.000  0.000  0.000  0.057
    7  0.000  0.006  0.000  0.006  0.000  0.000  0.000  0.000  0.000  0.000  0.000  0.000  0.000  0.000  0.000  0.000  0.011
    8  0.000  0.028  0.000  0.028  0.000  0.000  0.000  0.000  0.000  0.000  0.000  0.000  0.000  0.000  0.000  0.000  0.057
    9  0.000  0.014  0.002  0.001  0.000  0.000  0.000  0.000  0.000  0.000  0.000  0.000  0.000  0.000  0.000  0.000  0.017
   10  0.000  0.001  0.002  0.014  0.000  0.000  0.000  0.000  0.000  0.000  0.000  0.000  0.000  0.000  0.000  0.000  0.017
   11  0.000  0.001  0.002  0.015  0.000  0.000  0.000  0.000  0.000  0.000  0.000  0.000  0.000  0.000  0.000  0.000  0.018
   12  0.000  0.015  0.002  0.001  0.000  0.000  0.000  0.000  0.000  0.000  0.000  0.000  0.000  0.000  0.000  0.000  0.018
   13  0.000  0.001  0.000  0.002  0.000  0.001  0.000  0.001  0.000  0.000  0.000  0.000  0.000  0.000  0.000  0.000  0.006
   14  0.042  0.022  0.012  0.022  0.000  0.001  0.000  0.001  0.000  0.000  0.002  0.000  0.000  0.000  0.000  0.000  0.101
   15  0.000  0.002  0.000  0.001  0.000  0.001  0.000  0.001  0.000  0.000  0.000  0.000  0.000  0.000  0.000  0.000  0.006
   16  0.045  0.022  0.013  0.022  0.000  0.001  0.000  0.001  0.000  0.000  0.002  0.000  0.000  0.000  0.000  0.000  0.106
   17  0.000  0.002  0.000  0.001  0.000  0.001  0.000  0.001  0.000  0.000  0.000  0.000  0.000  0.000  0.000  0.000  0.006
   18  0.045  0.022  0.013  0.022  0.000  0.001  0.000  0.001  0.000  0.000  0.002  0.000  0.000  0.000  0.000  0.000  0.106
   19  0.042  0.022  0.012  0.022  0.000  0.001  0.000  0.001  0.000  0.000  0.002  0.000  0.000  0.000  0.000  0.000  0.101
   20  0.000  0.001  0.000  0.002  0.000  0.001  0.000  0.001  0.000  0.000  0.000  0.000  0.000  0.000  0.000  0.000  0.006
tot    0.174  0.223  0.066  0.222  0.000  0.007  0.001  0.007  0.002  0.001  0.008  0.001  0.000  0.001  0.000  0.001  0.715
```

In LAK, on a 4×4×4 mesh, the highest filled level is at 3.0411 eV. The settings and the last cycles are below, and then, as a sample of VASP's projections, those of the highest filled band at the first k-point. The atoms are 12 O, 8 Sb, in that order.

```
ENCUT = 500
ISMEAR = 0
SIGMA = 0.03
METAGGA = LAK
LORBIT = 1
RWIGS = 0.85 1.39

       N       E                     dE             d eps       ncg     rms          rms(c)
DAV:  13     0.143522630611E+03   -0.29732E-04   -0.11739E-05  1344   0.111E-01    0.541E-03
DAV:  14     0.143522616051E+03   -0.14560E-04   -0.18879E-05  1368   0.414E-02
   1 F= 0.14352262E+03 E0= 0.14352262E+03  d E =-.264069E-19

band    96 # energy    2.81732124 # occ.  2.00000000
ion      s     py     pz     px    dxy    dyz    dz2    dxz  x2-y2  fy3x2   fxyz   fyz2    fz3   fxz2   fzx2    fx3    tot
    1  0.000  0.014  0.002  0.001  0.000  0.000  0.000  0.000  0.000  0.000  0.000  0.000  0.000  0.000  0.000  0.000  0.017
    2  0.000  0.014  0.002  0.001  0.000  0.000  0.000  0.000  0.000  0.000  0.000  0.000  0.000  0.000  0.000  0.000  0.017
    3  0.000  0.027  0.000  0.027  0.000  0.000  0.000  0.000  0.000  0.000  0.000  0.000  0.000  0.000  0.000  0.000  0.055
    4  0.000  0.001  0.002  0.014  0.000  0.000  0.000  0.000  0.000  0.000  0.000  0.000  0.000  0.000  0.000  0.000  0.017
    5  0.000  0.001  0.002  0.014  0.000  0.000  0.000  0.000  0.000  0.000  0.000  0.000  0.000  0.000  0.000  0.000  0.017
    6  0.000  0.005  0.000  0.005  0.000  0.000  0.000  0.000  0.000  0.000  0.000  0.000  0.000  0.000  0.000  0.000  0.011
    7  0.000  0.027  0.000  0.027  0.000  0.000  0.000  0.000  0.000  0.000  0.000  0.000  0.000  0.000  0.000  0.000  0.055
    8  0.000  0.005  0.000  0.005  0.000  0.000  0.000  0.000  0.000  0.000  0.000  0.000  0.000  0.000  0.000  0.000  0.011
    9  0.000  0.014  0.002  0.001  0.000  0.000  0.000  0.000  0.000  0.000  0.000  0.000  0.000  0.000  0.000  0.000  0.017
   10  0.000  0.001  0.002  0.014  0.000  0.000  0.000  0.000  0.000  0.000  0.000  0.000  0.000  0.000  0.000  0.000  0.017
   11  0.000  0.001  0.002  0.014  0.000  0.000  0.000  0.000  0.000  0.000  0.000  0.000  0.000  0.000  0.000  0.000  0.017
   12  0.000  0.014  0.002  0.001  0.000  0.000  0.000  0.000  0.000  0.000  0.000  0.000  0.000  0.000  0.000  0.000  0.017
   13  0.044  0.022  0.012  0.022  0.000  0.001  0.000  0.001  0.000  0.000  0.002  0.000  0.000  0.000  0.000  0.000  0.105
   14  0.000  0.001  0.000  0.001  0.000  0.001  0.000  0.001  0.000  0.000  0.000  0.000  0.000  0.000  0.000  0.000  0.006
   15  0.044  0.022  0.012  0.022  0.000  0.001  0.000  0.001  0.000  0.000  0.002  0.000  0.000  0.000  0.000  0.000  0.105
   16  0.000  0.001  0.000  0.001  0.000  0.001  0.000  0.001  0.000  0.000  0.000  0.000  0.000  0.000  0.000  0.000  0.006
   17  0.044  0.022  0.012  0.022  0.000  0.001  0.000  0.001  0.000  0.000  0.002  0.000  0.000  0.000  0.000  0.000  0.105
   18  0.000  0.001  0.000  0.001  0.000  0.001  0.000  0.001  0.000  0.000  0.000  0.000  0.000  0.000  0.000  0.000  0.006
   19  0.000  0.001  0.000  0.001  0.000  0.001  0.000  0.001  0.000  0.000  0.000  0.000  0.000  0.000  0.000  0.000  0.006
   20  0.044  0.022  0.012  0.022  0.000  0.001  0.000  0.001  0.000  0.000  0.002  0.000  0.000  0.000  0.000  0.000  0.105
tot    0.178  0.219  0.067  0.219  0.000  0.007  0.001  0.007  0.002  0.001  0.008  0.001  0.000  0.001  0.000  0.001  0.711
```

The filled states of r²SCAN, per eV and atom, summed from VASP's projections with a Gaussian of standard deviation 0.15 eV, and the two spectra in barns per eV and atom, are below. Rows with next to no filled states are left out.

| Binding energy (eV) | O s | O p | Sb s | Sb p | Sb d | Sb f | At 1.5 keV | At 6 keV |
| --- | --- | --- | --- | --- | --- | --- | --- | --- |
| -0.4 | 0.000 | 0.002 | 0.001 | 0.001 | 0.000 | 0.000 | 30.4 | 1.34 |
| -0.2 | 0.001 | 0.047 | 0.018 | 0.018 | 0.002 | 0.002 | 105 | 4.67 |
| 0.0 | 0.006 | 0.219 | 0.086 | 0.091 | 0.010 | 0.008 | 220 | 9.8 |
| 0.2 | 0.008 | 0.334 | 0.135 | 0.156 | 0.014 | 0.012 | 293 | 12.9 |
| 0.4 | 0.005 | 0.289 | 0.086 | 0.108 | 0.010 | 0.009 | 279 | 11.6 |
| 0.6 | 0.004 | 0.541 | 0.046 | 0.067 | 0.012 | 0.013 | 237 | 8.59 |
| 0.8 | 0.003 | 0.809 | 0.039 | 0.057 | 0.014 | 0.019 | 204 | 6.38 |
| 1.0 | 0.002 | 0.629 | 0.029 | 0.037 | 0.010 | 0.016 | 169 | 4.85 |
| 1.2 | 0.002 | 0.392 | 0.019 | 0.027 | 0.008 | 0.010 | 144 | 3.86 |
| 1.4 | 0.002 | 0.425 | 0.015 | 0.029 | 0.012 | 0.012 | 157 | 3.73 |
| 1.6 | 0.002 | 0.635 | 0.014 | 0.036 | 0.026 | 0.017 | 190 | 4.15 |
| 1.8 | 0.002 | 0.674 | 0.012 | 0.045 | 0.030 | 0.018 | 197 | 4.27 |
| 2.0 | 0.001 | 0.374 | 0.009 | 0.043 | 0.016 | 0.010 | 162 | 3.78 |
| 2.2 | 0.001 | 0.191 | 0.008 | 0.033 | 0.009 | 0.005 | 128 | 3.26 |
| 2.4 | 0.003 | 0.220 | 0.008 | 0.037 | 0.012 | 0.005 | 122 | 3.19 |
| 2.6 | 0.005 | 0.281 | 0.008 | 0.045 | 0.015 | 0.006 | 128 | 3.33 |
| 2.8 | 0.004 | 0.220 | 0.006 | 0.037 | 0.012 | 0.004 | 131 | 3.41 |
| 3.0 | 0.005 | 0.282 | 0.006 | 0.051 | 0.014 | 0.004 | 134 | 3.61 |
| 3.2 | 0.006 | 0.243 | 0.008 | 0.052 | 0.011 | 0.004 | 136 | 3.9 |
| 3.4 | 0.007 | 0.205 | 0.014 | 0.049 | 0.009 | 0.004 | 144 | 4.38 |
| 3.6 | 0.014 | 0.282 | 0.023 | 0.057 | 0.014 | 0.005 | 157 | 4.95 |
| 3.8 | 0.014 | 0.253 | 0.032 | 0.054 | 0.013 | 0.004 | 149 | 4.97 |
| 4.0 | 0.005 | 0.084 | 0.022 | 0.027 | 0.004 | 0.001 | 136 | 4.95 |
| 4.2 | 0.005 | 0.107 | 0.032 | 0.053 | 0.006 | 0.002 | 175 | 6.62 |
| 4.4 | 0.011 | 0.312 | 0.052 | 0.140 | 0.018 | 0.005 | 253 | 9.33 |
| 4.6 | 0.012 | 0.355 | 0.042 | 0.152 | 0.020 | 0.006 | 301 | 10.6 |
| 4.8 | 0.012 | 0.338 | 0.027 | 0.139 | 0.019 | 0.005 | 305 | 10.5 |
| 5.0 | 0.016 | 0.394 | 0.035 | 0.162 | 0.023 | 0.005 | 271 | 9.37 |
| 5.2 | 0.013 | 0.170 | 0.033 | 0.066 | 0.010 | 0.002 | 190 | 6.95 |
| 5.4 | 0.012 | 0.039 | 0.037 | 0.007 | 0.002 | 0.001 | 113 | 4.75 |
| 5.6 | 0.017 | 0.035 | 0.055 | 0.002 | 0.001 | 0.001 | 77.1 | 3.75 |
| 5.8 | 0.012 | 0.023 | 0.040 | 0.001 | 0.001 | 0.001 | 57.4 | 2.97 |
| 6.0 | 0.007 | 0.013 | 0.025 | 0.000 | 0.000 | 0.000 | 36.3 | 1.92 |
| 6.2 | 0.002 | 0.004 | 0.009 | 0.000 | 0.000 | 0.000 | 17.6 | 0.941 |
| 6.4 | 0.000 | 0.001 | 0.001 | 0.000 | 0.000 | 0.000 | 6.12 | 0.329 |
| 7.8 | 0.001 | 0.003 | 0.005 | 0.000 | 0.000 | 0.000 | 53.1 | 3 |
| 8.0 | 0.008 | 0.045 | 0.077 | 0.007 | 0.002 | 0.001 | 164 | 9.3 |
| 8.2 | 0.027 | 0.163 | 0.281 | 0.026 | 0.007 | 0.003 | 310 | 17.7 |
| 8.4 | 0.029 | 0.200 | 0.348 | 0.030 | 0.008 | 0.004 | 392 | 22.6 |
| 8.6 | 0.020 | 0.178 | 0.316 | 0.025 | 0.006 | 0.003 | 361 | 21.1 |
| 8.8 | 0.011 | 0.119 | 0.216 | 0.016 | 0.004 | 0.002 | 251 | 14.8 |
| 9.0 | 0.003 | 0.033 | 0.060 | 0.004 | 0.001 | 0.001 | 122 | 7.26 |
| 9.2 | 0.000 | 0.002 | 0.004 | 0.000 | 0.000 | 0.000 | 38.5 | 2.29 |
| 17.2 | 0.008 | 0.000 | 0.000 | 0.000 | 0.001 | 0.000 | 90.1 | 1.75 |
| 17.4 | 0.125 | 0.000 | 0.000 | 0.007 | 0.008 | 0.001 | 278 | 5.43 |
| 17.6 | 0.452 | 0.001 | 0.000 | 0.025 | 0.028 | 0.005 | 530 | 10.4 |
| 17.8 | 0.564 | 0.002 | 0.002 | 0.033 | 0.033 | 0.006 | 695 | 14 |
| 18.0 | 0.487 | 0.002 | 0.014 | 0.028 | 0.024 | 0.006 | 761 | 15.9 |
| 18.2 | 0.624 | 0.005 | 0.038 | 0.032 | 0.027 | 0.008 | 803 | 17.4 |
| 18.4 | 0.633 | 0.005 | 0.045 | 0.033 | 0.025 | 0.008 | 755 | 16.7 |
| 18.6 | 0.435 | 0.003 | 0.034 | 0.023 | 0.017 | 0.005 | 550 | 12.4 |
| 18.8 | 0.122 | 0.001 | 0.010 | 0.007 | 0.004 | 0.001 | 298 | 6.82 |
| 19.0 | 0.050 | 0.001 | 0.007 | 0.002 | 0.000 | 0.001 | 166 | 4.05 |
| 19.2 | 0.134 | 0.002 | 0.021 | 0.006 | 0.000 | 0.002 | 170 | 4.45 |
| 19.4 | 0.185 | 0.002 | 0.031 | 0.008 | 0.000 | 0.002 | 203 | 5.4 |
| 19.6 | 0.174 | 0.002 | 0.030 | 0.008 | 0.000 | 0.002 | 183 | 4.9 |
| 19.8 | 0.074 | 0.001 | 0.013 | 0.003 | 0.000 | 0.001 | 112 | 3.01 |
| 20.0 | 0.009 | 0.000 | 0.002 | 0.000 | 0.000 | 0.000 | 43.2 | 1.17 |
| 28.0 | 0.000 | 0.000 | 0.000 | 0.000 | 0.035 | 0.000 | 2710 | 37.4 |
| 28.2 | 0.000 | 0.000 | 0.000 | 0.000 | 0.995 | 0.000 | 9730 | 134 |
| 28.4 | 0.005 | 0.003 | 0.000 | 0.000 | 5.749 | 0.000 | 20000 | 276 |
| 28.6 | 0.024 | 0.010 | 0.000 | 0.000 | 8.352 | 0.000 | 24100 | 332 |
| 28.8 | 0.027 | 0.007 | 0.000 | 0.000 | 3.982 | 0.000 | 17100 | 236 |
| 29.0 | 0.005 | 0.001 | 0.000 | 0.000 | 0.557 | 0.000 | 7240 | 99.8 |
| 29.2 | 0.000 | 0.000 | 0.000 | 0.000 | 0.017 | 0.000 | 1800 | 24.8 |

The peaks at 1.5 keV are below. A peak's place in LAK is the energy that has the same share of the electrons above it.

| Phase | Binding energy (eV) | In LAK (eV) | Height (b/eV per atom) | Made of |
| --- | --- | --- | --- | --- |
| Sb2O3 | 0.3 ± <0.1 | 0.3 | 295 | Sb p 40%, Sb s 32%, Sb d 17% |
| Sb2O3 | 1.7 ± 0.1 | 1.8 | 199 | Sb d 49%, O p 23%, Sb p 20% |
| Sb2O3 | 3.6 ± <0.1 | 3.6 | 157 | Sb p 34%, Sb d 31%, Sb s 14%, O p 13% |
| Sb2O3 | 4.7 ± <0.1 | 4.7 | 307 | Sb p 48%, Sb d 27%, Sb s 12% |
| Sb2O3 | 8.4 ± <0.1 | 8.4 | 392 | Sb s 76% |
| Sb2O3 | 18.2 ± 0.5 | 18.7 | 803 | O s 79%, Sb d 13% |
| Sb2O3 | 19.4 ± 0.5 | 19.9 | 203 | O s 83%, Sb s 13% |
| Sb2O3 | 28.6 ± 0.3 | 28.9 | 24100 | Sb d 100% |

### LuBO3, a competing phase

In r²SCAN, on a 5×5×3 mesh, the highest filled level is at 2.2907 eV. The settings and the last cycles are below, and then, as a sample of VASP's projections, those of the highest filled band at the first k-point. The atoms are 6 B, 18 O, 6 Lu, in that order.

```
ENCUT = 500
ISMEAR = 0
SIGMA = 0.03
METAGGA = R2SCAN
LORBIT = 1
RWIGS = 0.85 0.85 1.45

       N       E                     dE             d eps       ncg     rms          rms(c)
DAV:  10    -0.480393651909E+03   -0.12441E-03   -0.52274E-05  6032   0.280E-01    0.573E-02
DAV:  11    -0.480393628775E+03    0.23134E-04   -0.22154E-05  5136   0.289E-01
   1 F= -.48039363E+03 E0= -.48039363E+03  d E =-.328255E-26

band   138 # energy    2.25664814 # occ.  2.00000000
ion      s     py     pz     px    dxy    dyz    dz2    dxz  x2-y2  fy3x2   fxyz   fyz2    fz3   fxz2   fzx2    fx3    tot
    1  0.000  0.000  0.000  0.000  0.000  0.000  0.000  0.000  0.000  0.000  0.000  0.000  0.000  0.000  0.000  0.000  0.001
    2  0.000  0.000  0.000  0.000  0.000  0.000  0.000  0.000  0.000  0.000  0.000  0.000  0.000  0.000  0.000  0.000  0.001
    3  0.000  0.000  0.000  0.000  0.000  0.000  0.000  0.000  0.000  0.000  0.000  0.000  0.000  0.000  0.000  0.000  0.001
    4  0.000  0.000  0.000  0.000  0.000  0.000  0.000  0.000  0.000  0.000  0.000  0.000  0.000  0.000  0.000  0.000  0.001
    5  0.000  0.000  0.000  0.000  0.000  0.000  0.000  0.000  0.000  0.000  0.001  0.000  0.000  0.000  0.000  0.000  0.001
    6  0.000  0.000  0.000  0.000  0.000  0.000  0.000  0.000  0.000  0.000  0.001  0.000  0.000  0.000  0.000  0.000  0.001
    7  0.000  0.020  0.001  0.007  0.000  0.000  0.000  0.000  0.000  0.000  0.000  0.000  0.000  0.000  0.000  0.000  0.028
    8  0.000  0.020  0.001  0.007  0.000  0.000  0.000  0.000  0.000  0.000  0.000  0.000  0.000  0.000  0.000  0.000  0.028
    9  0.000  0.020  0.001  0.007  0.000  0.000  0.000  0.000  0.000  0.000  0.000  0.000  0.000  0.000  0.000  0.000  0.028
   10  0.000  0.020  0.001  0.007  0.000  0.000  0.000  0.000  0.000  0.000  0.000  0.000  0.000  0.000  0.000  0.000  0.028
   11  0.000  0.020  0.001  0.001  0.000  0.000  0.000  0.000  0.000  0.000  0.000  0.000  0.000  0.000  0.000  0.000  0.021
   12  0.000  0.020  0.001  0.001  0.000  0.000  0.000  0.000  0.000  0.000  0.000  0.000  0.000  0.000  0.000  0.000  0.021
   13  0.000  0.020  0.001  0.001  0.000  0.000  0.000  0.000  0.000  0.000  0.000  0.000  0.000  0.000  0.000  0.000  0.021
   14  0.000  0.020  0.001  0.001  0.000  0.000  0.000  0.000  0.000  0.000  0.000  0.000  0.000  0.000  0.000  0.000  0.021
   15  0.000  0.001  0.000  0.062  0.000  0.000  0.000  0.000  0.000  0.000  0.000  0.000  0.000  0.000  0.000  0.000  0.063
   16  0.000  0.001  0.000  0.062  0.000  0.000  0.000  0.000  0.000  0.000  0.000  0.000  0.000  0.000  0.000  0.000  0.063
   17  0.000  0.001  0.000  0.062  0.000  0.000  0.000  0.000  0.000  0.000  0.000  0.000  0.000  0.000  0.000  0.000  0.063
   18  0.000  0.001  0.000  0.062  0.000  0.000  0.000  0.000  0.000  0.000  0.000  0.000  0.000  0.000  0.000  0.000  0.063
   19  0.000  0.001  0.042  0.000  0.000  0.000  0.000  0.000  0.000  0.000  0.000  0.000  0.000  0.000  0.000  0.000  0.043
   20  0.000  0.001  0.042  0.000  0.000  0.000  0.000  0.000  0.000  0.000  0.000  0.000  0.000  0.000  0.000  0.000  0.043
   21  0.000  0.001  0.042  0.000  0.000  0.000  0.000  0.000  0.000  0.000  0.000  0.000  0.000  0.000  0.000  0.000  0.043
   22  0.000  0.001  0.042  0.000  0.000  0.000  0.000  0.000  0.000  0.000  0.000  0.000  0.000  0.000  0.000  0.000  0.043
   23  0.001  0.002  0.000  0.000  0.000  0.000  0.000  0.000  0.000  0.000  0.000  0.000  0.000  0.000  0.000  0.000  0.003
   24  0.001  0.002  0.000  0.000  0.000  0.000  0.000  0.000  0.000  0.000  0.000  0.000  0.000  0.000  0.000  0.000  0.003
   25  0.000  0.000  0.000  0.000  0.000  0.000  0.000  0.000  0.000  0.012  0.002  0.002  0.027  0.005  0.000  0.002  0.051
   26  0.000  0.000  0.000  0.000  0.000  0.000  0.000  0.000  0.000  0.012  0.002  0.002  0.027  0.005  0.000  0.002  0.051
   27  0.000  0.000  0.000  0.000  0.000  0.000  0.002  0.000  0.000  0.003  0.004  0.001  0.006  0.001  0.000  0.001  0.019
   28  0.000  0.000  0.000  0.000  0.000  0.000  0.002  0.000  0.000  0.003  0.004  0.001  0.006  0.001  0.000  0.001  0.019
   29  0.000  0.000  0.000  0.000  0.000  0.000  0.002  0.000  0.000  0.003  0.004  0.001  0.006  0.001  0.000  0.001  0.019
   30  0.000  0.000  0.000  0.000  0.000  0.000  0.002  0.000  0.000  0.003  0.004  0.001  0.006  0.001  0.000  0.001  0.019
tot    0.003  0.176  0.172  0.281  0.001  0.002  0.007  0.002  0.000  0.038  0.023  0.007  0.079  0.014  0.001  0.005  0.811
```

In LAK, on a 5×5×3 mesh, the highest filled level is at 2.3871 eV. The settings and the last cycles are below, and then, as a sample of VASP's projections, those of the highest filled band at the first k-point. The atoms are 6 B, 18 O, 6 Lu, in that order.

```
ENCUT = 500
ISMEAR = 0
SIGMA = 0.03
METAGGA = LAK
LORBIT = 1
RWIGS = 0.85 0.85 1.45

       N       E                     dE             d eps       ncg     rms          rms(c)
DAV:  11     0.981027570492E+02    0.45901E-04   -0.15665E-03 11992   0.143E-01    0.196E-02
DAV:  12     0.981027599066E+02    0.28574E-05   -0.34530E-05  5128   0.797E-02
   1 F= 0.98102760E+02 E0= 0.98102760E+02  d E =-.661698E-45

band   138 # energy    2.35089942 # occ.  2.00000000
ion      s     py     pz     px    dxy    dyz    dz2    dxz  x2-y2  fy3x2   fxyz   fyz2    fz3   fxz2   fzx2    fx3    tot
    1  0.000  0.000  0.000  0.000  0.000  0.000  0.000  0.000  0.000  0.000  0.000  0.000  0.000  0.000  0.000  0.000  0.001
    2  0.000  0.000  0.000  0.000  0.000  0.000  0.000  0.000  0.000  0.000  0.000  0.000  0.000  0.000  0.000  0.000  0.001
    3  0.000  0.000  0.000  0.000  0.000  0.000  0.000  0.000  0.000  0.000  0.000  0.000  0.000  0.000  0.000  0.000  0.001
    4  0.000  0.000  0.000  0.000  0.000  0.000  0.000  0.000  0.000  0.000  0.000  0.000  0.000  0.000  0.000  0.000  0.001
    5  0.000  0.000  0.000  0.000  0.000  0.000  0.000  0.000  0.000  0.000  0.001  0.000  0.000  0.000  0.000  0.000  0.001
    6  0.000  0.000  0.000  0.000  0.000  0.000  0.000  0.000  0.000  0.000  0.001  0.000  0.000  0.000  0.000  0.000  0.001
    7  0.000  0.020  0.001  0.007  0.000  0.000  0.000  0.000  0.000  0.000  0.000  0.000  0.000  0.000  0.000  0.000  0.028
    8  0.000  0.020  0.001  0.007  0.000  0.000  0.000  0.000  0.000  0.000  0.000  0.000  0.000  0.000  0.000  0.000  0.028
    9  0.000  0.020  0.001  0.007  0.000  0.000  0.000  0.000  0.000  0.000  0.000  0.000  0.000  0.000  0.000  0.000  0.028
   10  0.000  0.020  0.001  0.007  0.000  0.000  0.000  0.000  0.000  0.000  0.000  0.000  0.000  0.000  0.000  0.000  0.028
   11  0.000  0.021  0.001  0.001  0.000  0.000  0.000  0.000  0.000  0.000  0.000  0.000  0.000  0.000  0.000  0.000  0.022
   12  0.000  0.021  0.001  0.001  0.000  0.000  0.000  0.000  0.000  0.000  0.000  0.000  0.000  0.000  0.000  0.000  0.022
   13  0.000  0.021  0.001  0.001  0.000  0.000  0.000  0.000  0.000  0.000  0.000  0.000  0.000  0.000  0.000  0.000  0.022
   14  0.000  0.021  0.001  0.001  0.000  0.000  0.000  0.000  0.000  0.000  0.000  0.000  0.000  0.000  0.000  0.000  0.022
   15  0.000  0.001  0.000  0.063  0.000  0.000  0.000  0.000  0.000  0.000  0.000  0.000  0.000  0.000  0.000  0.000  0.065
   16  0.000  0.001  0.000  0.063  0.000  0.000  0.000  0.000  0.000  0.000  0.000  0.000  0.000  0.000  0.000  0.000  0.065
   17  0.000  0.001  0.000  0.063  0.000  0.000  0.000  0.000  0.000  0.000  0.000  0.000  0.000  0.000  0.000  0.000  0.065
   18  0.000  0.001  0.000  0.063  0.000  0.000  0.000  0.000  0.000  0.000  0.000  0.000  0.000  0.000  0.000  0.000  0.065
   19  0.000  0.001  0.042  0.000  0.000  0.000  0.000  0.000  0.000  0.000  0.000  0.000  0.000  0.000  0.000  0.000  0.043
   20  0.000  0.001  0.042  0.000  0.000  0.000  0.000  0.000  0.000  0.000  0.000  0.000  0.000  0.000  0.000  0.000  0.043
   21  0.000  0.001  0.042  0.000  0.000  0.000  0.000  0.000  0.000  0.000  0.000  0.000  0.000  0.000  0.000  0.000  0.043
   22  0.000  0.001  0.042  0.000  0.000  0.000  0.000  0.000  0.000  0.000  0.000  0.000  0.000  0.000  0.000  0.000  0.043
   23  0.001  0.002  0.000  0.000  0.000  0.000  0.000  0.000  0.000  0.000  0.000  0.000  0.000  0.000  0.000  0.000  0.002
   24  0.001  0.002  0.000  0.000  0.000  0.000  0.000  0.000  0.000  0.000  0.000  0.000  0.000  0.000  0.000  0.000  0.002
   25  0.000  0.000  0.000  0.000  0.000  0.000  0.000  0.000  0.000  0.011  0.002  0.002  0.025  0.005  0.000  0.001  0.047
   26  0.000  0.000  0.000  0.000  0.000  0.000  0.000  0.000  0.000  0.011  0.002  0.002  0.025  0.005  0.000  0.001  0.047
   27  0.000  0.000  0.000  0.000  0.000  0.000  0.002  0.000  0.000  0.003  0.004  0.001  0.006  0.001  0.000  0.000  0.018
   28  0.000  0.000  0.000  0.000  0.000  0.000  0.002  0.000  0.000  0.003  0.004  0.001  0.006  0.001  0.000  0.000  0.018
   29  0.000  0.000  0.000  0.000  0.000  0.000  0.002  0.000  0.000  0.003  0.004  0.001  0.006  0.001  0.000  0.000  0.018
   30  0.000  0.000  0.000  0.000  0.000  0.000  0.002  0.000  0.000  0.003  0.004  0.001  0.006  0.001  0.000  0.000  0.018
tot    0.003  0.177  0.174  0.286  0.001  0.002  0.007  0.002  0.000  0.035  0.022  0.007  0.073  0.013  0.001  0.005  0.806
```

The filled states of r²SCAN, per eV and atom, summed from VASP's projections with a Gaussian of standard deviation 0.15 eV, and the two spectra in barns per eV and atom, are below. Rows with next to no filled states are left out.

| Binding energy (eV) | B s | B p | B d | O s | O p | Lu s | Lu p | Lu d | Lu f | At 1.5 keV | At 6 keV |
| --- | --- | --- | --- | --- | --- | --- | --- | --- | --- | --- | --- |
| -0.2 | 0.000 | 0.000 | 0.000 | 0.000 | 0.019 | 0.000 | 0.000 | 0.000 | 0.005 | 93.3 | 0.586 |
| 0.0 | 0.000 | 0.000 | 0.000 | 0.000 | 0.111 | 0.000 | 0.001 | 0.002 | 0.028 | 250 | 1.59 |
| 0.2 | 0.000 | 0.001 | 0.001 | 0.001 | 0.240 | 0.001 | 0.002 | 0.006 | 0.064 | 489 | 3.19 |
| 0.4 | 0.000 | 0.003 | 0.002 | 0.002 | 0.368 | 0.001 | 0.005 | 0.013 | 0.106 | 781 | 5.18 |
| 0.6 | 0.000 | 0.005 | 0.004 | 0.002 | 0.502 | 0.001 | 0.008 | 0.022 | 0.155 | 1090 | 7.25 |
| 0.8 | 0.000 | 0.007 | 0.005 | 0.003 | 0.501 | 0.001 | 0.009 | 0.024 | 0.184 | 1460 | 9.53 |
| 1.0 | 0.001 | 0.010 | 0.006 | 0.004 | 0.504 | 0.001 | 0.010 | 0.025 | 0.256 | 2120 | 13.3 |
| 1.2 | 0.001 | 0.012 | 0.007 | 0.004 | 0.494 | 0.002 | 0.010 | 0.028 | 0.383 | 3820 | 22.6 |
| 1.4 | 0.002 | 0.011 | 0.006 | 0.004 | 0.448 | 0.002 | 0.010 | 0.029 | 0.754 | 8040 | 45.5 |
| 1.6 | 0.002 | 0.009 | 0.005 | 0.004 | 0.387 | 0.002 | 0.009 | 0.029 | 2.180 | 15100 | 83.5 |
| 1.8 | 0.002 | 0.008 | 0.004 | 0.003 | 0.344 | 0.002 | 0.006 | 0.027 | 4.087 | 20400 | 112 |
| 2.0 | 0.001 | 0.010 | 0.007 | 0.001 | 0.502 | 0.001 | 0.009 | 0.032 | 3.232 | 18700 | 103 |
| 2.2 | 0.001 | 0.012 | 0.008 | 0.002 | 0.599 | 0.003 | 0.014 | 0.037 | 1.551 | 12000 | 67.4 |
| 2.4 | 0.001 | 0.012 | 0.007 | 0.003 | 0.492 | 0.004 | 0.013 | 0.031 | 0.545 | 5800 | 33.8 |
| 2.6 | 0.002 | 0.012 | 0.005 | 0.004 | 0.370 | 0.004 | 0.010 | 0.024 | 0.186 | 2380 | 15.1 |
| 2.8 | 0.002 | 0.012 | 0.004 | 0.006 | 0.334 | 0.004 | 0.009 | 0.024 | 0.103 | 1030 | 7.56 |
| 3.0 | 0.002 | 0.009 | 0.004 | 0.006 | 0.266 | 0.007 | 0.006 | 0.019 | 0.057 | 538 | 4.74 |
| 3.2 | 0.001 | 0.007 | 0.004 | 0.005 | 0.223 | 0.011 | 0.004 | 0.014 | 0.030 | 318 | 3.48 |
| 3.4 | 0.001 | 0.008 | 0.004 | 0.004 | 0.227 | 0.013 | 0.004 | 0.015 | 0.020 | 206 | 2.8 |
| 3.6 | 0.001 | 0.008 | 0.004 | 0.002 | 0.200 | 0.012 | 0.004 | 0.015 | 0.013 | 134 | 2.11 |
| 3.8 | 0.000 | 0.003 | 0.002 | 0.001 | 0.085 | 0.005 | 0.001 | 0.007 | 0.005 | 75.6 | 1.29 |
| 4.0 | 0.000 | 0.004 | 0.000 | 0.000 | 0.027 | 0.001 | 0.000 | 0.002 | 0.001 | 49.4 | 0.834 |
| 4.2 | 0.003 | 0.025 | 0.001 | 0.003 | 0.133 | 0.001 | 0.003 | 0.007 | 0.004 | 70.8 | 1.13 |
| 4.4 | 0.007 | 0.055 | 0.002 | 0.007 | 0.303 | 0.001 | 0.007 | 0.015 | 0.010 | 117 | 1.86 |
| 4.6 | 0.008 | 0.055 | 0.002 | 0.010 | 0.322 | 0.002 | 0.009 | 0.018 | 0.013 | 152 | 2.46 |
| 4.8 | 0.008 | 0.046 | 0.002 | 0.012 | 0.286 | 0.004 | 0.009 | 0.018 | 0.013 | 160 | 2.74 |
| 5.0 | 0.012 | 0.040 | 0.002 | 0.013 | 0.278 | 0.008 | 0.008 | 0.017 | 0.010 | 150 | 2.75 |
| 5.2 | 0.018 | 0.031 | 0.002 | 0.016 | 0.262 | 0.009 | 0.006 | 0.015 | 0.008 | 128 | 2.46 |
| 5.4 | 0.014 | 0.021 | 0.001 | 0.014 | 0.192 | 0.006 | 0.004 | 0.010 | 0.005 | 99.4 | 1.92 |
| 5.6 | 0.005 | 0.019 | 0.001 | 0.010 | 0.142 | 0.002 | 0.003 | 0.008 | 0.004 | 76 | 1.46 |
| 5.8 | 0.001 | 0.022 | 0.000 | 0.008 | 0.133 | 0.002 | 0.003 | 0.010 | 0.003 | 65.1 | 1.32 |
| 6.0 | 0.001 | 0.025 | 0.000 | 0.008 | 0.144 | 0.003 | 0.004 | 0.013 | 0.003 | 58.6 | 1.29 |
| 6.2 | 0.001 | 0.020 | 0.000 | 0.006 | 0.113 | 0.004 | 0.003 | 0.011 | 0.002 | 44.5 | 1.04 |
| 7.8 | 0.039 | 0.014 | 0.001 | 0.016 | 0.137 | 0.001 | 0.002 | 0.003 | 0.002 | 61.1 | 1.02 |
| 8.0 | 0.082 | 0.028 | 0.002 | 0.033 | 0.285 | 0.003 | 0.003 | 0.007 | 0.004 | 82.6 | 1.39 |
| 8.2 | 0.046 | 0.015 | 0.001 | 0.017 | 0.159 | 0.002 | 0.002 | 0.004 | 0.002 | 64.3 | 1.09 |
| 17.4 | 0.000 | 0.001 | 0.000 | 0.013 | 0.000 | 0.000 | 0.001 | 0.000 | 0.000 | 110 | 2.47 |
| 17.6 | 0.001 | 0.011 | 0.001 | 0.178 | 0.003 | 0.000 | 0.010 | 0.001 | 0.001 | 336 | 7.5 |
| 17.8 | 0.003 | 0.038 | 0.005 | 0.616 | 0.009 | 0.001 | 0.031 | 0.005 | 0.003 | 639 | 14.2 |
| 18.0 | 0.006 | 0.048 | 0.007 | 0.799 | 0.012 | 0.002 | 0.034 | 0.009 | 0.003 | 814 | 17.9 |
| 18.2 | 0.010 | 0.040 | 0.006 | 0.729 | 0.011 | 0.003 | 0.024 | 0.009 | 0.002 | 737 | 16 |
| 18.4 | 0.006 | 0.020 | 0.004 | 0.388 | 0.006 | 0.002 | 0.009 | 0.005 | 0.001 | 472 | 10.2 |
| 18.6 | 0.001 | 0.004 | 0.001 | 0.071 | 0.001 | 0.001 | 0.001 | 0.001 | 0.000 | 202 | 4.31 |
| 18.8 | 0.000 | 0.000 | 0.000 | 0.004 | 0.000 | 0.000 | 0.000 | 0.000 | 0.000 | 56.3 | 1.21 |
| 19.2 | 0.001 | 0.000 | 0.000 | 0.014 | 0.000 | 0.000 | 0.001 | 0.000 | 0.000 | 72.5 | 1.88 |
| 19.4 | 0.010 | 0.004 | 0.001 | 0.120 | 0.003 | 0.000 | 0.011 | 0.001 | 0.000 | 183 | 4.69 |
| 19.6 | 0.024 | 0.009 | 0.002 | 0.285 | 0.007 | 0.001 | 0.023 | 0.002 | 0.001 | 287 | 7.18 |
| 19.8 | 0.024 | 0.009 | 0.002 | 0.287 | 0.006 | 0.002 | 0.016 | 0.003 | 0.000 | 285 | 6.93 |
| 20.0 | 0.011 | 0.004 | 0.001 | 0.130 | 0.003 | 0.001 | 0.005 | 0.001 | 0.000 | 181 | 4.28 |
| 20.2 | 0.001 | 0.001 | 0.000 | 0.017 | 0.000 | 0.000 | 0.001 | 0.000 | 0.000 | 75.6 | 1.78 |
| 20.6 | 0.004 | 0.000 | 0.000 | 0.030 | 0.001 | 0.000 | 0.005 | 0.000 | 0.000 | 70.7 | 2.01 |
| 20.8 | 0.015 | 0.001 | 0.000 | 0.107 | 0.003 | 0.000 | 0.014 | 0.001 | 0.000 | 127 | 3.54 |
| 21.0 | 0.020 | 0.002 | 0.000 | 0.140 | 0.004 | 0.001 | 0.015 | 0.001 | 0.000 | 146 | 3.98 |
| 21.2 | 0.012 | 0.001 | 0.000 | 0.084 | 0.002 | 0.001 | 0.006 | 0.000 | 0.000 | 108 | 2.86 |
| 21.4 | 0.003 | 0.000 | 0.000 | 0.023 | 0.001 | 0.000 | 0.001 | 0.000 | 0.000 | 51.9 | 1.32 |
| 24.4 | 0.000 | 0.000 | 0.000 | 0.000 | 0.000 | 0.000 | 0.002 | 0.000 | 0.000 | 168 | 10.8 |
| 24.6 | 0.000 | 0.000 | 0.000 | 0.000 | 0.000 | 0.000 | 0.080 | 0.000 | 0.000 | 745 | 48 |
| 24.8 | 0.000 | 0.000 | 0.000 | 0.004 | 0.002 | 0.000 | 0.754 | 0.000 | 0.000 | 1960 | 126 |
| 25.0 | 0.001 | 0.000 | 0.000 | 0.023 | 0.005 | 0.000 | 1.866 | 0.000 | 0.000 | 3150 | 202 |
| 25.2 | 0.002 | 0.001 | 0.000 | 0.047 | 0.004 | 0.000 | 1.827 | 0.000 | 0.000 | 3200 | 205 |
| 25.4 | 0.002 | 0.000 | 0.000 | 0.033 | 0.001 | 0.000 | 0.865 | 0.000 | 0.000 | 2090 | 134 |
| 25.6 | 0.000 | 0.000 | 0.000 | 0.007 | 0.000 | 0.000 | 0.145 | 0.000 | 0.000 | 871 | 55.5 |
| 25.8 | 0.000 | 0.000 | 0.000 | 0.000 | 0.000 | 0.000 | 0.006 | 0.000 | 0.000 | 224 | 14.3 |

The peaks at 1.5 keV are below. A peak's place in LAK is the energy that has the same share of the electrons above it.

| Phase | Binding energy (eV) | In LAK (eV) | Height (b/eV per atom) | Made of |
| --- | --- | --- | --- | --- |
| LuBO3 | 1.9 ± 0.1 | 2.0 | 20500 | Lu f 100% |
| LuBO3 | 4.8 ± <0.1 | 4.8 | 160 | Lu f 49%, O p 15%, Lu d 14% |
| LuBO3 | 8.0 ± <0.1 | 8.0 | 82.6 | O s 28%, B s 22%, Lu f 18%, O p 18% |
| LuBO3 | 18.0 ± 0.5 | 18.5 | 814 | O s 90% |
| LuBO3 | 19.7 ± 0.4 | 20.1 | 302 | O s 84%, Lu p 11% |
| LuBO3 | 21.0 ± 0.4 | 21.4 | 146 | O s 78%, Lu p 17% |
| LuBO3 | 25.1 ± 0.1 | 25.0 | 3350 | Lu p 99% |

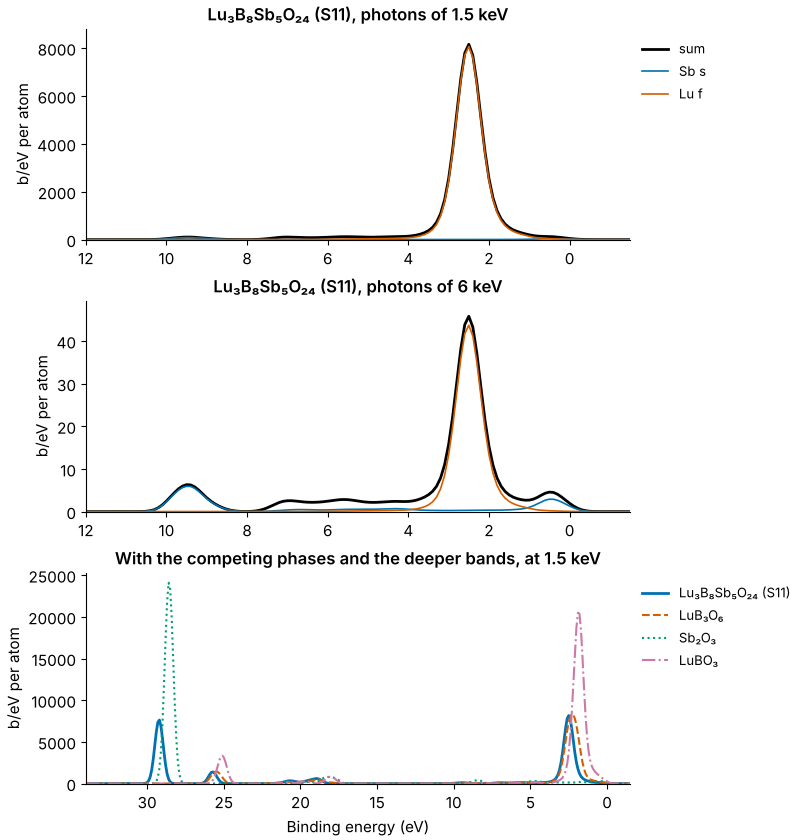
The valence photoemission of Lu3B8Sb5O24 (S11) in r²SCAN without spin–orbit coupling, by orbital at two photon energies, and beside its competing phases. Each crystal's energies are counted from its own valence top, or Fermi level if it has no gap, and lines are drawn 0.6 eV wide. The first two panels are scaled to the upper band, so a deeper peak may run off them.

Each is the whole time from the start to the converged result. Like runs can differ several times over from one machine to another.

```
```

## X-ray absorption at the K edges of Lu3B8Sb5O24, polymorph S11

At a K edge an X-ray lifts a 1s electron into the empty states that have p character at the same atom. The edge's place follows the atom's charge, and its shape the neighbours' arrangement, so it is a fingerprint of the site that needs no long-range order. An electron-loss spectrum at small angles has the same shape.

The hole pulls those states down, so it is put in. For each absorbing site a supercell is converged in r²SCAN at a cutoff of 450 eV, with the atoms held and one electron taken from that atom's 1s shell. With that density held, many more bands are found on a mesh at least as fine, and VASP sums the dipole transitions into the imaginary permittivity ε₂. It prints that multiplied by the factor CH_AMPLIFICATION, and the cross-section is σ = ωε₂V/c, with V the supercell's volume.

A transition's energy is the cost of making the hole, plus the empty level's own energy, which in a metal is counted from the Fermi level. That holds a constant of the absorber's PAW file, so only differences between crystals have meaning. The absorbing atom can have a fuller PAW file than the others, with its hole or without, so one supercell's energy and count of electrons can differ from one absorbing element to the next. The holes are made on sites that are picked to differ in the ground state's core levels and in neighbours, and each stands for the sites that are most like it in both. Quadrupole transitions, spin–orbit coupling, vibrations, multiplets and the hole's lifetime are left out.

Polymorph S11 has the space group P1 and 40 atoms in its cell.

For reference, LuB3O6, Sb2O3 and LuBO3 are relaxed in the same way and put through the same calculation. They made up the lowest mixture of competing phases at 0 K in the learned potential of the structure search. DFT may favour another mixture, so a sample that split could hold other phases, with other spectra.

### Lu3B8Sb5O24, polymorph S11

Within 0.02 Å its space group is P1, and its cell of 40 atoms has these vectors in Å, which fix x, y and z: a₁ = (8.0787, -0.0038, 0.0060); a₂ = (2.4894, 7.6974, 0.0039); a₃ = (2.4699, 1.8478, 7.6723). Each atom's number in VASP's tables for this cell (a supercell has its own), its site and its fractional coordinates are:

(This output is printed above, under “Field gradients at the nuclei of Lu3B8Sb5O24, polymorph S11”.)

(This table is printed above, under “NMR shieldings of Lu3B8Sb5O24, polymorph S11”.)

Its holes are made in a supercell of 80 atoms, in which a hole's images lie at least 9.5 Å away. The electron leaves the cell, whose charge a uniform background cancels.

With this electronic permittivity, from r²SCAN for independent particles, the images' energy is 0.518 eV.

```
  frequency dependent      REAL DIELECTRIC FUNCTION (independent particle, no local field effects) density-density
     E(ev)        X           Y           Z
  ------------------------------------------------
    0.000000    3.892945    3.906611    3.960769
```

Only the diagonal is shown and used.

A hole in B2's 1s shell, on a 2×2×2 mesh. The settings with the hole are below, and then the last cycles without it and with it.

(This output is printed above, under “Core-level photoemission of Lu3B8Sb5O24, polymorph S11”.)

The transitions use 816 bands on a 3×4×2 mesh, and are amplified 1000 times. These are VASP's rows round the strongest, with the energy in eV on its own scale and ε₂ along xx, yy and zz, cut of the off-diagonal columns, which aren't used:

```
    188.199772587706      0.000634687957      0.000078559631      0.000000838939
    188.227032932682      0.015273700565      0.001886506682      0.000020331356
    188.254293277659      0.212044941364      0.026123366673      0.000284308422
    188.281553622635      1.705486625786      0.209508212769      0.002302758532
    188.308813967611      7.957567411489      0.974617506244      0.010812600048
    188.336074312588     21.496331167335      2.625211517284      0.029365950370
    188.363334657564     33.461304768372      4.075788041478      0.045907800944
    188.390595002541     29.824595549554      3.624754679398      0.041053193091
    188.417855347517     15.120880177250      1.834395924521      0.020865043469
    188.445115692493      4.334256316082      0.525056120379      0.005991787642
    188.472376037470      0.698849975300      0.084564604457      0.000967464414
    188.499636382446      0.063131585585      0.007632663176      0.000087494154
    188.526896727422      0.003185499099      0.000384873525      0.000004418835
```

In the strongest row the mean of xx, yy and zz is 12.5, so before any further broadening σ = 188.4 eV × (12.5/1000) × 954 Å³/(ħc = 1973.3 eV Å) = 114 Mb, as 1 Å² is 100 Mb. The table's scale differs from the bands' by a constant, and on theirs that row is at 5.60 eV.

With the PAW file's arbitrary constant, the hole changes the energy by (-1108.621) − (-1085.930) = -22.692 eV, and the lowest empty level is at 5.590 eV. So on the scale with that constant, which isn't the photon's energy, the transitions begin at -17.101 eV. This site stands for B2.

A hole in B3's 1s shell, on a 2×2×2 mesh. The settings with the hole are below, and then the last cycles without it and with it.

(This output is printed above, under “Core-level photoemission of Lu3B8Sb5O24, polymorph S11”.)

The transitions use 816 bands on a 3×4×2 mesh, and are amplified 1000 times. These are VASP's rows round the strongest, with the energy in eV on its own scale and ε₂ along xx, yy and zz, cut of the off-diagonal columns, which aren't used:

```
    188.161375889619      0.000179692909      0.000011600209      0.000022884929
    188.188623419459      0.005761641996      0.000371761551      0.000732666808
    188.215870949300      0.103137021536      0.006650978797      0.013093020208
    188.243118479140      1.032009044772      0.066508566262      0.130767907214
    188.270366008980      5.779044190866      0.372174333642      0.730806865046
    188.297613538821     18.128089766974      1.166586751044      2.287591182494
    188.324861068661     31.876572009263      2.049729275585      4.013723339935
    188.352108598502     31.431566521927      2.019503383944      3.948960756350
    188.379356128342     17.378919912885      1.115726755243      2.178686271338
    188.406603658183      5.386013161336      0.345517895230      0.673797932614
    188.433851188023      0.934935940442      0.059933843681      0.116731255566
    188.461098717864      0.090810372232      0.005817516671      0.011317461655
    188.488346247704      0.004929722973      0.000315620341      0.000613361926
```

In the strongest row the mean of xx, yy and zz is 12.6, so before any further broadening σ = 188.3 eV × (12.6/1000) × 954 Å³/(ħc = 1973.3 eV Å) = 115 Mb, as 1 Å² is 100 Mb. The table's scale differs from the bands' by a constant, and on theirs that row is at 5.57 eV.

With the PAW file's arbitrary constant, the hole changes the energy by (-1108.449) − (-1085.930) = -22.519 eV, and the lowest empty level is at 5.571 eV. So on the scale with that constant, which isn't the photon's energy, the transitions begin at -16.949 eV. This site stands for B3.

A hole in B4's 1s shell, on a 2×2×2 mesh. The settings with the hole are below, and then the last cycles without it and with it.

(This output is printed above, under “Core-level photoemission of Lu3B8Sb5O24, polymorph S11”.)

The transitions use 816 bands on a 3×4×2 mesh, and are amplified 1000 times. These are VASP's rows round the strongest, with the energy in eV on its own scale and ε₂ along xx, yy and zz, cut of the off-diagonal columns, which aren't used:

```
    187.922757901975      0.000681213727      0.002513942341      0.001516138794
    187.949981462305      0.012663215813      0.046740381144      0.028191643813
    187.977205022634      0.131457420699      0.485355558575      0.292774400446
    188.004428582964      0.766905426224      2.832832687291      1.708984504855
    188.031652143293      2.538039881016      9.381942638988      5.660443728362
    188.058875703623      4.826134977693     17.858690757363     10.775549230173
    188.086099263952      5.351563914710     19.830408772097     11.965717821101
    188.113322824282      3.506333180349     13.013855699675      7.852537069054
    188.140546384611      1.366096840141      5.078632650594      3.064263725597
    188.167769944941      0.315399994676      1.174230639599      0.708420306609
    188.194993505270      0.042654184591      0.158977972890      0.095901039181
    188.222217065600      0.003329298499      0.012418347541      0.007490247727
    188.249440625929      0.000147950255      0.000552130244      0.000332982296
```

In the strongest row the mean of xx, yy and zz is 12.4, so before any further broadening σ = 188.1 eV × (12.4/1000) × 954 Å³/(ħc = 1973.3 eV Å) = 113 Mb, as 1 Å² is 100 Mb. The table's scale differs from the bands' by a constant, and on theirs that row is at 5.33 eV.

With the PAW file's arbitrary constant, the hole changes the energy by (-1108.190) − (-1085.928) = -22.262 eV, and the lowest empty level is at 5.309 eV. So on the scale with that constant, which isn't the photon's energy, the transitions begin at -16.952 eV. This site stands for B1, B4.

A hole in B5's 1s shell, on a 2×2×2 mesh. The settings with the hole are below, and then the last cycles without it and with it.

(This output is printed above, under “Core-level photoemission of Lu3B8Sb5O24, polymorph S11”.)

The transitions use 816 bands on a 3×4×2 mesh, and are amplified 1000 times. These are VASP's rows round the strongest, with the energy in eV on its own scale and ε₂ along xx, yy and zz, cut of the off-diagonal columns, which aren't used:

```
    187.821403535315      0.000211703519      0.000367095766      0.000243726323
    187.848604154286      0.005468653501      0.009484337891      0.006293619477
    187.875804773257      0.078704405328      0.136523145398      0.090545943233
    187.903005392228      0.631389884618      1.095444249975      0.726146789727
    187.930206011198      2.824716320678      4.901815127806      3.247643467878
    187.957406630169      7.050285100874     12.237175997749      8.103629692060
    187.984607249140      9.820615112719     17.049335574652     11.285123420912
    188.011807868111      7.636230244719     13.259967629371      8.773217385789
    188.039008487082      3.315070924035      5.757712015442      3.808063423281
    188.066209106053      0.803523867625      1.395876763761      0.922915297532
    188.093409725024      0.108734639998      0.188931128251      0.124882977739
    188.120610343995      0.008213440216      0.014273907108      0.009433064927
    188.147810962966      0.000346220559      0.000601792283      0.000397641818
```

In the strongest row the mean of xx, yy and zz is 12.7, so before any further broadening σ = 188.0 eV × (12.7/1000) × 954 Å³/(ħc = 1973.3 eV Å) = 116 Mb, as 1 Å² is 100 Mb. The table's scale differs from the bands' by a constant, and on theirs that row is at 5.23 eV.

With the PAW file's arbitrary constant, the hole changes the energy by (-1108.313) − (-1085.929) = -22.384 eV, and the lowest empty level is at 5.222 eV. So on the scale with that constant, which isn't the photon's energy, the transitions begin at -17.162 eV. This site stands for B5, B6, B7, B8.

A hole in O1's 1s shell, on a 2×2×2 mesh. The settings with the hole are below, and then the last cycles without it and with it.

(This output is printed above, under “Core-level photoemission of Lu3B8Sb5O24, polymorph S11”.)

The transitions use 816 bands on a 3×4×2 mesh, and are amplified 10000 times. These are VASP's rows round the strongest, with the energy in eV on its own scale and ε₂ along xx, yy and zz, cut of the off-diagonal columns, which aren't used:

```
    523.089954144894      0.777052541873      0.251197226553      0.108212882379
    523.116699626761      0.817798758317      0.245201173519      0.091292209058
    523.143445108627      0.936158748757      0.231441151322      0.086258768731
    523.170190590493      1.048187088252      0.254273705157      0.102828648896
    523.196936072359      1.105959426912      0.378750527391      0.164222439286
    523.223681554225      1.162151641490      0.592507575505      0.271805043953
    523.250427036091      1.125404881082      0.726803853670      0.346204283715
    523.277172517958      0.890468351446      0.626730982446      0.308786912592
    523.303917999824      0.639666886705      0.418493620731      0.223180134384
    523.330663481690      0.583379141438      0.307171641519      0.186078655358
    523.357408963556      0.667403082197      0.293645772253      0.185865059936
    523.384154445422      0.727388676861      0.290455771666      0.182244882545
    523.410899927288      0.703356431119      0.267631434339      0.175799249180
```

In the strongest row the mean of xx, yy and zz is 0.733, so before any further broadening σ = 523.3 eV × (0.733/10000) × 954 Å³/(ħc = 1973.3 eV Å) = 1.85 Mb, as 1 Å² is 100 Mb. The table's scale differs from the bands' by a constant, and on theirs that row is at 8.55 eV.

With the PAW file's arbitrary constant, the hole changes the energy by (-1216.586) − (-1085.954) = -130.631 eV, and the lowest empty level is at 6.853 eV. So on the scale with that constant, which isn't the photon's energy, the transitions begin at -123.778 eV. This site stands for O1, O4, O7, O14.

A hole in O6's 1s shell, on a 2×2×2 mesh. The settings with the hole are below, and then the last cycles without it and with it.

(This output is printed above, under “Core-level photoemission of Lu3B8Sb5O24, polymorph S11”.)

The transitions use 816 bands on a 3×4×2 mesh, and are amplified 10000 times. These are VASP's rows round the strongest, with the energy in eV on its own scale and ε₂ along xx, yy and zz, cut of the off-diagonal columns, which aren't used:

```
    521.285666766526      0.000083666090      0.000243630976      0.000002133590
    521.312332867141      0.001618280454      0.004670940082      0.000039596279
    521.338998967756      0.018380847527      0.052467498771      0.000428695182
    521.365665068370      0.123731715550      0.348508430705      0.002736618663
    521.392331168985      0.497906733767      1.381628350157      0.010427616623
    521.418997269600      1.204875020192      3.292485081139      0.023992598987
    521.445663370214      1.755845670833      4.730111751041      0.033578194397
    521.472329470829      1.535647240298      4.087546110261      0.028590661773
    521.498995571444      0.800418246931      2.111026841276      0.014709916825
    521.525661672058      0.246535751977      0.646007555630      0.004522651431
    521.552327772673      0.044507003584      0.116126395249      0.000821133479
    521.578993873287      0.004676877005      0.012170555769      0.000087134547
    521.605659973902      0.000284514415      0.000739242100      0.000005369703
```

In the strongest row the mean of xx, yy and zz is 2.17, so before any further broadening σ = 521.4 eV × (2.17/10000) × 954 Å³/(ħc = 1973.3 eV Å) = 5.48 Mb, as 1 Å² is 100 Mb. The table's scale differs from the bands' by a constant, and on theirs that row is at 6.74 eV.

With the PAW file's arbitrary constant, the hole changes the energy by (-1216.029) − (-1085.945) = -130.084 eV, and the lowest empty level is at 6.727 eV. So on the scale with that constant, which isn't the photon's energy, the transitions begin at -123.357 eV. This site stands for O6, O10, O18, O20.

A hole in O8's 1s shell, on a 2×2×2 mesh. The settings with the hole are below, and then the last cycles without it and with it.

(This output is printed above, under “Core-level photoemission of Lu3B8Sb5O24, polymorph S11”.)

The transitions use 816 bands on a 3×4×2 mesh, and are amplified 10000 times. These are VASP's rows round the strongest, with the energy in eV on its own scale and ε₂ along xx, yy and zz, cut of the off-diagonal columns, which aren't used:

```
    520.970297062658      0.000010535942      0.000005107978      0.000163530830
    520.996891595747      0.000239674547      0.000116123537      0.003715637535
    521.023486128835      0.003152464267      0.001525485560      0.048784360416
    521.050080661923      0.024054837857      0.011620474929      0.371340237095
    521.076675195011      0.106901323139      0.051550128998      1.645246409773
    521.103269728099      0.278003990211      0.133893234504      4.263657229591
    521.129864261187      0.425552681104      0.205000778163      6.502780327387
    521.156458794275      0.386237985754      0.186582826757      5.882203725460
    521.183053327363      0.209671638424      0.101941816866      3.185232680661
    521.209647860451      0.068718286276      0.033767377423      1.042879702718
    521.236242393539      0.013707557643      0.006832932259      0.208219200747
    521.262836926628      0.001671007247      0.000846765589      0.025456643550
    521.289431459716      0.000124248553      0.000064002396      0.001901368418
```

In the strongest row the mean of xx, yy and zz is 2.38, so before any further broadening σ = 521.1 eV × (2.38/10000) × 954 Å³/(ħc = 1973.3 eV Å) = 5.99 Mb, as 1 Å² is 100 Mb. The table's scale differs from the bands' by a constant, and on theirs that row is at 6.43 eV.

With the PAW file's arbitrary constant, the hole changes the energy by (-1216.174) − (-1085.950) = -130.224 eV, and the lowest empty level is at 6.422 eV. So on the scale with that constant, which isn't the photon's energy, the transitions begin at -123.802 eV. This site stands for O2, O5, O8.

A hole in O9's 1s shell, on a 2×2×2 mesh. The settings with the hole are below, and then the last cycles without it and with it.

(This output is printed above, under “Core-level photoemission of Lu3B8Sb5O24, polymorph S11”.)

The transitions use 816 bands on a 3×4×2 mesh, and are amplified 10000 times. These are VASP's rows round the strongest, with the energy in eV on its own scale and ε₂ along xx, yy and zz, cut of the off-diagonal columns, which aren't used:

```
    524.484732869112      0.491783743561      0.367373969973      0.235337582574
    524.511456764026      0.499801039194      0.434796689036      0.212411918818
    524.538180658939      0.509743951453      0.478230801447      0.244062049161
    524.564904553852      0.592911729453      0.511331179566      0.327033964433
    524.591628448765      0.755854156520      0.500091385604      0.403416607470
    524.618352343678      0.974110589210      0.431993959159      0.413459512757
    524.645076238591      1.146047709955      0.353006631867      0.353977259155
    524.671800133504      1.145886219659      0.290420133670      0.269853811164
    524.698524028417      1.015162441161      0.249745316208      0.204043775103
    524.725247923330      0.878312748405      0.231894421217      0.164663109834
    524.751971818243      0.777254095856      0.229366325336      0.138260001360
    524.778695713156      0.712575916952      0.218615799132      0.119071536325
    524.805419608069      0.725098200844      0.180564028156      0.116759031761
```

In the strongest row the mean of xx, yy and zz is 0.618, so before any further broadening σ = 524.6 eV × (0.618/10000) × 954 Å³/(ħc = 1973.3 eV Å) = 1.57 Mb, as 1 Å² is 100 Mb. The table's scale differs from the bands' by a constant, and on theirs that row is at 9.94 eV.

With the PAW file's arbitrary constant, the hole changes the energy by (-1216.606) − (-1085.950) = -130.655 eV, and the lowest empty level is at 7.179 eV. So on the scale with that constant, which isn't the photon's energy, the transitions begin at -123.476 eV. This site stands for O9, O15, O21, O22.

A hole in O11's 1s shell, on a 2×2×2 mesh. The settings with the hole are below, and then the last cycles without it and with it.

(This output is printed above, under “Core-level photoemission of Lu3B8Sb5O24, polymorph S11”.)

The transitions use 816 bands on a 3×4×2 mesh, and are amplified 10000 times. These are VASP's rows round the strongest, with the energy in eV on its own scale and ε₂ along xx, yy and zz, cut of the off-diagonal columns, which aren't used:

```
    520.684949329842      0.000065632885      0.000031142944      0.000193861722
    520.711534884493      0.001393069183      0.000670665723      0.004137340834
    520.738120439144      0.017226738904      0.008434221692      0.051489276368
    520.764705993795      0.124569914405      0.062162622695      0.375032350452
    520.791291548447      0.528549695906      0.269347342396      1.604056486878
    520.817877103098      1.319640060902      0.687732347353      4.039544629374
    520.844462657749      1.942609781650      1.036185808121      6.000282896255
    520.871048212401      1.687628322852      0.921415956685      5.260438709799
    520.897633767052      0.865016535479      0.483120348815      2.720552874526
    520.924219321703      0.261235455199      0.149059805691      0.828645792331
    520.950804876355      0.046374547037      0.026985685780      0.148267416803
    520.977390431006      0.004824252790      0.002856912548      0.015534159002
    521.003975985657      0.000293059660      0.000176223189      0.000949589214
```

In the strongest row the mean of xx, yy and zz is 2.99, so before any further broadening σ = 520.8 eV × (2.99/10000) × 954 Å³/(ħc = 1973.3 eV Å) = 7.54 Mb, as 1 Å² is 100 Mb. The table's scale differs from the bands' by a constant, and on theirs that row is at 6.14 eV.

With the PAW file's arbitrary constant, the hole changes the energy by (-1215.758) − (-1085.946) = -129.812 eV, and the lowest empty level is at 6.132 eV. So on the scale with that constant, which isn't the photon's energy, the transitions begin at -123.680 eV. This site stands for O3, O11, O16, O17.

A hole in O13's 1s shell, on a 2×2×2 mesh. The settings with the hole are below, and then the last cycles without it and with it.

(This output is printed above, under “Core-level photoemission of Lu3B8Sb5O24, polymorph S11”.)

The transitions use 816 bands on a 3×4×2 mesh, and are amplified 10000 times. These are VASP's rows round the strongest, with the energy in eV on its own scale and ε₂ along xx, yy and zz, cut of the off-diagonal columns, which aren't used:

```
    523.214411195781      1.620202752789      0.179104521315      0.268326044150
    523.241140627807      1.601349475561      0.159522842696      0.240279475650
    523.267870059834      1.592006866110      0.136027267397      0.182411146953
    523.294599491860      1.585259745012      0.144102541353      0.162754271900
    523.321328923887      1.549597248538      0.187762840628      0.182763853341
    523.348058355913      1.583380720660      0.249960413657      0.205904088787
    523.374787787940      1.594993061628      0.296579559019      0.206812882970
    523.401517219966      1.381652505610      0.300896651185      0.181395320898
    523.428246651992      1.023788747200      0.274390558182      0.156036967127
    523.454976084019      0.769855336747      0.241725559498      0.153326728349
    523.481705516045      0.650492849667      0.214779836308      0.161885916735
    523.508434948072      0.535172594303      0.187404011907      0.169256524138
    523.535164380098      0.397172814732      0.153724948039      0.175262552886
```

In the strongest row the mean of xx, yy and zz is 0.699, so before any further broadening σ = 523.4 eV × (0.699/10000) × 954 Å³/(ħc = 1973.3 eV Å) = 1.77 Mb, as 1 Å² is 100 Mb. The table's scale differs from the bands' by a constant, and on theirs that row is at 8.67 eV.

With the PAW file's arbitrary constant, the hole changes the energy by (-1216.565) − (-1085.949) = -130.616 eV, and the lowest empty level is at 6.814 eV. So on the scale with that constant, which isn't the photon's energy, the transitions begin at -123.802 eV. This site stands for O13.

A hole in O23's 1s shell, on a 2×2×2 mesh. The settings with the hole are below, and then the last cycles without it and with it.

(This output is printed above, under “Core-level photoemission of Lu3B8Sb5O24, polymorph S11”.)

The transitions use 816 bands on a 3×4×2 mesh, and are amplified 10000 times. These are VASP's rows round the strongest, with the energy in eV on its own scale and ε₂ along xx, yy and zz, cut of the off-diagonal columns, which aren't used:

```
    521.076593434967      0.000028617591      0.000525697257      0.001518684881
    521.103261497533      0.000410980532      0.007262254741      0.021065247859
    521.129929560099      0.003503455390      0.058007044268      0.169324295521
    521.156597622666      0.018337203262      0.272369105933      0.803124166729
    521.183265685232      0.061567675003      0.774219216093      2.318995800501
    521.209933747799      0.137246601691      1.391686249491      4.260043929217
    521.236601810365      0.203148839512      1.653453217288      5.186350059725
    521.263269872931      0.193104650781      1.318532591348      4.223214896266
    521.289937935498      0.113063929269      0.687437265383      2.232808579913
    521.316605998064      0.039495429326      0.223947805561      0.733258016885
    521.343274060631      0.008070573807      0.043870186138      0.144305395924
    521.369942123197      0.000953879153      0.005044161174      0.016642455956
    521.396610185764      0.000064786156      0.000335833471      0.001110691450
```

In the strongest row the mean of xx, yy and zz is 2.35, so before any further broadening σ = 521.2 eV × (2.35/10000) × 954 Å³/(ħc = 1973.3 eV Å) = 5.92 Mb, as 1 Å² is 100 Mb. The table's scale differs from the bands' by a constant, and on theirs that row is at 6.53 eV.

With the PAW file's arbitrary constant, the hole changes the energy by (-1215.640) − (-1085.944) = -129.696 eV, and the lowest empty level is at 6.506 eV. So on the scale with that constant, which isn't the photon's energy, the transitions begin at -123.190 eV. This site stands for O12, O19, O23.

A hole in O24's 1s shell, on a 2×2×2 mesh. The settings with the hole are below, and then the last cycles without it and with it.

(This output is printed above, under “Core-level photoemission of Lu3B8Sb5O24, polymorph S11”.)

The transitions use 816 bands on a 3×4×2 mesh, and are amplified 10000 times. These are VASP's rows round the strongest, with the energy in eV on its own scale and ε₂ along xx, yy and zz, cut of the off-diagonal columns, which aren't used:

```
    521.277679532322      0.000625450518      0.000203290504      0.000045039553
    521.304378756703      0.008492881880      0.002769967839      0.000629924604
    521.331077981083      0.068924405970      0.022560436779      0.005337336758
    521.357777205464      0.340038017045      0.111715011303      0.027903281843
    521.384476429845      1.036871574062      0.341926281090      0.091373853080
    521.411175654226      1.981042173486      0.655564299044      0.189208245492
    521.437874878607      2.393940855841      0.794312421122      0.248653558684
    521.464574102988      1.838018168534      0.610484007061      0.206945395278
    521.491273327369      0.894869904797      0.296826502383      0.108117750751
    521.517972551749      0.273458589890      0.090348843214      0.034918359326
    521.544671776130      0.051536927489      0.016922877207      0.006840516825
    521.571371000511      0.005868874870      0.001912402225      0.000798012886
    521.598070224892      0.000396377077      0.000128068281      0.000054615865
```

In the strongest row the mean of xx, yy and zz is 1.15, so before any further broadening σ = 521.4 eV × (1.15/10000) × 954 Å³/(ħc = 1973.3 eV Å) = 2.89 Mb, as 1 Å² is 100 Mb. The table's scale differs from the bands' by a constant, and on theirs that row is at 6.73 eV.

With the PAW file's arbitrary constant, the hole changes the energy by (-1216.105) − (-1085.944) = -130.162 eV, and the lowest empty level is at 6.702 eV. So on the scale with that constant, which isn't the photon's energy, the transitions begin at -123.460 eV. This site stands for O24.

A hole in Sb3's 1s shell, on a 2×2×2 mesh. The settings with the hole are below, and then the last cycles without it and with it.

```
ENCUT = 450
LREAL = Auto
NBANDS = 285
ISMEAR = 0
SIGMA = 0.03
NELECT = 546.0
METAGGA = R2SCAN
ICORELEVEL = 2
CLNT = 3
CLN = 1
CLL = 0
CLZ = 1

       N       E                     dE             d eps       ncg     rms          rms(c)
DAV:  10    -0.108590375651E+04   -0.90818E-04   -0.61397E-04  3616   0.133E-01    0.225E-02
DAV:  11    -0.108590378130E+04   -0.24787E-04   -0.18294E-04  3296   0.127E-01
   1 F= -.10859038E+04 E0= -.10859038E+04  d E =-.510670E-14
the core state eigenenergies are
  65-  1s -30411.5680  2s  -4646.9664  2p  -4177.2897  3s   -915.8808  3p   -761.5700
       3d   -526.2177  4s   -148.9436  4p   -101.1967

       N       E                     dE             d eps       ncg     rms          rms(c)
DAV:  12    -0.852278793778E+03    0.34830E-03   -0.13643E-03  7000   0.437E-01    0.601E-02
DAV:  13    -0.852278719495E+03    0.74283E-04   -0.48178E-04  4504   0.404E-01
   1 F= -.85227872E+03 E0= -.85227872E+03  d E =-.357261E-13
```

The transitions use 816 bands on a 3×4×2 mesh, and are amplified 4e+07 times. These are VASP's rows round the strongest, with the energy in eV on its own scale and ε₂ along xx, yy and zz, cut of the off-diagonal columns, which aren't used:

```
  30303.855381803543      0.017964682050      0.003063092452      0.000214047787
  30303.880365928457      0.228376538363      0.038976257038      0.002708277559
  30303.905350053370      1.770104706698      0.302386481456      0.020886574111
  30303.930334178287      8.363671150365      1.430141365746      0.098168796867
  30303.955318303200     24.086616260177      4.122660562718      0.281157026256
  30303.980302428114     42.272955279301      7.242406117949      0.490600841464
  30304.005286553027     45.204601907601      7.752074132167      0.521488808909
  30304.030270677944     29.448318566247      5.054816394934      0.337623283896
  30304.055254802857     11.684796444354      2.007560404531      0.133114250590
  30304.080238927771      2.823519786322      0.485548367574      0.031956338575
  30304.105223052688      0.415429905232      0.071502973940      0.004670542714
  30304.130207177601      0.037211108736      0.006410224833      0.000415523500
  30304.155191302514      0.002028845474      0.000349794422      0.000022500104
```

In the strongest row the mean of xx, yy and zz is 17.8, so before any further broadening σ = 30304.0 eV × (17.8/4e+07) × 954 Å³/(ħc = 1973.3 eV Å) = 0.653 Mb, as 1 Å² is 100 Mb. The table's scale differs from the bands' by a constant, and on theirs that row is at 5.58 eV.

With the PAW file's arbitrary constant, the hole changes the energy by (-852.279) − (-1085.904) = 233.625 eV, and the lowest empty level is at 5.101 eV. So on the scale with that constant, which isn't the photon's energy, the transitions begin at 238.726 eV. This site stands for Sb3.

A hole in Sb4's 1s shell, on a 2×2×2 mesh. The settings with the hole are below, and then the last cycles without it and with it.

```
ENCUT = 450
LREAL = Auto
NBANDS = 285
ISMEAR = 0
SIGMA = 0.03
NELECT = 546.0
METAGGA = R2SCAN
ICORELEVEL = 2
CLNT = 3
CLN = 1
CLL = 0
CLZ = 1

       N       E                     dE             d eps       ncg     rms          rms(c)
DAV:   8    -0.108590907336E+04   -0.45494E-03   -0.26856E-03  6640   0.307E-01    0.523E-02
DAV:   9    -0.108590910984E+04   -0.36478E-04   -0.58185E-04  3616   0.370E-01
   1 F= -.10859091E+04 E0= -.10859091E+04  d E =-.123104E-13
the core state eigenenergies are
  65-  1s -30411.6493  2s  -4647.0390  2p  -4177.3628  3s   -915.9498  3p   -761.6390
       3d   -526.2869  4s   -149.0044  4p   -101.2554

       N       E                     dE             d eps       ncg     rms          rms(c)
DAV:  14    -0.852195101044E+03    0.85804E-04   -0.24530E-04  3600   0.189E-01    0.297E-02
DAV:  15    -0.852195076843E+03    0.24201E-04   -0.30837E-04  3920   0.197E-01
   1 F= -.85219508E+03 E0= -.85219508E+03  d E =-.121974E-53
```

The transitions use 816 bands on a 3×4×2 mesh, and are amplified 4e+07 times. These are VASP's rows round the strongest, with the energy in eV on its own scale and ε₂ along xx, yy and zz, cut of the off-diagonal columns, which aren't used:

```
  30304.076061335632      0.013743480706      0.000068779251      0.005161162244
  30304.101044809271      0.172766344869      0.000882894487      0.064853398625
  30304.126028282913      1.345016929456      0.007021115640      0.505099273854
  30304.151011756552      6.489170530800      0.034602261260      2.439891006972
  30304.175995230191     19.409048569113      0.105689083314      7.312394714132
  30304.200978703830     35.991174346525      0.200020907950     13.596747629259
  30304.225962177468     41.366215072155      0.234423657911     15.679489341147
  30304.250945651107     29.450847911300      0.170000183657     11.205723852030
  30304.275929124746     12.976956774969      0.076200691589      4.958177352817
  30304.300912598384      3.534999064533      0.021085903602      1.356564877857
  30304.325896072023      0.594551637343      0.003597168340      0.229186846718
  30304.350879545662      0.061682717402      0.000377799817      0.023942486054
  30304.375863019301      0.004661356750      0.000024650267      0.003333088577
```

In the strongest row the mean of xx, yy and zz is 19.1, so before any further broadening σ = 30304.2 eV × (19.1/4e+07) × 954 Å³/(ħc = 1973.3 eV Å) = 0.699 Mb, as 1 Å² is 100 Mb. The table's scale differs from the bands' by a constant, and on theirs that row is at 5.80 eV.

With the PAW file's arbitrary constant, the hole changes the energy by (-852.195) − (-1085.909) = 233.714 eV, and the lowest empty level is at 4.813 eV. So on the scale with that constant, which isn't the photon's energy, the transitions begin at 238.527 eV. This site stands for Sb4.

A hole in Sb5's 1s shell, on a 2×2×2 mesh. The settings with the hole are below, and then the last cycles without it and with it.

```
ENCUT = 450
LREAL = Auto
NBANDS = 285
ISMEAR = 0
SIGMA = 0.03
NELECT = 546.0
METAGGA = R2SCAN
ICORELEVEL = 2
CLNT = 3
CLN = 1
CLL = 0
CLZ = 1

       N       E                     dE             d eps       ncg     rms          rms(c)
DAV:   9    -0.108590666342E+04   -0.15232E-03   -0.11553E-03  3824   0.169E-01    0.484E-02
DAV:  10    -0.108590667313E+04   -0.97109E-05   -0.14279E-04  3128   0.902E-02
   1 F= -.10859067E+04 E0= -.10859067E+04  d E =-.231289E-11
the core state eigenenergies are
  65-  1s -30411.7318  2s  -4647.1253  2p  -4177.4486  3s   -916.0411  3p   -761.7303
       3d   -526.3778  4s   -149.1029  4p   -101.3547

       N       E                     dE             d eps       ncg     rms          rms(c)
DAV:  15    -0.852116344364E+03   -0.18174E-03   -0.24271E-03  4736   0.223E-01    0.639E-02
DAV:  16    -0.852116416782E+03   -0.72418E-04   -0.74823E-04  4016   0.106E-01
   1 F= -.85211642E+03 E0= -.85211642E+03  d E =-.684706E-30
```

The transitions use 816 bands on a 3×4×2 mesh, and are amplified 4e+07 times. These are VASP's rows round the strongest, with the energy in eV on its own scale and ε₂ along xx, yy and zz, cut of the off-diagonal columns, which aren't used:

```
  30303.104387013591      0.000072495368      0.000145503106      0.001901065111
  30303.129371537801      0.001328743182      0.002683589748      0.034972661906
  30303.154356062016      0.014877997298      0.030236837010      0.393046178598
  30303.179340586230      0.101775315660      0.208124934542      2.698646112478
  30303.204325110441      0.425334432676      0.875074549322     11.319152626667
  30303.229309634655      1.085871308036      2.247196667552     29.000183470640
  30303.254294158869      1.693289333367      3.523976366328     45.377122244418
  30303.279278683080      1.612547058672      3.373834312550     43.354419369394
  30303.304263207294      0.937619930288      1.971525023076     25.286269937389
  30303.329247731508      0.332785483784      0.702987120179      9.000645829403
  30303.354232255719      0.072078204198      0.152908406764      1.954673874732
  30303.379216779933      0.009523956607      0.020282609035      0.258914455740
  30303.404201304147      0.000767490589      0.001640191341      0.020911635500
```

In the strongest row the mean of xx, yy and zz is 16.9, so before any further broadening σ = 30303.3 eV × (16.9/4e+07) × 954 Å³/(ħc = 1973.3 eV Å) = 0.618 Mb, as 1 Å² is 100 Mb. The table's scale differs from the bands' by a constant, and on theirs that row is at 4.83 eV.

With the PAW file's arbitrary constant, the hole changes the energy by (-852.116) − (-1085.907) = 233.790 eV, and the lowest empty level is at 4.830 eV. So on the scale with that constant, which isn't the photon's energy, the transitions begin at 238.621 eV. This site stands for Sb1, Sb2, Sb5.

### LuB3O6, a competing phase

Within 0.02 Å its space group is Pnma, and its cell of 160 atoms has these vectors in Å, which fix x, y and z: a₁ = (0.0000, 7.3348, 0.0000); a₂ = (0.0000, 0.0000, 12.0759); a₃ = (15.7396, 0.0000, 0.0000). Each atom's number in VASP's tables for this cell (a supercell has its own), its site and its fractional coordinates are:

(This output is printed above, under “Field gradients at the nuclei of Lu3B8Sb5O24, polymorph S11”.)

(This table is printed above, under “NMR shieldings of Lu3B8Sb5O24, polymorph S11”.)

Its holes are made in a supercell of 160 atoms, in which a hole's images lie at least 7.3 Å away. The electron leaves the cell, whose charge a uniform background cancels.

With this electronic permittivity, from r²SCAN for independent particles, the images' energy is 0.467 eV.

(This output is printed above, under “Core-level photoemission of Lu3B8Sb5O24, polymorph S11”.)

A hole in B2's 1s shell, on a 3×2×1 mesh. The settings with the hole are below, and then the last cycles without it and with it.

(This output is printed above, under “Core-level photoemission of Lu3B8Sb5O24, polymorph S11”.)

The transitions use 1380 bands on a 4×2×2 mesh, and are amplified 1000 times. These are VASP's rows round the strongest, with the energy in eV on its own scale and ε₂ along xx, yy and zz, cut of the off-diagonal columns, which aren't used:

```
    190.870981163222      0.000737496164      0.000120729838      0.000013314146
    190.898641235240      0.017425226842      0.002829576278      0.000315214115
    190.926301307257      0.225862159476      0.036409662432      0.004102218080
    190.953961379275      1.604946843338      0.257076900211      0.029515473640
    190.981621451293      6.248193116373      0.995710772892      0.119606059409
    191.009281523311     13.322579892596      2.117423758922      0.287927066408
    191.036941595328     15.574185797529      2.485820527839      0.464639742567
    191.064601667346     10.047120017981      1.651485678123      0.591811891103
    191.092261739364      3.692397674571      0.700944583049      0.671978880816
    191.119921811382      0.918452281760      0.326739005024      0.796363557565
    191.147581883400      0.310317140088      0.294694854792      0.964817653339
    191.175241955417      0.193909138871      0.261110973028      0.863717062368
    191.202902027435      0.099393564633      0.164831999107      0.503213496859
```

In the strongest row the mean of xx, yy and zz is 6.17, so before any further broadening σ = 191.0 eV × (6.17/1000) × 1394 Å³/(ħc = 1973.3 eV Å) = 83.3 Mb, as 1 Å² is 100 Mb. The table's scale differs from the bands' by a constant, and on theirs that row is at 8.28 eV.

With the PAW file's arbitrary constant, the hole changes the energy by (-2032.354) − (-2011.012) = -21.341 eV, and the lowest empty level is at 8.260 eV. So on the scale with that constant, which isn't the photon's energy, the transitions begin at -13.081 eV. This site stands for B1, B2, B4, B5, B6.

A hole in B3's 1s shell, on a 3×2×1 mesh. The settings with the hole are below, and then the last cycles without it and with it.

(This output is printed above, under “Core-level photoemission of Lu3B8Sb5O24, polymorph S11”.)

The transitions use 1380 bands on a 4×2×2 mesh, and are amplified 1000 times. These are VASP's rows round the strongest, with the energy in eV on its own scale and ε₂ along xx, yy and zz, cut of the off-diagonal columns, which aren't used:

```
    192.654279769034      2.227809054703      0.687856085906      0.892569371311
    192.681979874551      3.252741778641      0.479177859706      0.753903908198
    192.709679980068      4.230851136432      0.350454357968      0.582873467718
    192.737380085585      4.666984672364      0.326156309732      0.514443949704
    192.765080191102      4.599639000736      0.386394561762      0.556513947066
    192.792780296619      4.803549567524      0.489011834986      0.599197523871
    192.820480402136      5.259765251906      0.561162210023      0.579980079965
    192.848180507653      4.895060707310      0.560534544303      0.501850082605
    192.875880613170      3.431023849152      0.463612965919      0.364187556665
    192.903580718686      1.857219802499      0.364639967489      0.249303650816
    192.931280824203      1.046365649976      0.455963832718      0.288500008105
    192.958980929720      0.911534429832      0.751569494339      0.521621033152
    192.986681035237      0.886154469952      1.066475466720      0.913991021174
```

In the strongest row the mean of xx, yy and zz is 2.13, so before any further broadening σ = 192.8 eV × (2.13/1000) × 1394 Å³/(ħc = 1973.3 eV Å) = 29.1 Mb, as 1 Å² is 100 Mb. The table's scale differs from the bands' by a constant, and on theirs that row is at 10.06 eV.

With the PAW file's arbitrary constant, the hole changes the energy by (-2032.708) − (-2011.014) = -21.695 eV, and the lowest empty level is at 8.253 eV. So on the scale with that constant, which isn't the photon's energy, the transitions begin at -13.442 eV. This site stands for B3.

A hole in O2's 1s shell, on a 3×2×1 mesh. The settings with the hole are below, and then the last cycles without it and with it.

(This output is printed above, under “Core-level photoemission of Lu3B8Sb5O24, polymorph S11”.)

The transitions use 1380 bands on a 4×2×2 mesh, and are amplified 10000 times. These are VASP's rows round the strongest, with the energy in eV on its own scale and ε₂ along xx, yy and zz, cut of the off-diagonal columns, which aren't used:

```
    526.757200847261      1.278731551538      0.232346247222      0.938183286701
    526.784129052059      1.247436049289      0.291861827433      1.055232935459
    526.811057256857      1.252387204998      0.341665108986      1.303176383638
    526.837985461656      1.385945638697      0.372853356813      1.581981455078
    526.864913666454      1.680124398678      0.413392126859      1.828466325601
    526.891841871252      2.003980729487      0.439794548534      1.996825645663
    526.918770076050      2.178499877355      0.395689045080      2.028503625675
    526.945698280848      2.192365111281      0.309727564927      2.032286209891
    526.972626485646      2.149820919623      0.255080918896      2.039526103355
    526.999554690444      2.032373741241      0.236934549690      1.818442009703
    527.026482895243      1.818761245096      0.229519078653      1.421293972301
    527.053411100041      1.656142059253      0.239120253628      1.252475264944
    527.080339304839      1.635219062435      0.249710511117      1.394012987269
```

In the strongest row the mean of xx, yy and zz is 1.53, so before any further broadening σ = 526.9 eV × (1.53/10000) × 1394 Å³/(ħc = 1973.3 eV Å) = 5.71 Mb, as 1 Å² is 100 Mb. The table's scale differs from the bands' by a constant, and on theirs that row is at 12.21 eV.

With the PAW file's arbitrary constant, the hole changes the energy by (-2139.435) − (-2011.041) = -128.395 eV, and the lowest empty level is at 8.530 eV. So on the scale with that constant, which isn't the photon's energy, the transitions begin at -119.865 eV. This site stands for O2.

A hole in O6's 1s shell, on a 3×2×1 mesh. The settings with the hole are below, and then the last cycles without it and with it.

(This output is printed above, under “Core-level photoemission of Lu3B8Sb5O24, polymorph S11”.)

The transitions use 1380 bands on a 4×2×2 mesh, and are amplified 10000 times. These are VASP's rows round the strongest, with the energy in eV on its own scale and ε₂ along xx, yy and zz, cut of the off-diagonal columns, which aren't used:

```
    527.683942338600      0.623229182435      0.136685009500      0.598185180703
    527.711056506294      0.801780298345      0.168307854781      0.604711601788
    527.738170673989      0.963581090224      0.236459367478      0.612250319559
    527.765284841684      1.089666817497      0.291737121719      0.639687620313
    527.792399009378      1.201323713178      0.329556552501      0.684620590817
    527.819513177073      1.323202773061      0.393119334773      0.668843417669
    527.846627344768      1.400292473572      0.479116447789      0.568392607795
    527.873741512462      1.329460122233      0.507706344448      0.459331208698
    527.900855680157      1.148072620020      0.435698477929      0.414309564303
    527.927969847852      0.982714121714      0.336267988711      0.447850349453
    527.955084015546      0.874229356177      0.286359028231      0.500600315993
    527.982198183241      0.889948950105      0.289614774264      0.525669866637
    528.009312350936      1.043686855746      0.313799096562      0.533072498247
```

In the strongest row the mean of xx, yy and zz is 0.816, so before any further broadening σ = 527.8 eV × (0.816/10000) × 1394 Å³/(ħc = 1973.3 eV Å) = 3.04 Mb, as 1 Å² is 100 Mb. The table's scale differs from the bands' by a constant, and on theirs that row is at 13.14 eV.

With the PAW file's arbitrary constant, the hole changes the energy by (-2140.391) − (-2011.050) = -129.342 eV, and the lowest empty level is at 7.878 eV. So on the scale with that constant, which isn't the photon's energy, the transitions begin at -121.463 eV. This site stands for O1, O3, O4, O5, O6, O7, O8, O9, O10, O11, O12, O13, O14, O15.

### Sb2O3, a competing phase

Within 0.02 Å its space group is Fd-3m, and its cell of 20 atoms has these vectors in Å, which fix x, y and z: a₁ = (0.0000, 5.5518, 5.5518); a₂ = (5.5518, 0.0000, 5.5518); a₃ = (5.5518, 5.5518, 0.0000). Each atom's number in VASP's tables for this cell (a supercell has its own), its site and its fractional coordinates are:

(This output is printed above, under “Field gradients at the nuclei of Lu3B8Sb5O24, polymorph S11”.)

| Site | Atoms in the cell | Neighbours (within 1.2 times either atom's nearest, as they are or scaled by covalent radii, with no atom but hydrogen between; a cation among anions lists only those) |
| --- | --- | --- |
| O1 | 12 | 2 Sb at 1.99 Å |
| Sb1 | 8 | 3 O at 1.99 Å |

Its holes are made in a supercell of 80 atoms, in which a hole's images lie at least 11.1 Å away. The electron leaves the cell, whose charge a uniform background cancels.

With this electronic permittivity, from r²SCAN for independent particles, the images' energy is 0.396 eV.

(This output is printed above, under “Core-level photoemission of Lu3B8Sb5O24, polymorph S11”.)

A hole in O1's 1s shell, on a 2×2×2 mesh. The settings with the hole are below, and then the last cycles without it and with it.

(This output is printed above, under “Core-level photoemission of Lu3B8Sb5O24, polymorph S11”.)

The transitions use 1020 bands on a 3×3×3 mesh, and are amplified 10000 times. These are VASP's rows round the strongest, with the energy in eV on its own scale and ε₂ along xx, yy and zz, cut of the off-diagonal columns, which aren't used:

```
    523.895840478586      0.133388623101      0.925727081933      0.618226952112
    523.916320652370      0.171704540446      0.885448806620      0.642324227196
    523.936800826155      0.224496061218      0.763167418368      0.658546685145
    523.957280999940      0.290740433734      0.719772027359      0.749498040651
    523.977761173724      0.366803571082      0.818037969199      0.937300010592
    523.998241347509      0.431644479217      0.935420471502      1.106848554484
    524.018721521294      0.454538135245      0.920900895399      1.116222774386
    524.039201695078      0.424905475045      0.769089038383      0.955473371842
    524.059681868863      0.356427655602      0.589267706850      0.731711186032
    524.080162042648      0.271593725074      0.467390036600      0.539604477520
    524.100642216432      0.196798616493      0.415954840341      0.408223210024
    524.121122390217      0.151343152152      0.410393390077      0.331758544953
    524.141602564002      0.131464535654      0.418422300437      0.297187257897
```

In the strongest row the mean of xx, yy and zz is 0.831, so before any further broadening σ = 524.0 eV × (0.831/10000) × 1369 Å³/(ħc = 1973.3 eV Å) = 3.02 Mb, as 1 Å² is 100 Mb. The table's scale differs from the bands' by a constant, and on theirs that row is at 9.31 eV.

With the PAW file's arbitrary constant, the hole changes the energy by (-1356.616) − (-1224.626) = -131.990 eV, and the lowest empty level is at 7.034 eV. So on the scale with that constant, which isn't the photon's energy, the transitions begin at -124.956 eV. This site stands for O1.

A hole in Sb1's 1s shell, on a 2×2×2 mesh. The settings with the hole are below, and then the last cycles without it and with it.

```
ENCUT = 450
LREAL = Auto
NBANDS = 241
ISMEAR = 0
SIGMA = 0.03
NELECT = 458.0
METAGGA = R2SCAN
ICORELEVEL = 2
CLNT = 2
CLN = 1
CLL = 0
CLZ = 1

       N       E                     dE             d eps       ncg     rms          rms(c)
DAV:   6    -0.122460221005E+04    0.91991E-03   -0.51023E-03  4815   0.173E-01    0.562E-02
DAV:   7    -0.122460222475E+04   -0.14697E-04   -0.61843E-04  3120   0.497E-02
   1 F= -.12246022E+04 E0= -.12246022E+04  d E =-.485834E-23
the core state eigenenergies are
  49-  1s -30410.2365  2s  -4645.6267  2p  -4175.9489  3s   -914.5537  3p   -760.2429
       3d   -524.8895  4s   -147.6268  4p    -99.8772

       N       E                     dE             d eps       ncg     rms          rms(c)
DAV:  12    -0.992439690148E+03    0.10582E-03   -0.34975E-04  3150   0.674E-02    0.520E-02
DAV:  13    -0.992439705371E+03   -0.15223E-04   -0.66350E-04  4260   0.134E-01
   1 F= -.99243971E+03 E0= -.99243971E+03  d E =-.126840E-12
```

The transitions use 1020 bands on a 3×3×3 mesh, and are amplified 4e+07 times. These are VASP's rows round the strongest, with the energy in eV on its own scale and ε₂ along xx, yy and zz, cut of the off-diagonal columns, which aren't used:

```
  30304.873688851880      0.032364883966      0.082329512635      0.032364883966
  30304.898543265037      0.203590769284      0.405481425270      0.203590769284
  30304.923397678198      0.942567293082      1.381692814183      0.942567293082
  30304.948252091355      3.229626553960      3.569739379227      3.229626553960
  30304.973106504513      7.970918360223      7.475632475364      7.970918360223
  30304.997960917670     13.678525079238     12.391732438160     13.678525079238
  30305.022815330831     15.872734867424     15.028183207262     15.872734867424
  30305.047669743988     12.214156319605     12.491931942724     12.214156319605
  30305.072524157145      6.141801441388      6.856750748006      6.141801441388
  30305.097378570303      1.994205491299      2.435642663796      1.994205491299
  30305.122232983464      0.414056191961      0.553217840886      0.414056191961
  30305.147087396621      0.054554539758      0.079694829005      0.054554539758
  30305.171941809778      0.004536832798      0.007239050369      0.004536832798
```

In the strongest row the mean of xx, yy and zz is 15.6, so before any further broadening σ = 30305.0 eV × (15.6/4e+07) × 1369 Å³/(ħc = 1973.3 eV Å) = 0.819 Mb, as 1 Å² is 100 Mb. The table's scale differs from the bands' by a constant, and on theirs that row is at 6.60 eV.

With the PAW file's arbitrary constant, the hole changes the energy by (-992.440) − (-1224.602) = 232.163 eV, and the lowest empty level is at 6.529 eV. So on the scale with that constant, which isn't the photon's energy, the transitions begin at 238.692 eV. This site stands for Sb1.

### LuBO3, a competing phase

Within 0.02 Å its space group is C2/c, and its cell of 30 atoms has these vectors in Å, which fix x, y and z: a₁ = (5.5679, -3.2202, 0.0001); a₂ = (5.5679, 3.2202, 0.0001); a₃ = (-3.6452, 0.0000, 8.7260). Each atom's number in VASP's tables for this cell (a supercell has its own), its site and its fractional coordinates are:

(This output is printed above, under “Field gradients at the nuclei of Lu3B8Sb5O24, polymorph S11”.)

(This table is printed above, under “NMR shieldings of Lu3B8Sb5O24, polymorph S11”.)

Its holes are made in a supercell of 90 atoms, in which a hole's images lie at least 9.5 Å away. The electron leaves the cell, whose charge a uniform background cancels.

With this electronic permittivity, from r²SCAN for independent particles, the images' energy is 0.610 eV.

(This output is printed above, under “Core-level photoemission of Lu3B8Sb5O24, polymorph S11”.)

A hole in B2's 1s shell, on a 2×2×2 mesh. The settings with the hole are below, and then the last cycles without it and with it.

(This output is printed above, under “Core-level photoemission of Lu3B8Sb5O24, polymorph S11”.)

The transitions use 944 bands on a 3×3×3 mesh, and are amplified 1000 times. These are VASP's rows round the strongest, with the energy in eV on its own scale and ε₂ along xx, yy and zz, cut of the off-diagonal columns, which aren't used:

```
    191.301608460781      3.483252020319      2.672003306172      0.155675430245
    191.328835197840      4.076870662240      2.488902690778      0.166901652086
    191.356061934898      4.372283119770      2.064809991270      0.167655610078
    191.383288671956      4.728894975161      1.720688045135      0.165060132526
    191.410515409015      5.795081412531      1.560328992671      0.170415171445
    191.437742146073      7.069660049770      1.503565472507      0.178587605665
    191.464968883131      7.266838289919      1.443160559661      0.188082367882
    191.492195620190      6.218776431657      1.343715492751      0.208739641547
    191.519422357248      4.860768475095      1.382076435889      0.234705817816
    191.546649094307      4.005464638546      1.628106472969      0.247102683236
    191.573875831365      3.812235807840      1.850742900594      0.242883471738
    191.601102568423      3.840150103501      1.907200605879      0.242951373379
    191.628329305482      3.551096941242      1.911696990021      0.264280208154
```

In the strongest row the mean of xx, yy and zz is 2.97, so before any further broadening σ = 191.5 eV × (2.97/1000) × 939 Å³/(ħc = 1973.3 eV Å) = 27 Mb, as 1 Å² is 100 Mb. The table's scale differs from the bands' by a constant, and on theirs that row is at 8.71 eV.

With the PAW file's arbitrary constant, the hole changes the energy by (-1462.137) − (-1440.976) = -21.161 eV, and the lowest empty level is at 7.602 eV. So on the scale with that constant, which isn't the photon's energy, the transitions begin at -13.559 eV. This site stands for B1, B2.

A hole in O3's 1s shell, on a 2×2×2 mesh. The settings with the hole are below, and then the last cycles without it and with it.

(This output is printed above, under “Core-level photoemission of Lu3B8Sb5O24, polymorph S11”.)

The transitions use 944 bands on a 3×3×3 mesh, and are amplified 10000 times. These are VASP's rows round the strongest, with the energy in eV on its own scale and ε₂ along xx, yy and zz, cut of the off-diagonal columns, which aren't used:

```
    522.029441838653      0.000945893437      0.000450865556      0.000243152166
    522.056203730374      0.013229246934      0.005321174392      0.002900811475
    522.082965622094      0.111575805124      0.037374597447      0.020582073440
    522.109727513815      0.571972374942      0.159457198625      0.088517997229
    522.136489405536      1.794090328579      0.423316866588      0.236750696164
    522.163251297256      3.485362031125      0.728011492268      0.416540735452
    522.190013188977      4.369973071513      0.909947566209      0.567785314532
    522.216775080698      3.964652177424      1.060196984461      0.779459361687
    522.243536972418      3.054017148132      1.269269237092      1.051701221444
    522.270298864139      2.005307606846      1.228220227959      1.078208047783
    522.297060755859      0.973730703592      0.805006569894      0.768215213692
    522.323822647580      0.353453318663      0.376511906786      0.460121320092
    522.350584539301      0.176134103366      0.210890883641      0.370338575789
```

In the strongest row the mean of xx, yy and zz is 1.95, so before any further broadening σ = 522.2 eV × (1.95/10000) × 939 Å³/(ħc = 1973.3 eV Å) = 4.84 Mb, as 1 Å² is 100 Mb. The table's scale differs from the bands' by a constant, and on theirs that row is at 7.49 eV.

With the PAW file's arbitrary constant, the hole changes the energy by (-1570.724) − (-1441.011) = -129.712 eV, and the lowest empty level is at 7.448 eV. So on the scale with that constant, which isn't the photon's energy, the transitions begin at -122.264 eV. This site stands for O1, O2, O3.

A hole in O5's 1s shell, on a 2×2×2 mesh. The settings with the hole are below, and then the last cycles without it and with it.

(This output is printed above, under “Core-level photoemission of Lu3B8Sb5O24, polymorph S11”.)

The transitions use 944 bands on a 3×3×3 mesh, and are amplified 10000 times. These are VASP's rows round the strongest, with the energy in eV on its own scale and ε₂ along xx, yy and zz, cut of the off-diagonal columns, which aren't used:

```
    527.712408284397      1.511430890598      0.542383735424      0.313384169130
    527.739118658281      1.729247404435      0.487456667001      0.380343159528
    527.765829032165      1.732237180158      0.495575826806      0.497836304936
    527.792539406049      1.846218553652      0.575508560031      0.592409763412
    527.819249779933      2.327226340301      0.693818766540      0.576650609915
    527.845960153817      2.885221280095      0.811095913504      0.484223351258
    527.872670527701      3.101373381998      0.884330422716      0.394470203574
    527.899380901585      3.007974214003      0.836569565025      0.311236187316
    527.926091275469      2.894920930809      0.687986699035      0.233401874758
    527.952801649353      2.845465505435      0.581066991269      0.194524571276
    527.979512023237      2.785162233029      0.580645493859      0.199021056555
    528.006222397121      2.619094661483      0.624114393871      0.215565900982
    528.032932771005      2.240884471931      0.639139488970      0.229536536330
```

In the strongest row the mean of xx, yy and zz is 1.46, so before any further broadening σ = 527.9 eV × (1.46/10000) × 939 Å³/(ħc = 1973.3 eV Å) = 3.67 Mb, as 1 Å² is 100 Mb. The table's scale differs from the bands' by a constant, and on theirs that row is at 13.17 eV.

With the PAW file's arbitrary constant, the hole changes the energy by (-1569.816) − (-1441.010) = -128.806 eV, and the lowest empty level is at 7.572 eV. So on the scale with that constant, which isn't the photon's energy, the transitions begin at -121.234 eV. This site stands for O4, O5.

### The spectra

Each is the mean over directions and sites, broadened by a Gaussian of 0.7 eV and a Lorentzian of 0.4 eV. Energies are counted from where the reference's curve first reaches half its greatest height. Two crystals' maxima need not be the same features. So the reference's whole curve is moved, in steps of 0.01 eV up to 4 either way, and scaled, until it fits the other best by least squares, leaving out the last 4 eV. The misfit is the root mean square of what is left, as a share of the curve's own, and the shift is given only where that is under 15%. Transitions are kept up to 20 eV above the lowest empty level, or until bands run out, so an edge with weak low states ends soon after its main peak. A charged cell's images would raise a tightly bound final state by their energy and lower a free one by as much, so they aren't corrected for. The error bar is the largest of the difference between two crystals' image energies, the fit's own uncertainty, taken as half the range of shifts whose misfit is within a tenth of the best, and the spectra's step of 0.05 eV. Lu's edge in Lu3B8Sb5O24 wasn't calculated. In S11 these sites' edges stand in for their element's other sites: B2, B3, B4 and B5 (of 8 sites); O1, O6, O8, O9, O11, O13, O23 and O24 (of 24 sites); Sb3, Sb4 and Sb5 (of 5 sites).

#### B

The curves' zero, the half height of LuB3O6's, lies at -13.41 eV on the scale with the file's constant. The cross-sections are in Mb per atom.

| Energy (eV) | Lu3B8Sb5O24 (S11) | LuB3O6 | LuBO3 |
| --- | --- | --- | --- |
| -6.75 | 0.0764 | 0 | 0 |
| -6.50 | 0.0911 | 0 | 0 |
| -6.25 | 0.11 | 0 | 0 |
| -6.00 | 0.136 | 0 | 0 |
| -5.75 | 0.173 | 0 | 0 |
| -5.50 | 0.227 | 0.0106 | 0 |
| -5.25 | 0.313 | 0.0164 | 0 |
| -5.00 | 0.466 | 0.0244 | 0.0204 |
| -4.75 | 0.784 | 0.0307 | 0.0307 |
| -4.50 | 1.55 | 0.0369 | 0.0392 |
| -4.25 | 3.32 | 0.0463 | 0.0472 |
| -4.00 | 6.21 | 0.0576 | 0.0549 |
| -3.75 | 8.57 | 0.0697 | 0.0639 |
| -3.50 | 8.17 | 0.0828 | 0.074 |
| -3.25 | 5.45 | 0.0971 | 0.0854 |
| -3.00 | 2.82 | 0.113 | 0.0994 |
| -2.75 | 1.42 | 0.133 | 0.117 |
| -2.50 | 0.922 | 0.156 | 0.138 |
| -2.25 | 0.827 | 0.184 | 0.165 |
| -2.00 | 0.816 | 0.22 | 0.198 |
| -1.75 | 0.767 | 0.268 | 0.24 |
| -1.50 | 0.72 | 0.333 | 0.298 |
| -1.25 | 0.727 | 0.43 | 0.381 |
| -1.00 | 0.772 | 0.585 | 0.515 |
| -0.75 | 0.822 | 0.875 | 0.758 |
| -0.50 | 0.876 | 1.51 | 1.25 |
| -0.25 | 0.95 | 2.94 | 2.25 |
| +0.00 | 1.05 | 5.51 | 4.01 |
| +0.25 | 1.12 | 8.48 | 6.54 |
| +0.50 | 1.13 | 10.1 | 9.37 |
| +0.75 | 1.06 | 10 | 11.6 |
| +1.00 | 0.954 | 9.18 | 12.1 |
| +1.25 | 0.86 | 8.78 | 10.7 |
| +1.50 | 0.818 | 9.25 | 8.68 |
| +1.75 | 0.837 | 9.89 | 7.01 |
| +2.00 | 0.911 | 9.83 | 6.02 |
| +2.25 | 1.03 | 9.04 | 5.51 |
| +2.50 | 1.18 | 8.01 | 5.32 |
| +2.75 | 1.39 | 7.09 | 5.45 |
| +3.00 | 1.71 | 6.31 | 5.83 |
| +3.25 | 2.22 | 5.51 | 6.13 |
| +3.50 | 2.91 | 4.65 | 6.01 |
| +3.75 | 3.61 | 3.88 | 5.44 |
| +4.00 | 4.15 | 3.34 | 4.68 |
| +4.25 | 4.58 | 3.01 | 3.99 |
| +4.50 | 5.03 | 2.83 | 3.46 |
| +4.75 | 5.47 | 2.78 | 3.16 |
| +5.00 | 5.64 | 2.78 | 3.1 |
| +5.25 | 5.46 | 2.68 | 3.28 |
| +5.50 | 5.11 | 2.44 | 3.53 |
| +5.75 | 4.9 | 2.15 | 3.51 |
| +6.00 | 4.99 | 1.93 | 3.13 |
| +6.25 | 5.25 | 1.8 | 2.6 |
| +6.50 | 5.49 | 1.74 | 2.2 |
| +6.75 | 5.57 | 1.71 | 1.99 |
| +7.00 | 5.51 | 1.68 | 1.91 |
| +7.25 | 5.29 | 1.66 | 1.87 |
| +7.50 | 4.88 | 1.68 | 1.83 |
| +7.75 | 4.27 | 1.73 | 1.79 |
| +8.00 | 3.61 | 1.74 | 1.74 |
| +8.25 | 3.09 | 1.67 | 1.64 |
| +8.50 | 2.72 | 1.57 | 1.49 |
| +8.75 | 2.42 | 1.48 | 1.35 |
| +9.00 | 2.16 | 1.42 | 1.26 |
| +9.25 | 1.91 | 1.38 | 1.22 |
| +9.50 | 1.7 | 1.34 | 1.22 |
| +9.75 | 1.52 | 1.32 | 1.23 |
| +10.00 | 1.39 | 1.31 | 1.22 |
| +10.25 | 1.29 | 1.3 | 1.19 |
| +10.50 | 1.24 | 1.26 | 1.16 |
| +10.75 | 1.23 | 1.2 | 1.15 |
| +11.00 | 1.25 | 1.13 | 1.18 |
| +11.25 | 1.25 | 1.08 | 1.23 |
| +11.50 | 1.23 | 1.07 | 1.3 |
| +11.75 | 1.19 | 1.09 | 1.36 |
| +12.00 | 1.17 | 1.12 | 1.39 |
| +12.25 | 1.17 | 1.11 | 1.36 |
| +12.50 | 1.18 | 1.1 | 1.29 |
| +12.75 | 1.19 | 1.08 | 1.24 |
| +13.00 | 1.18 | 1.08 | 1.21 |
| +13.25 | 1.17 | 1.1 | 1.24 |
| +13.50 | 1.17 | 1.13 | 1.31 |
| +13.75 | 1.16 | 1.2 | 1.37 |
| +14.00 | 1.13 | 1.31 | 1.39 |
| +14.25 | 1.09 | 1.42 | 1.38 |
| +14.50 | 1.07 | 1.51 | 1.39 |
| +14.75 | 1.06 | 1.56 | 1.42 |
| +15.00 | 1.07 | 1.56 | 1.45 |
| +15.25 |  | 1.5 | 1.42 |
| +15.50 |  | 1.43 | 1.33 |
| +15.75 |  | 1.34 | 1.21 |
| +16.00 |  | 1.25 | 1.1 |
| +16.25 |  | 1.18 | 1.03 |
| +16.50 |  | 1.14 | 1.01 |
| +16.75 |  | 1.1 | 1.03 |
| +17.00 |  | 1.07 | 1.07 |
| +17.25 |  | 1.05 | 1.09 |
| +17.50 |  | 1.05 | 1.08 |
| +17.75 |  | 1.07 | 1.03 |
| +18.00 |  | 1.09 | 0.971 |
| +18.25 |  | 1.1 | 0.913 |
| +18.50 |  | 1.08 | 0.867 |
| +18.75 |  | 1.03 | 0.835 |

#### O

The curves' zero, the half height of LuB3O6's, lies at -118.12 eV on the scale with the file's constant. The cross-sections are in Mb per atom.

| Energy (eV) | Lu3B8Sb5O24 (S11) | LuB3O6 | Sb2O3 | LuBO3 |
| --- | --- | --- | --- | --- |
| -9.85 | 0.00328 | 0 | 0.0109 | 0 |
| -9.60 | 0.00415 | 0 | 0.0127 | 0 |
| -9.35 | 0.00514 | 0 | 0.0147 | 0 |
| -9.10 | 0.00613 | 0 | 0.0171 | 0 |
| -8.85 | 0.00726 | 0 | 0.02 | 0.00204 |
| -8.60 | 0.00854 | 0 | 0.0237 | 0.00249 |
| -8.35 | 0.01 | 0 | 0.0285 | 0.00299 |
| -8.10 | 0.0119 | 0 | 0.0348 | 0.00357 |
| -7.85 | 0.0141 | 0 | 0.0436 | 0.00423 |
| -7.60 | 0.017 | 0 | 0.0571 | 0.00507 |
| -7.35 | 0.021 | 0 | 0.0809 | 0.00622 |
| -7.10 | 0.0266 | 0 | 0.126 | 0.00754 |
| -6.85 | 0.0355 | 0.00243 | 0.211 | 0.00907 |
| -6.60 | 0.0515 | 0.00301 | 0.357 | 0.0111 |
| -6.35 | 0.0854 | 0.00373 | 0.577 | 0.0136 |
| -6.10 | 0.156 | 0.00472 | 0.838 | 0.0168 |
| -5.85 | 0.27 | 0.00606 | 1.07 | 0.0213 |
| -5.60 | 0.395 | 0.00776 | 1.24 | 0.0281 |
| -5.35 | 0.49 | 0.00973 | 1.38 | 0.0394 |
| -5.10 | 0.557 | 0.0123 | 1.48 | 0.0619 |
| -4.85 | 0.619 | 0.0158 | 1.52 | 0.114 |
| -4.60 | 0.683 | 0.0211 | 1.49 | 0.227 |
| -4.35 | 0.747 | 0.0305 | 1.39 | 0.4 |
| -4.10 | 0.808 | 0.0506 | 1.25 | 0.527 |
| -3.85 | 0.85 | 0.0932 | 1.06 | 0.511 |
| -3.60 | 0.844 | 0.161 | 0.882 | 0.425 |
| -3.35 | 0.788 | 0.23 | 0.766 | 0.385 |
| -3.10 | 0.71 | 0.268 | 0.724 | 0.402 |
| -2.85 | 0.64 | 0.277 | 0.714 | 0.433 |
| -2.60 | 0.585 | 0.263 | 0.697 | 0.461 |
| -2.35 | 0.548 | 0.233 | 0.654 | 0.49 |
| -2.10 | 0.531 | 0.212 | 0.582 | 0.536 |
| -1.85 | 0.538 | 0.224 | 0.487 | 0.61 |
| -1.60 | 0.559 | 0.279 | 0.385 | 0.694 |
| -1.35 | 0.585 | 0.37 | 0.299 | 0.75 |
| -1.10 | 0.608 | 0.475 | 0.25 | 0.772 |
| -0.85 | 0.624 | 0.582 | 0.259 | 0.789 |
| -0.60 | 0.639 | 0.709 | 0.335 | 0.803 |
| -0.35 | 0.665 | 0.874 | 0.435 | 0.805 |
| -0.10 | 0.701 | 1.05 | 0.488 | 0.815 |
| +0.15 | 0.734 | 1.17 | 0.488 | 0.86 |
| +0.40 | 0.742 | 1.22 | 0.486 | 0.93 |
| +0.65 | 0.723 | 1.25 | 0.507 | 1 |
| +0.90 | 0.705 | 1.29 | 0.533 | 1.1 |
| +1.15 | 0.704 | 1.37 | 0.538 | 1.26 |
| +1.40 | 0.708 | 1.54 | 0.506 | 1.47 |
| +1.65 | 0.71 | 1.79 | 0.441 | 1.63 |
| +1.90 | 0.722 | 2.03 | 0.369 | 1.67 |
| +2.15 | 0.751 | 2.16 | 0.323 | 1.67 |
| +2.40 | 0.788 | 2.15 | 0.315 | 1.65 |
| +2.65 | 0.82 | 2.08 | 0.334 | 1.56 |
| +2.90 | 0.837 | 1.98 | 0.364 | 1.4 |
| +3.15 | 0.837 | 1.81 | 0.402 | 1.25 |
| +3.40 | 0.824 | 1.59 | 0.455 | 1.16 |
| +3.65 | 0.804 | 1.4 | 0.526 | 1.1 |
| +3.90 | 0.788 | 1.27 | 0.581 | 1.04 |
| +4.15 | 0.791 | 1.19 | 0.58 | 0.992 |
| +4.40 | 0.812 | 1.13 | 0.54 | 0.941 |
| +4.65 | 0.832 | 1.08 | 0.51 | 0.902 |
| +4.90 | 0.829 | 1.06 | 0.516 | 0.881 |
| +5.15 | 0.809 | 1.03 | 0.547 | 0.853 |
| +5.40 | 0.787 | 0.977 | 0.567 | 0.795 |
| +5.65 | 0.774 | 0.913 | 0.546 | 0.717 |
| +5.90 | 0.773 | 0.847 | 0.484 | 0.65 |
| +6.15 | 0.779 | 0.788 | 0.418 | 0.606 |
| +6.40 | 0.782 | 0.734 | 0.373 | 0.578 |
| +6.65 | 0.768 | 0.684 | 0.349 | 0.551 |
| +6.90 | 0.736 | 0.638 | 0.333 | 0.526 |
| +7.15 | 0.699 | 0.595 | 0.322 | 0.502 |
| +7.40 | 0.664 | 0.55 | 0.314 | 0.481 |
| +7.65 | 0.636 | 0.5 | 0.309 | 0.46 |
| +7.90 | 0.613 | 0.454 | 0.311 | 0.435 |
| +8.15 | 0.596 | 0.426 | 0.338 | 0.408 |
| +8.40 | 0.578 | 0.417 | 0.386 | 0.381 |
| +8.65 | 0.556 | 0.415 | 0.434 | 0.359 |
| +8.90 | 0.531 | 0.416 | 0.464 | 0.342 |
| +9.15 | 0.502 | 0.421 | 0.48 | 0.328 |
| +9.40 | 0.472 | 0.433 | 0.495 | 0.318 |
| +9.65 | 0.447 | 0.443 | 0.512 | 0.314 |
| +9.90 | 0.432 | 0.444 | 0.514 | 0.316 |
| +10.15 | 0.425 | 0.433 | 0.491 | 0.324 |
| +10.40 | 0.419 | 0.414 | 0.456 | 0.333 |
| +10.65 | 0.412 | 0.392 | 0.42 | 0.343 |
| +10.90 | 0.403 | 0.371 | 0.392 | 0.35 |
| +11.15 | 0.394 | 0.356 | 0.382 | 0.35 |
| +11.40 | 0.388 | 0.352 | 0.395 | 0.343 |
| +11.65 | 0.384 | 0.358 | 0.416 | 0.335 |
| +11.90 | 0.38 | 0.369 | 0.432 | 0.333 |
| +12.15 | 0.376 | 0.374 |  | 0.336 |
| +12.40 | 0.372 | 0.372 |  | 0.346 |
| +12.65 | 0.367 | 0.365 |  | 0.358 |
| +12.90 | 0.359 | 0.357 |  | 0.37 |
| +13.15 | 0.349 | 0.347 |  | 0.379 |
| +13.40 |  | 0.339 |  | 0.384 |
| +13.65 |  | 0.341 |  | 0.385 |
| +13.90 |  | 0.355 |  | 0.387 |
| +14.15 |  | 0.368 |  | 0.389 |
| +14.40 |  | 0.366 |  | 0.388 |
| +14.65 |  | 0.354 |  | 0.386 |
| +14.90 |  | 0.343 |  |  |
| +15.15 |  | 0.336 |  |  |
| +15.40 |  | 0.327 |  |  |

#### Sb

The curves' zero, the half height of Sb2O3's, lies at 238.34 eV on the scale with the file's constant. The cross-sections are in Mb per atom.

| Energy (eV) | Lu3B8Sb5O24 (S11) | Sb2O3 |
| --- | --- | --- |
| -2.80 | 0.000834 | 0.0007 |
| -2.55 | 0.000973 | 0.000824 |
| -2.30 | 0.00115 | 0.000984 |
| -2.05 | 0.00138 | 0.0012 |
| -1.80 | 0.0017 | 0.00148 |
| -1.55 | 0.00214 | 0.00188 |
| -1.30 | 0.0028 | 0.00248 |
| -1.05 | 0.00389 | 0.00345 |
| -0.80 | 0.00596 | 0.00523 |
| -0.55 | 0.0106 | 0.00917 |
| -0.30 | 0.0212 | 0.0188 |
| -0.05 | 0.0394 | 0.039 |
| +0.20 | 0.0587 | 0.0654 |
| +0.45 | 0.0692 | 0.0785 |
| +0.70 | 0.0729 | 0.0681 |
| +0.95 | 0.0748 | 0.0484 |
| +1.20 | 0.0719 | 0.033 |
| +1.45 | 0.0647 | 0.0243 |
| +1.70 | 0.0532 | 0.0206 |
| +1.95 | 0.0366 | 0.019 |
| +2.20 | 0.0211 | 0.0178 |
| +2.45 | 0.0125 | 0.0167 |
| +2.70 | 0.00964 | 0.0158 |
| +2.95 | 0.00908 | 0.0152 |
| +3.20 | 0.00859 | 0.0148 |
| +3.45 | 0.00768 | 0.0148 |
| +3.70 | 0.00673 | 0.015 |
| +3.95 | 0.00599 | 0.0146 |
| +4.20 | 0.00548 | 0.0136 |
| +4.45 | 0.00515 | 0.0127 |
| +4.70 | 0.00491 | 0.012 |
| +4.95 | 0.00468 | 0.0111 |
| +5.20 | 0.00447 | 0.00993 |
| +5.45 | 0.00438 | 0.00879 |
| +5.70 | 0.0045 | 0.0076 |
| +5.95 | 0.00479 | 0.00627 |
| +6.20 | 0.00508 | 0.00499 |
| +6.45 | 0.00526 | 0.00404 |
| +6.70 | 0.00534 | 0.004 |
| +6.95 | 0.00526 | 0.0049 |
| +7.20 | 0.0052 | 0.00607 |
| +7.45 | 0.00536 | 0.00636 |
| +7.70 | 0.0056 | 0.00571 |
| +7.95 | 0.00586 | 0.00497 |
| +8.20 | 0.00607 | 0.00455 |
| +8.45 | 0.0062 | 0.00437 |
| +8.70 | 0.00622 | 0.00448 |
| +8.95 | 0.00607 | 0.00507 |
| +9.20 | 0.00584 | 0.00602 |
| +9.45 | 0.00565 | 0.00677 |
| +9.70 | 0.00556 | 0.0069 |
| +9.95 | 0.00551 | 0.00658 |
| +10.20 | 0.00545 | 0.00629 |
| +10.45 | 0.00539 | 0.00642 |
| +10.70 | 0.00535 | 0.00703 |
| +10.95 | 0.00529 | 0.00806 |
| +11.20 | 0.0052 | 0.00942 |
| +11.45 | 0.00513 | 0.0108 |
| +11.70 | 0.00515 | 0.0114 |
| +11.95 | 0.00535 | 0.0113 |
| +12.20 | 0.00578 | 0.011 |
| +12.45 | 0.00632 | 0.0107 |
| +12.70 | 0.00685 | 0.0104 |
| +12.95 | 0.00735 | 0.0102 |
| +13.20 | 0.00789 | 0.00992 |
| +13.45 | 0.00841 | 0.00935 |
| +13.70 | 0.00882 | 0.00882 |
| +13.95 | 0.00916 | 0.0087 |
| +14.20 | 0.00961 | 0.00887 |
| +14.45 | 0.0102 | 0.00895 |
| +14.70 | 0.0106 | 0.00874 |
| +14.95 | 0.0108 | 0.00839 |
| +15.20 | 0.0107 | 0.00809 |
| +15.45 | 0.0104 | 0.00794 |
| +15.70 | 0.0101 | 0.00818 |
| +15.95 | 0.00992 | 0.0088 |
| +16.20 | 0.00975 | 0.00937 |
| +16.45 | 0.00962 | 0.00968 |
| +16.70 | 0.00961 | 0.00984 |
| +16.95 | 0.00962 | 0.00997 |
| +17.20 | 0.00942 | 0.0101 |
| +17.45 | 0.009 | 0.0103 |
| +17.70 | 0.0086 | 0.0102 |
| +17.95 | 0.00839 | 0.00985 |
| +18.20 | 0.00835 | 0.00936 |
| +18.45 | 0.00842 | 0.00898 |
| +18.70 | 0.00857 | 0.00894 |
| +18.95 | 0.00873 | 0.00934 |
| +19.20 |  | 0.0098 |

| Element | Phase | Reference | Up to five most prominent maxima, in eV (height in Mb) | Misfit to the reference (%) | Shift that aligns them (eV) |
| --- | --- | --- | --- | --- | --- |
| B | Lu3B8Sb5O24 (S11) | LuB3O6 | -3.6 (8.8), +0.4 (1.14), +5.0 (5.64), +6.7 (5.57) | 60.9 | shapes differ |
| B | LuB3O6 | LuB3O6 | +0.6 (10.3), +1.8 (9.98), +14.8 (1.57) | the reference |  |
| B | LuBO3 | LuB3O6 | +0.9 (12.1), +3.3 (6.15), +5.6 (3.57) | 25.2 | shapes differ |
| O | Lu3B8Sb5O24 (S11) | LuB3O6 | -3.7 (0.855), +0.3 (0.743), +3.0 (0.839), +4.7 (0.834) | 54.6 | shapes differ |
| O | LuB3O6 | LuB3O6 | -2.9 (0.277), +2.2 (2.17) | the reference |  |
| O | Sb2O3 | LuB3O6 | -4.8 (1.52), +1.0 (0.54), +4.0 (0.588), +5.4 (0.567), +9.8 (0.516) | 70.8 | shapes differ |
| O | LuBO3 | LuB3O6 | -4.0 (0.538), +2.0 (1.67) | 18.8 | shapes differ |
| Sb | Lu3B8Sb5O24 (S11) | Sb2O3 | +1.0 (0.0748), +14.9 (0.0108) | 33.8 | shapes differ |
| Sb | Sb2O3 | Sb2O3 | +0.5 (0.0785), +11.7 (0.0114) | the reference |  |

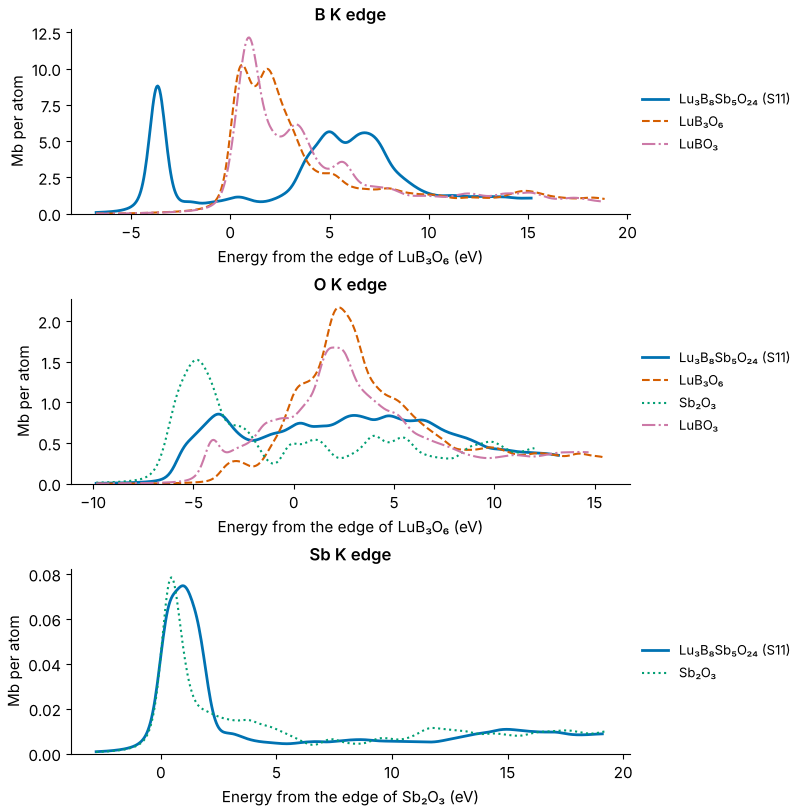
The K edges of a powder of Lu3B8Sb5O24 (S11) and of its competing phases, with a whole core hole, in r²SCAN. Lines are broadened by a Gaussian of 0.7 eV and a Lorentzian of 0.4 eV. The hole's lifetime isn't included, and would blur a heavy element's edge much more.

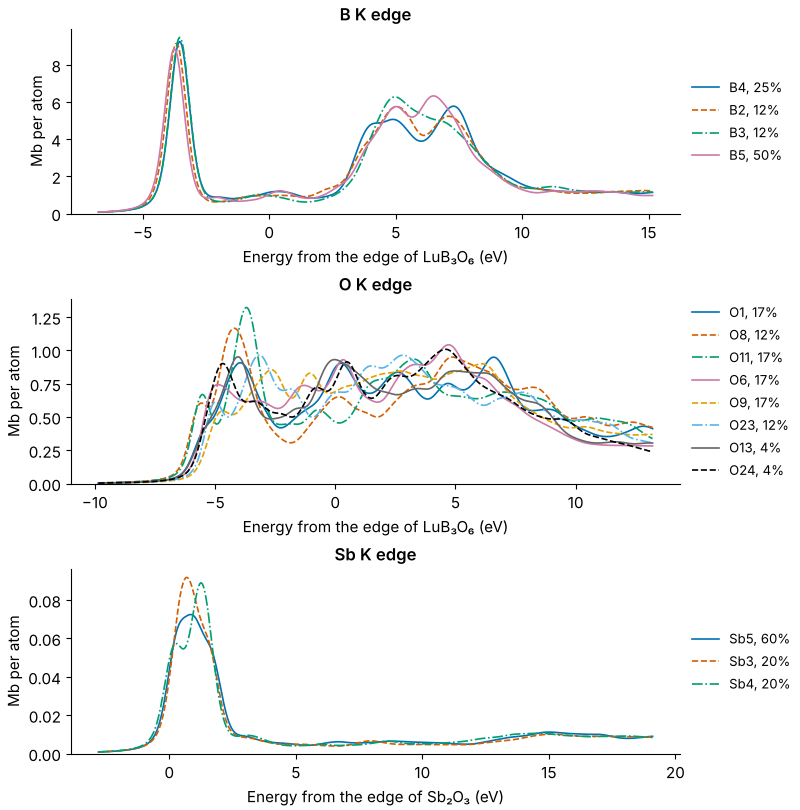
The K edges of single sites of Lu3B8Sb5O24 (S11), each with the share of the element's atoms that it stands for.

Each is the whole time from the start to the converged result. Like runs can differ several times over from one machine to another.

```
```

## Adsorption of small molecules on Lu₃B₈Sb₅O₂₄, polymorph S11

### Set-up

The slabs are cut from polymorph S11, as DFT relaxed it. Its indices are those of the surface energies.

The adsorption energy is E = E_both − E_slab − E_molecule, which is negative where the molecule binds. It bears on how the crystal takes to air, and on its use as a sensor or a catalyst.

The face is (100), on its best cut. It is the upper side of the (100) slab, whose other side differs and isn't searched. It is in a slab of 80 atoms whose surface cell is 8.09 by 8.27 Å at 72.2°, with one molecule in it. The sites are searched in PET-MAD, an open machine-learned potential trained on r²SCAN, with the D3 dispersion correction added. In each try the molecule is turned at random, lowered at a random place until it touches, and relaxed together with 24 of the slab's atoms. Those over 4 Å under the top are held. Water is also started split, as OH and H. A molecule counts as split if its own bonds have changed. After each try the molecule is taken away and the face relaxed again. If that lies over 0.05 eV under the clean face, the molecule has also set off a change of the face, and E_slab is the changed face's energy. A try doesn't count if it gains over 6 eV, if it only swaps an H with the slab, or if the molecule or a piece of it ends over 4.5 Å from the slab.

### The search

PET-MAD returned −655.2006 eV for the clean slab, and the following for the molecules alone.

| Molecule | Energy (eV) | Bonds (Å) |
| --- | --- | --- |
| H₂O | −15.3019 | O–H 0.96, O–H 0.96 |
| CO₂ | −24.7570 | C–O 1.16, C–O 1.16 |
| CO | −16.0395 | O–C 1.13 |
| NH₃ | −20.7768 | N–H 1.01, N–H 1.01, N–H 1.01 |

#### H₂O

The contacts are the shortest distance from each of the molecule's elements to the slab, and name the molecule's atom first. The height is its mean above the face's outermost atom.

| Started | Ended | Energy (eV) | E_slab (eV) | Adsorption energy (eV) | Its bonds (Å) | Closest contacts (Å) | Height (Å) | Face's largest move (Å) | Counts |
| --- | --- | --- | --- | --- | --- | --- | --- | --- | --- |
| whole | whole | −671.3742 | −655.2006 | −0.872 | O–H 0.96, O–H 0.99 | H–O 1.72, O–O 2.69 | 0.88 | 0.12 | yes |
| whole | whole | −671.3741 | −655.2006 | −0.872 | O–H 0.96, O–H 0.99 | H–O 1.72, O–O 2.70 | 0.87 | 0.12 | yes |
| whole | whole | −671.3730 | −655.2006 | −0.870 | O–H 0.96, O–H 0.99 | H–O 1.71, O–O 2.70 | 0.82 | 0.14 | yes |
| whole | whole | −671.3350 | −655.2006 | −0.832 | O–H 0.96, O–H 0.99 | H–O 1.75, O–O 2.73 | 0.80 | 0.15 | yes |
| whole | whole | −671.3343 | −655.2006 | −0.832 | O–H 0.96, O–H 0.99 | H–O 1.78, O–Sb 2.73 | 0.81 | 0.17 | yes |
| split | whole | −671.3116 | −655.2006 | −0.809 | O–H 0.97, O–H 0.98 | H–O 2.03, O–Sb 2.65 | 0.38 | 0.11 | yes |
| whole | whole | −671.2999 | −655.2006 | −0.797 | O–H 0.97, O–H 0.98 | H–O 1.86, O–Sb 2.80 | 0.61 | 0.10 | yes |
| whole | whole | −671.2994 | −655.2006 | −0.797 | O–H 0.97, O–H 0.98 | H–O 1.86, O–Sb 2.78 | 0.61 | 0.10 | yes |
| whole | whole | −671.2897 | −655.2006 | −0.787 | O–H 0.97, O–H 0.97 | H–O 2.04, O–Sb 2.65 | 0.42 | 0.09 | yes |
| whole | whole | −671.2788 | −655.2006 | −0.776 | O–H 0.97, O–H 0.98 | H–O 1.85, O–Sb 2.81 | 0.59 | 0.10 | yes |
| whole | whole | −671.2328 | −655.2006 | −0.730 | O–H 0.96, O–H 0.97 | H–O 1.78, O–O 2.75 | 0.71 | 0.06 | yes |
| split | split | −671.1450 | −655.2006 | −0.642 | O–H 0.97 | H–O 0.98, O–Sb 1.96 | −0.30 | 1.01 | yes |
| split | split | −671.1004 | −655.2006 | −0.598 | O–H 0.96 | H–O 1.02, O–Sb 2.16 | 0.45 | 0.43 | yes |
| split | split | −670.9525 | −655.2006 | −0.450 | O–H 0.96 | H–O 1.01, O–Sb 1.96 | 0.98 | 1.09 | yes |
| whole | whole | −670.9301 | −655.2006 | −0.428 | O–H 0.96, O–H 0.97 | H–O 1.90, O–O 2.74 | 2.25 | 0.09 | yes |
| whole | whole | −670.9128 | −655.2006 | −0.410 | O–H 0.96, O–H 0.97 | H–O 2.02, O–O 2.76 | 2.19 | 0.05 | yes |
| split | split | −670.8385 | −655.2006 | −0.336 | O–H 0.96 | H–O 0.99, O–Sb 2.09 | 0.39 | 0.41 | yes |
| whole | whole | −670.7712 | −655.2006 | −0.269 | O–H 0.96, O–H 0.96 | O–Sb 3.17, H–Sb 3.50 | 3.08 | 0.04 | yes |
| whole | whole | −670.7315 | −655.2006 | −0.229 | O–H 0.96, O–H 0.96 | O–Sb 3.44, H–Sb 3.91 | 3.44 | 0.04 | yes |
| split | split | −670.6786 | −655.2006 | −0.176 | O–H 0.97 | H–O 0.97, O–Sb 2.01 | −0.43 | 0.62 | yes |
| split | split | −670.1164 | −655.2006 | 0.386 | O–H 0.96 | H–O 1.00, O–Sb 1.97 | −0.30 | 0.75 | yes |
| split | split | −669.5249 | −655.2006 | 0.978 | O–H 0.97 | H–O 1.01, O–Sb 1.98 | −1.09 | 0.67 | yes |
| split | split | −668.4220 | −655.2006 | 2.081 | O–H 0.96 | H–Sb 1.68, O–Sb 1.97 | 1.25 | 0.88 | yes |
| split | split | −667.5117 | −655.2006 | 2.991 | O–H 0.96 | H–Sb 1.81, O–Sb 2.03 | 0.59 | 0.40 | yes |
| split | split | −666.5268 | −655.2006 | 3.976 | O–H 1.00 | O–O 1.46, H–O 1.67 | 0.05 | 0.90 | yes |
| split | split | −666.3000 | −655.2006 | 4.203 | none | H–O 1.01, O–O 1.46 | −1.01 | 1.01 | yes |
| split | split | −666.0238 | −655.2006 | 4.479 | O–H 0.97 | H–B 1.26, O–O 2.28 | −0.12 | 0.55 | yes, though still falling |
| split | split | −665.3830 | −655.2006 | 5.119 | O–H 1.02 | O–O 1.48, H–Sb 1.90 | −0.51 | 0.43 | yes |

#### CO₂

| Started | Ended | Energy (eV) | E_slab (eV) | Adsorption energy (eV) | Its bonds (Å) | Closest contacts (Å) | Height (Å) | Face's largest move (Å) | Counts |
| --- | --- | --- | --- | --- | --- | --- | --- | --- | --- |
| whole | whole | −680.7184 | −655.2006 | −0.761 | C–O 1.16, C–O 1.16 | C–O 2.85, O–O 3.00 | 1.22 | 0.05 | yes |
| whole | whole | −680.7182 | −655.2006 | −0.761 | C–O 1.16, C–O 1.16 | C–O 2.86, O–O 3.01 | 1.21 | 0.05 | yes |
| whole | whole | −680.7175 | −655.2006 | −0.760 | C–O 1.16, C–O 1.16 | C–O 2.82, O–O 3.00 | 1.19 | 0.05 | yes |
| whole | whole | −680.7146 | −655.2006 | −0.757 | C–O 1.16, C–O 1.16 | C–O 2.80, O–O 3.01 | 1.21 | 0.04 | yes |
| whole | whole | −680.7019 | −655.2006 | −0.744 | C–O 1.16, C–O 1.16 | C–O 2.88, O–O 2.99 | 1.18 | 0.06 | yes |
| whole | whole | −680.7018 | −655.2006 | −0.744 | C–O 1.16, C–O 1.16 | C–O 2.86, O–O 2.99 | 1.16 | 0.06 | yes |
| whole | whole | −680.7017 | −655.2006 | −0.744 | C–O 1.16, C–O 1.16 | C–O 2.89, O–O 2.97 | 1.19 | 0.06 | yes |
| whole | whole | −680.7002 | −655.2006 | −0.743 | C–O 1.16, C–O 1.16 | C–O 2.90, O–O 2.96 | 1.20 | 0.06 | yes |
| whole | whole | −680.5486 | −655.2006 | −0.591 | C–O 1.16, C–O 1.16 | O–O 2.98, C–O 3.44 | 1.84 | 0.05 | yes |
| whole | whole | −680.4534 | −655.2006 | −0.496 | C–O 1.16, C–O 1.17 | C–O 3.17, O–O 3.24 | 2.81 | 0.03 | yes |
| whole | whole | −680.4026 | −655.2006 | −0.445 | C–O 1.16, C–O 1.16 | O–O 3.81, C–Sb 3.96 | 3.15 | 0.04 | yes |
| whole | whole | −680.3842 | −655.2006 | −0.427 | C–O 1.16, C–O 1.16 | O–Sb 3.84, C–Sb 3.95 | 3.79 | 0.04 | yes |
| whole | whole | −680.3767 | −655.2006 | −0.419 | C–O 1.16, C–O 1.16 | O–Sb 3.77, C–Sb 3.78 | 3.51 | 0.05 | yes |
| whole | whole | −680.3584 | −655.2006 | −0.401 | C–O 1.16, C–O 1.16 | O–Sb 3.58, C–Sb 3.77 | 3.53 | 0.05 | yes |

#### CO

| Started | Ended | Energy (eV) | E_slab (eV) | Adsorption energy (eV) | Its bonds (Å) | Closest contacts (Å) | Height (Å) | Face's largest move (Å) | Counts |
| --- | --- | --- | --- | --- | --- | --- | --- | --- | --- |
| whole | whole | −671.6149 | −655.2006 | −0.375 | O–C 1.13 | C–O 2.92, O–O 3.19 | 1.43 | 0.04 | yes |
| whole | whole | −671.6147 | −655.2006 | −0.375 | O–C 1.13 | C–O 2.93, O–O 3.17 | 1.44 | 0.04 | yes |
| whole | whole | −671.6140 | −655.2006 | −0.374 | O–C 1.13 | C–O 2.93, O–O 3.15 | 1.46 | 0.04 | yes |
| whole | whole | −671.6107 | −655.2006 | −0.371 | O–C 1.13 | C–O 2.96, O–O 3.15 | 1.47 | 0.03 | yes |
| whole | whole | −671.6099 | −655.2006 | −0.370 | O–C 1.13 | C–O 2.95, O–O 3.22 | 1.40 | 0.05 | yes |
| whole | whole | −671.6077 | −655.2006 | −0.368 | O–C 1.13 | C–O 2.97, O–O 3.15 | 1.46 | 0.05 | yes |
| whole | whole | −671.6016 | −655.2006 | −0.362 | O–C 1.13 | C–O 2.95, O–O 3.24 | 1.38 | 0.03 | yes |
| whole | whole | −671.5331 | −655.2006 | −0.293 | O–C 1.13 | O–O 3.11, C–O 3.15 | 1.95 | 0.04 | yes |
| whole | whole | −671.4931 | −655.2006 | −0.253 | O–C 1.13 | C–O 3.02, O–O 3.15 | 2.42 | 0.04 | yes |
| whole | whole | −671.4888 | −655.2006 | −0.249 | O–C 1.13 | C–O 3.01, O–O 3.16 | 2.52 | 0.07 | yes |
| whole | whole | −671.4630 | −655.2006 | −0.223 | O–C 1.13 | C–Sb 3.52, O–Sb 4.29 | 2.96 | 0.03 | yes |
| whole | whole | −671.4543 | −655.2006 | −0.214 | O–C 1.13 | C–O 3.10, O–O 3.61 | 2.40 | 0.02 | yes |
| whole | whole | −671.4265 | −655.2006 | −0.186 | O–C 1.13 | C–O 3.58, O–Sb 4.02 | 3.35 | 0.02 | yes |
| whole | whole | −671.4015 | −655.2006 | −0.161 | O–C 1.13 | C–Sb 3.72, O–Sb 4.18 | 3.58 | 0.03 | yes |

#### NH₃

| Started | Ended | Energy (eV) | E_slab (eV) | Adsorption energy (eV) | Its bonds (Å) | Closest contacts (Å) | Height (Å) | Face's largest move (Å) | Counts |
| --- | --- | --- | --- | --- | --- | --- | --- | --- | --- |
| whole | whole | −676.8662 | −655.2006 | −0.889 | N–H 1.01, N–H 1.01, N–H 1.02 | H–O 2.15, N–Sb 2.53 | 0.89 | 0.10 | yes |
| whole | whole | −676.8660 | −655.2006 | −0.889 | N–H 1.01, N–H 1.01, N–H 1.02 | H–O 2.13, N–Sb 2.52 | 0.87 | 0.09 | yes |
| whole | whole | −676.8657 | −655.2006 | −0.888 | N–H 1.01, N–H 1.01, N–H 1.02 | H–O 2.14, N–Sb 2.53 | 0.85 | 0.11 | yes |
| whole | whole | −676.8657 | −655.2006 | −0.888 | N–H 1.01, N–H 1.01, N–H 1.02 | H–O 2.13, N–Sb 2.53 | 0.85 | 0.11 | yes |
| whole | whole | −676.8650 | −655.2006 | −0.888 | N–H 1.01, N–H 1.01, N–H 1.02 | H–O 2.13, N–Sb 2.53 | 0.90 | 0.11 | yes |
| whole | whole | −676.8380 | −655.2006 | −0.861 | N–H 1.01, N–H 1.01, N–H 1.02 | H–O 2.12, N–Sb 2.54 | 0.90 | 0.11 | yes |
| whole | whole | −676.8367 | −655.2006 | −0.859 | N–H 1.01, N–H 1.01, N–H 1.02 | H–O 2.16, N–Sb 2.53 | 0.89 | 0.09 | yes |
| whole | whole | −676.8335 | −655.2006 | −0.856 | N–H 1.01, N–H 1.01, N–H 1.03 | H–O 2.07, N–Sb 2.50 | 1.27 | 0.17 | yes |
| whole | whole | −676.7787 | −655.2006 | −0.801 | N–H 1.01, N–H 1.01, N–H 1.03 | H–O 1.96, N–Sb 2.57 | 1.18 | 0.13 | yes |
| whole | whole | −676.7760 | −655.2006 | −0.799 | N–H 1.01, N–H 1.01, N–H 1.03 | H–O 1.99, N–Sb 2.56 | 1.20 | 0.11 | yes |
| whole | whole | −676.7744 | −655.2006 | −0.797 | N–H 1.01, N–H 1.01, N–H 1.03 | H–O 1.93, N–Sb 2.60 | 1.10 | 0.13 | yes |
| whole | whole | −676.7689 | −655.2006 | −0.792 | N–H 1.01, N–H 1.02, N–H 1.03 | H–O 1.92, N–Sb 2.61 | 1.07 | 0.12 | yes |
| whole | whole | −676.3518 | −655.2006 | −0.374 | N–H 1.01, N–H 1.01, N–H 1.02 | H–O 2.61, N–Sb 2.83 | 2.38 | 0.06 | yes, though still falling |
| whole | whole | −676.1902 | −655.2006 | −0.213 | N–H 1.01, N–H 1.01, N–H 1.01 | N–Sb 3.35, H–Sb 3.61 | 3.57 | 0.04 | yes |

For the most strongly bound try, NH₃, E = −676.8662 − (−655.2006) − (−20.7768) = −0.889 eV.

### The check in DFT

These lowest tries are run as they are in r²SCAN+rVV10, with a dipole correction, a 600 eV cutoff and a 2×2×1 mesh. Forces remain, since DFT relaxes nothing here and the held atoms never moved. For the clean slab VASP printed:

```
       N       E                     dE             d eps       ncg     rms          rms(c)
DAV:   1    -0.106446493111E+04   -0.10645E+04   -0.14230E+01  5496   0.233E+01    0.283E+00
DAV:   2    -0.106458266683E+04   -0.11774E+00   -0.23763E+00  5632   0.149E+01    0.172E+00
DAV:   3    -0.106460550276E+04   -0.22836E-01   -0.56594E-01  5552   0.894E+00    0.100E+00
DAV:   4    -0.106464440889E+04   -0.38906E-01   -0.41353E-01  5864   0.433E+00    0.591E-01
DAV:   5    -0.106466322471E+04   -0.18816E-01   -0.20296E-01  5608   0.306E+00    0.482E-01
DAV:   6    -0.106467180504E+04   -0.85803E-02   -0.88447E-02  5344   0.202E+00    0.315E-01
DAV:   7    -0.106467507281E+04   -0.32678E-02   -0.32805E-02  5392   0.196E+00    0.165E-01
DAV:   8    -0.106467842053E+04   -0.33477E-02   -0.32466E-02  5112   0.103E+00    0.146E-01
DAV:   9    -0.106468007834E+04   -0.16578E-02   -0.13004E-02  4216   0.815E-01    0.840E-02
DAV:  10    -0.106468105172E+04   -0.97338E-03   -0.84443E-03  3896   0.612E-01    0.674E-02
DAV:  11    -0.106468194661E+04   -0.89489E-03   -0.90495E-03  4288   0.345E-01    0.529E-02
DAV:  12    -0.106468235583E+04   -0.40922E-03   -0.38334E-03  4192   0.231E-01    0.852E-02
DAV:  13    -0.106468234864E+04    0.71986E-05   -0.25460E-04  2944   0.228E-01
   1 F= -.10646823E+04 E0= -.10646823E+04  d E =-.139342E-14

  FREE ENERGIE OF THE ION-ELECTRON SYSTEM (eV)
  ---------------------------------------------------
  free  energy   TOTEN  =     -1064.68234864 eV

  energy  without entropy=    -1064.68234864  energy(sigma->0) =    -1064.68234864

 dipolmoment           0.000000      0.000000     -0.611439 electrons x Angstroem
```

With NH₃:

```
       N       E                     dE             d eps       ncg     rms          rms(c)
DAV:   1    -0.108541863030E+04   -0.10854E+04   -0.14330E+01  5584   0.230E+01    0.282E+00
DAV:   2    -0.108554921723E+04   -0.13059E+00   -0.25319E+00  5768   0.148E+01    0.176E+00
DAV:   3    -0.108556847499E+04   -0.19258E-01   -0.57240E-01  5672   0.867E+00    0.101E+00
DAV:   4    -0.108561025931E+04   -0.41784E-01   -0.44455E-01  6064   0.424E+00    0.597E-01
DAV:   5    -0.108562771626E+04   -0.17457E-01   -0.20131E-01  5696   0.291E+00    0.533E-01
DAV:   6    -0.108563492455E+04   -0.72083E-02   -0.78347E-02  5440   0.183E+00    0.389E-01
DAV:   7    -0.108563857051E+04   -0.36460E-02   -0.32646E-02  5648   0.174E+00    0.181E-01
DAV:   8    -0.108564151880E+04   -0.29483E-02   -0.27936E-02  5104   0.109E+00    0.114E-01
DAV:   9    -0.108564282036E+04   -0.13016E-02   -0.10647E-02  4472   0.708E-01    0.760E-02
DAV:  10    -0.108564398622E+04   -0.11659E-02   -0.10510E-02  4152   0.498E-01    0.813E-02
DAV:  11    -0.108564453428E+04   -0.54806E-03   -0.50345E-03  4168   0.361E-01    0.362E-02
DAV:  12    -0.108564500010E+04   -0.46582E-03   -0.39581E-03  4240   0.242E-01    0.583E-02
DAV:  13    -0.108564517840E+04   -0.17830E-03   -0.12345E-03  3752   0.170E-01    0.453E-02
DAV:  14    -0.108564523336E+04   -0.54966E-04   -0.23823E-04  2928   0.142E-01
   1 F= -.10856452E+04 E0= -.10856452E+04  d E =-.666338E-57

  FREE ENERGIE OF THE ION-ELECTRON SYSTEM (eV)
  ---------------------------------------------------
  free  energy   TOTEN  =     -1085.64523336 eV

  energy  without entropy=    -1085.64523336  energy(sigma->0) =    -1085.64523336

 dipolmoment           0.000000      0.000000     -0.888820 electrons x Angstroem

 POSITION                                       TOTAL-FORCE (eV/Angst)
 -----------------------------------------------------------------------------------
      1.65676      1.52123     24.01750        -0.012179     -0.013290      0.015334
      1.18953      1.55315     22.43492        -0.083608      0.014884     -0.123612
      2.16614      0.33959     22.98491        -0.010355     -0.076415     -0.062093
      6.30910      1.53613      9.76980        -0.218244      0.171600     -0.104967
      7.77988      5.51264      9.59392        -0.043255      0.101717     -0.101867
      3.63851      5.55590      9.65076        -0.000761      0.035532      0.015581
      2.40226      1.51573      9.57407        -0.103778      0.068503     -0.034195
      3.37124      2.25962     13.04156         0.392922      0.239545     -0.444113
      4.60893      6.22267     13.05198         0.486512     -1.092478     -0.590902
      8.87769      6.30926     13.09761         0.356370     -0.026336     -0.043422
      7.65545      2.28269     13.19059         0.266950      0.114173     -0.811816
      8.90496      3.25004     17.04130         0.460346     -0.236272     -0.321243
     10.21074      7.22377     17.10566        -0.069520      0.142270     -0.559574
      6.16151      7.25502     17.14370         0.282029      0.225753     -0.234111
      4.90706      3.25035     17.15189        -0.029141     -0.089552     -0.647432
      5.86427      4.08707     20.48226         0.046982      0.184564     -0.194616
      4.72867      0.11534     20.60462        -0.062064      0.026090     -0.230589
      0.63860      0.18781     20.46105         0.198064      0.174721     -0.157285
      2.02676      4.01987     20.69871        -0.091754      0.124575     -0.250474
      1.95840      1.32882     23.06958         0.053050      0.079647      0.130467
      7.40714      6.06263      8.37755        -0.030290      0.060246      0.058942
      2.05332      2.06560      8.35155        -0.067801      0.088291      0.013343
      4.87996      5.42604      9.00398        -0.086416      0.125180     -0.078960
      5.41195      2.47976      9.45821         0.113791     -0.065593      0.036961
      7.62339      1.53221      9.22752         0.052905      0.051701     -0.090674
      2.89464      6.64062      9.48865         0.028440     -0.038446      0.033919
      8.55883      4.31301      9.52189        -0.015947     -0.045783     -0.067968
      3.22972      0.35765      9.55458         0.005592     -0.002906     -0.039398
      6.16770      0.56726     10.70985         0.004203     -0.041131      0.049365
      3.36680      4.49232     10.52193         0.004796     -0.016533     -0.018714
      7.48715      5.94664     10.81592         0.065602      0.028959      0.047585
      1.90003      1.88748     10.76227        -0.008517     -0.025325      0.054767
      4.66491      6.99250     11.93494        -0.014022      0.006163      0.158392
      7.60636      2.93473     12.02252         0.075581     -0.115457      0.206865
      4.45633      2.27608     12.17411        -0.106139     -0.029225      0.100321
      9.94281      6.28059     12.26403        -0.080336     -0.018126      0.112030
      4.98861      4.88917     13.06163        -0.192881      0.683591      0.671141
      8.27755      1.02867     13.21035         0.191532     -0.061581      0.601967
      2.53376      3.25880     13.30118        -0.234701      0.106147      0.287243
      8.06730      7.36128     13.38192        -0.110148      0.099706      0.449855
      3.18575      0.99236     13.57147        -0.148033     -0.084404      0.488670
      8.57714      5.03625     13.62711        -0.311549     -0.084825      0.418632
      4.28059      6.71248     14.32153        -0.265731      0.409710      0.775725
      7.19136      2.75742     14.39652        -0.139691      0.149136      0.522694
      9.86935      7.77509     15.86750        -0.001222     -0.121133      0.288244
      4.66868      3.89055     15.93709         0.018884     -0.140106      0.532522
      7.35286      7.12458     16.44367        -0.187215     -0.213110      0.457855
      8.03145      4.17630     16.52589         0.343306      0.026281      1.171446
      2.15035      3.26288     16.65182        -0.294395     -0.231556      0.461792
      2.84885      0.45230     16.96596         0.195018     -0.141669      0.480464
      2.96397      6.09550     17.05602         0.024321      0.191710      0.519644
      5.73071      2.12933     17.12044        -0.070005      0.186014      0.308903
      8.61407      2.39301     18.04313         0.003845     -0.091981      0.186267
      5.92545      6.23475     18.07504         0.017564     -0.100139      0.056899
      9.81412      7.67431     18.30055        -0.015770     -0.010749      0.225627
      4.32761      3.60819     18.32016        -0.021870      0.078598      0.314421
      4.59567      0.75562     19.44388         0.027184     -0.104578      0.184407
      1.92658      4.61705     19.50375         0.076202     -0.110084      0.236500
      6.98902      4.06968     19.62913        -0.029626      0.000888      0.158112
      1.72421      0.17034     19.65025        -0.108669     -0.009984      0.235667
      7.95547      6.72717     20.61421         0.043264      0.022430      0.321807
      2.72580      2.80451     20.75112         0.227489     -0.029267      0.413977
      5.10083      5.13596     20.73142         0.096800     -0.193498      0.275074
      7.91823      1.19311     20.80945         0.105664     -0.176489      0.259146
      5.61441      2.80581     20.94716        -0.234133     -0.116383      0.394438
      2.85888      6.75944     20.96786        -0.166351     -0.089642      0.222776
      4.38218      0.55628     21.85618        -0.084784      0.243965      0.191485
      1.53348      4.54119     21.88741        -0.045240      0.018903      0.103282
      5.67544      6.92563      8.02501         0.139545     -0.165184      0.209977
      8.38652      2.93296      8.08262         0.146532     -0.157608      0.232741
      5.29586      3.86947     11.14404         0.007388     -0.027486     -0.270155
      1.52553      0.76933     14.77524        -0.159772     -0.098015     -0.980693
      6.99350      4.70528     14.88562        -0.755512      0.171943     -1.780146
      5.60347      0.80319     15.39422         0.136332     -0.002379     -0.933059
      2.92318      4.75520     15.45765         0.229674      0.104284     -1.287222
      7.87745      5.60556     18.65561        -0.078934     -0.058919     -0.580548
      4.04950      2.48251     22.24043         0.074597     -0.180275     -0.622973
      9.35698      6.48556     22.07488         0.046016      0.001506     -0.231935
      0.22835      0.14724     11.11175         0.078830      0.029776     -0.134838
      4.25154      0.02074     11.64799        -0.090140     -0.095778     -0.246363
      1.39336      4.10916     11.62701        -0.020115     -0.061001     -0.211073
      2.69189      1.90006     18.58883        -0.006118      0.090011     -0.352741
      6.72227      1.78635     19.09839        -0.066676      0.158292     -0.427825
      3.90411      5.80749     19.09741        -0.150712      0.053688     -0.425678
 -----------------------------------------------------------------------------------
    total drift:                               -0.071324     -0.072595      0.028086
```

For NH₃ alone:

```
  FREE ENERGIE OF THE ION-ELECTRON SYSTEM (eV)
  ---------------------------------------------------
  free  energy   TOTEN  =       -20.19720939 eV

  energy  without entropy=      -20.19720939  energy(sigma->0) =      -20.19720939
```

So E = −1085.6452 − (−1064.6823) − (−20.1972) = −0.766 eV, against PET-MAD's −0.889. The largest force on the molecule's atoms is 0.16 eV/Å.

With H₂O:

```
       N       E                     dE             d eps       ncg     rms          rms(c)
DAV:   1    -0.108033650042E+04   -0.10803E+04   -0.14505E+01  5592   0.229E+01    0.285E+00
DAV:   2    -0.108044831438E+04   -0.11181E+00   -0.23463E+00  5752   0.143E+01    0.176E+00
DAV:   3    -0.108046285734E+04   -0.14543E-01   -0.51632E-01  5592   0.881E+00    0.987E-01
DAV:   4    -0.108050424428E+04   -0.41387E-01   -0.43258E-01  6040   0.404E+00    0.608E-01
DAV:   5    -0.108052102731E+04   -0.16783E-01   -0.19264E-01  5712   0.289E+00    0.539E-01
DAV:   6    -0.108052821836E+04   -0.71911E-02   -0.77186E-02  5392   0.176E+00    0.397E-01
DAV:   7    -0.108053196043E+04   -0.37421E-02   -0.33787E-02  5656   0.176E+00    0.178E-01
DAV:   8    -0.108053444947E+04   -0.24890E-02   -0.24495E-02  5112   0.118E+00    0.120E-01
DAV:   9    -0.108053583739E+04   -0.13879E-02   -0.12079E-02  4504   0.768E-01    0.803E-02
DAV:  10    -0.108053711838E+04   -0.12810E-02   -0.11826E-02  4400   0.510E-01    0.876E-02
DAV:  11    -0.108053766237E+04   -0.54399E-03   -0.43730E-03  4192   0.450E-01    0.439E-02
DAV:  12    -0.108053815874E+04   -0.49637E-03   -0.44890E-03  4224   0.227E-01    0.347E-02
DAV:  13    -0.108053840963E+04   -0.25088E-03   -0.15391E-03  3816   0.190E-01    0.493E-02
DAV:  14    -0.108053849937E+04   -0.89746E-04   -0.36636E-04  3328   0.145E-01    0.286E-02
DAV:  15    -0.108053853894E+04   -0.39568E-04   -0.83729E-05  2584   0.149E-01
   1 F= -.10805385E+04 E0= -.10805385E+04  d E =-.197817E-23

  FREE ENERGIE OF THE ION-ELECTRON SYSTEM (eV)
  ---------------------------------------------------
  free  energy   TOTEN  =     -1080.53853894 eV

  energy  without entropy=    -1080.53853894  energy(sigma->0) =    -1080.53853894

 dipolmoment           0.000000      0.000000     -0.677116 electrons x Angstroem

 POSITION                                       TOTAL-FORCE (eV/Angst)
 -----------------------------------------------------------------------------------
      7.23578      2.18066     23.78110         0.004959      0.045426     -0.018728
      7.17503      1.62307     22.33204         0.096731     -0.034868     -0.160375
      6.30910      1.53613      9.76980        -0.219124      0.172123     -0.104906
      7.77988      5.51264      9.59392        -0.043734      0.100941     -0.101600
      3.63851      5.55590      9.65076        -0.001353      0.035008      0.016894
      2.40226      1.51573      9.57407        -0.104332      0.068186     -0.033391
      3.37124      2.25962     13.04156         0.388698      0.241259     -0.440920
      4.60893      6.22267     13.05198         0.483156     -1.091246     -0.582786
      8.87769      6.30926     13.09761         0.360520     -0.033761     -0.045656
      7.65545      2.28269     13.19059         0.270642      0.106724     -0.816602
      8.90496      3.25004     17.04130         0.561568     -0.224134     -0.333989
     10.21074      7.22377     17.10566         0.002526      0.048603     -0.687797
      6.16151      7.25502     17.14370         0.134360      0.390444     -0.251557
      4.90706      3.25035     17.15189        -0.123888     -0.036204     -0.584565
      5.86902      4.11097     20.42498         0.065500      0.186634     -0.172320
      4.70546      0.08034     20.58170        -0.020531      0.045362     -0.223128
      0.60874      0.18908     20.51487         0.178622      0.211957     -0.143619
      2.05024      3.94869     20.72786        -0.095095      0.142152     -0.205507
      7.40714      6.06263      8.37755        -0.029088      0.058881      0.060150
      2.05332      2.06560      8.35155        -0.066698      0.087512      0.013314
      4.87996      5.42604      9.00398        -0.087542      0.124296     -0.078020
      5.41195      2.47976      9.45821         0.113917     -0.067939      0.033890
      7.62339      1.53221      9.22752         0.051665      0.050669     -0.087981
      2.89464      6.64062      9.48865         0.027839     -0.039453      0.034615
      8.55883      4.31301      9.52189        -0.017290     -0.044792     -0.066911
      3.22972      0.35765      9.55458         0.004223     -0.002211     -0.038129
      6.16770      0.56726     10.70985         0.004703     -0.041394      0.050006
      3.36680      4.49232     10.52193         0.003502     -0.016223     -0.018620
      7.48715      5.94664     10.81592         0.065535      0.027039      0.047876
      1.90003      1.88748     10.76227        -0.009678     -0.026172      0.055871
      4.66491      6.99250     11.93494        -0.015779      0.006051      0.158234
      7.60636      2.93473     12.02252         0.074810     -0.113450      0.209161
      4.45633      2.27608     12.17411        -0.105477     -0.029600      0.101592
      9.94281      6.28059     12.26403        -0.083716     -0.016507      0.114237
      4.98861      4.88917     13.06163        -0.190787      0.681704      0.670793
      8.27755      1.02867     13.21035         0.177628     -0.059591      0.591075
      2.53376      3.25880     13.30118        -0.234436      0.106444      0.285923
      8.06730      7.36128     13.38192        -0.108129      0.104149      0.462039
      3.18575      0.99236     13.57147        -0.143161     -0.083785      0.490800
      8.57714      5.03625     13.62711        -0.311924     -0.082990      0.418146
      4.28059      6.71248     14.32153        -0.263136      0.408269      0.769620
      7.19136      2.75742     14.39652        -0.149338      0.145073      0.528197
      9.86935      7.77509     15.86750        -0.012629     -0.117224      0.342580
      4.66868      3.89055     15.93709         0.036185     -0.149430      0.520929
      7.35286      7.12458     16.44367        -0.144998     -0.252433      0.477276
      8.03145      4.17630     16.52589         0.300269      0.029531      1.139044
      2.15035      3.26288     16.65182        -0.325671     -0.216992      0.471043
      2.84885      0.45230     16.96596         0.174949     -0.090535      0.617798
      2.96397      6.09550     17.05602         0.011671      0.209095      0.547869
      5.73071      2.12933     17.12044        -0.064119      0.144114      0.138869
      8.61407      2.39301     18.04313         0.011009     -0.150315      0.122857
      5.92545      6.23475     18.07504         0.048264     -0.105812      0.111299
      9.81601      7.66780     18.30199        -0.029198     -0.028327      0.201720
      4.32976      3.60640     18.32048         0.007357      0.060351      0.294535
      4.59889      0.73500     19.42326         0.011974     -0.108345      0.171326
      1.98010      4.52679     19.51758         0.054887     -0.092707      0.234732
      6.97763      4.07653     19.57265        -0.049048     -0.024295      0.160461
      1.68028      0.17262     19.68316        -0.048948     -0.018711      0.220802
      7.90828      6.68541     20.60123         0.063153      0.014572      0.302059
      2.76471      2.74283     20.82354         0.120767     -0.090491      0.305090
      5.09919      5.13603     20.72059         0.093938     -0.165906      0.222173
      7.87901      1.20920     20.82210         0.083229     -0.146397      0.294703
      5.64215      2.81694     20.89585        -0.183518     -0.077815      0.329722
      2.79116      6.75887     20.98733        -0.156598     -0.099876      0.253052
      4.36917      0.53890     21.82919        -0.112794      0.086749      0.187763
      1.49201      4.48040     21.87988        -0.025085      0.043381      0.120162
      6.68367      1.65818     23.19346        -0.068921      0.036470      0.117785
      5.67544      6.92563      8.02501         0.138843     -0.165440      0.200608
      8.38652      2.93296      8.08262         0.144980     -0.158142      0.230057
      5.29586      3.86947     11.14404         0.008199     -0.025628     -0.269098
      1.52553      0.76933     14.77524        -0.127266     -0.086196     -0.940426
      6.99350      4.70528     14.88562        -0.762711      0.157708     -1.789095
      5.60347      0.80319     15.39422         0.103914      0.023732     -0.999996
      2.92318      4.75520     15.45765         0.226289      0.048762     -1.255105
      7.86882      5.62061     18.63395        -0.025380     -0.076237     -0.562041
      4.21989      2.45785     22.22061         0.094707     -0.066222     -0.416969
      9.29547      6.41249     22.10481         0.043535     -0.056097     -0.259376
      0.22835      0.14724     11.11175         0.079089      0.033010     -0.132442
      4.25154      0.02074     11.64799        -0.094831     -0.094407     -0.249754
      1.39336      4.10916     11.62701        -0.020240     -0.063340     -0.207827
      2.68520      1.90513     18.62199        -0.012383      0.063931     -0.379905
      6.73015      1.77122     19.06216        -0.092199      0.182032     -0.380569
      3.86719      5.81649     19.11384        -0.147541      0.043296     -0.409034
 -----------------------------------------------------------------------------------
    total drift:                               -0.009896     -0.049200     -0.069020
```

For H₂O alone:

```
  FREE ENERGIE OF THE ION-ELECTRON SYSTEM (eV)
  ---------------------------------------------------
  free  energy   TOTEN  =       -15.06444121 eV

  energy  without entropy=      -15.06444121  energy(sigma->0) =      -15.06444121
```

So E = −1080.5385 − (−1064.6823) − (−15.0644) = −0.792 eV, against PET-MAD's −0.872. The largest force on the molecule's atoms is 0.19 eV/Å.

With CO₂:

```
       N       E                     dE             d eps       ncg     rms          rms(c)
DAV:   1    -0.109011312675E+04   -0.10901E+04   -0.14415E+01  5640   0.233E+01    0.292E+00
DAV:   2    -0.109023244123E+04   -0.11931E+00   -0.25315E+00  5752   0.152E+01    0.175E+00
DAV:   3    -0.109025565321E+04   -0.23212E-01   -0.58910E-01  5680   0.922E+00    0.102E+00
DAV:   4    -0.109030102124E+04   -0.45368E-01   -0.48381E-01  6056   0.446E+00    0.670E-01
DAV:   5    -0.109032101906E+04   -0.19998E-01   -0.21877E-01  5720   0.317E+00    0.523E-01
DAV:   6    -0.109033066303E+04   -0.96440E-02   -0.10030E-01  5440   0.208E+00    0.370E-01
DAV:   7    -0.109033514194E+04   -0.44789E-02   -0.42504E-02  5608   0.179E+00    0.141E-01
DAV:   8    -0.109033835276E+04   -0.32108E-02   -0.31838E-02  5048   0.103E+00    0.151E-01
DAV:   9    -0.109034005511E+04   -0.17023E-02   -0.15436E-02  4136   0.688E-01    0.102E-01
DAV:  10    -0.109034152178E+04   -0.14667E-02   -0.12508E-02  4512   0.463E-01    0.840E-02
DAV:  11    -0.109034201694E+04   -0.49515E-03   -0.32396E-03  4096   0.464E-01    0.309E-02
DAV:  12    -0.109034243289E+04   -0.41596E-03   -0.35348E-03  4008   0.265E-01    0.420E-02
DAV:  13    -0.109034263832E+04   -0.20543E-03   -0.14205E-03  3784   0.210E-01    0.361E-02
DAV:  14    -0.109034275533E+04   -0.11701E-03   -0.94043E-04  3696   0.126E-01    0.405E-02
DAV:  15    -0.109034275865E+04   -0.33180E-05   -0.13280E-04  2760   0.115E-01
   1 F= -.10903428E+04 E0= -.10903428E+04  d E =-.298155E-21

  FREE ENERGIE OF THE ION-ELECTRON SYSTEM (eV)
  ---------------------------------------------------
  free  energy   TOTEN  =     -1090.34275865 eV

  energy  without entropy=    -1090.34275865  energy(sigma->0) =    -1090.34275865

 dipolmoment           0.000000      0.000000     -0.629431 electrons x Angstroem

 POSITION                                       TOTAL-FORCE (eV/Angst)
 -----------------------------------------------------------------------------------
      6.30910      1.53613      9.76980        -0.218896      0.170464     -0.105425
      7.77988      5.51264      9.59392        -0.043395      0.101058     -0.101224
      3.63851      5.55590      9.65076        -0.001644      0.035009      0.015461
      2.40226      1.51573      9.57407        -0.103710      0.067497     -0.034196
      3.37124      2.25962     13.04156         0.392876      0.239802     -0.444403
      4.60893      6.22267     13.05198         0.486327     -1.093887     -0.591301
      8.87769      6.30926     13.09761         0.356255     -0.029920     -0.045636
      7.65545      2.28269     13.19059         0.267167      0.113101     -0.813271
      8.90496      3.25004     17.04130         0.496895     -0.184606     -0.360770
     10.21074      7.22377     17.10566        -0.056918      0.081625     -0.688852
      6.16151      7.25502     17.14370         0.249206      0.278612     -0.263897
      4.90706      3.25035     17.15189        -0.060129     -0.089893     -0.578263
      5.87206      4.11467     20.46833         0.081150      0.169438     -0.179056
      4.70908      0.11832     20.60156        -0.051621      0.018989     -0.183400
      0.62063      0.19646     20.49373         0.193981      0.160242     -0.118324
      2.01918      4.00479     20.70745        -0.080126      0.110814     -0.244117
      8.34341      2.29451     23.38750        -0.021003     -0.006991     -0.173365
      7.40714      6.06263      8.37755        -0.030030      0.059325      0.058927
      2.05332      2.06560      8.35155        -0.067209      0.087642      0.012980
      4.87996      5.42604      9.00398        -0.086662      0.123910     -0.079692
      5.41195      2.47976      9.45821         0.113744     -0.066950      0.034365
      7.62339      1.53221      9.22752         0.052653      0.050444     -0.091080
      2.89464      6.64062      9.48865         0.028033     -0.039317      0.034214
      8.55883      4.31301      9.52189        -0.015857     -0.045979     -0.067572
      3.22972      0.35765      9.55458         0.004962     -0.002967     -0.039395
      6.16770      0.56726     10.70985         0.003837     -0.043347      0.048668
      3.36680      4.49232     10.52193         0.002667     -0.017405     -0.019544
      7.48715      5.94664     10.81592         0.065531      0.027702      0.046547
      1.90003      1.88748     10.76227        -0.009402     -0.025127      0.057238
      4.66491      6.99250     11.93494        -0.013821      0.006428      0.158345
      7.60636      2.93473     12.02252         0.076849     -0.115066      0.205419
      4.45633      2.27608     12.17411        -0.107351     -0.030469      0.100479
      9.94281      6.28059     12.26403        -0.080233     -0.019217      0.109775
      4.98861      4.88917     13.06163        -0.193366      0.682549      0.669634
      8.27755      1.02867     13.21035         0.189101     -0.061734      0.599612
      2.53376      3.25880     13.30118        -0.235186      0.107445      0.287155
      8.06730      7.36128     13.38192        -0.108701      0.097750      0.449147
      3.18575      0.99236     13.57147        -0.148252     -0.084907      0.489373
      8.57714      5.03625     13.62711        -0.309477     -0.085354      0.415789
      4.28059      6.71248     14.32153        -0.264703      0.409947      0.774727
      7.19136      2.75742     14.39652        -0.141723      0.144999      0.522586
      9.86935      7.77509     15.86750         0.007716     -0.120163      0.316786
      4.66868      3.89055     15.93709         0.012997     -0.137138      0.530587
      7.35286      7.12458     16.44367        -0.173231     -0.233632      0.487073
      8.03145      4.17630     16.52589         0.339329      0.033657      1.191423
      2.15035      3.26288     16.65182        -0.311387     -0.237033      0.479710
      2.84885      0.45230     16.96596         0.176220     -0.111363      0.571314
      2.96397      6.09550     17.05602         0.024418      0.203839      0.530069
      5.73071      2.12933     17.12044        -0.059961      0.149713      0.231304
      8.61407      2.39301     18.04313        -0.026474     -0.121582      0.197391
      5.92545      6.23475     18.07504         0.041814     -0.096624      0.148602
      9.81264      7.66782     18.30046        -0.051332      0.004586      0.251714
      4.33125      3.60731     18.32261        -0.024361      0.086128      0.332495
      4.59321      0.76962     19.44409         0.016956     -0.143268      0.183795
      1.94538      4.57933     19.49982         0.051821     -0.102008      0.291645
      6.99130      4.07873     19.62688        -0.043912     -0.009613      0.167243
      1.70120      0.18151     19.66983        -0.074702     -0.003850      0.236581
      7.92197      6.72814     20.62157         0.054507      0.012157      0.301485
      2.72112      2.78421     20.78935         0.078330     -0.036016      0.287477
      5.08853      5.13972     20.72557         0.119051     -0.197881      0.295421
      7.86915      1.18429     20.80951         0.084330     -0.159846      0.316304
      5.63081      2.82624     20.94944        -0.126641     -0.089622      0.280214
      2.82677      6.75642     20.96828        -0.122206     -0.116232      0.213073
      4.35965      0.57946     21.84955        -0.074403      0.072281      0.176635
      1.49652      4.53517     21.87514        -0.028199     -0.024962      0.120512
      1.23777      1.67710     23.38788         0.109817     -0.026258      0.056166
      7.35749      2.90268     23.44828        -0.062376      0.026277      0.043847
      5.67544      6.92563      8.02501         0.139460     -0.164174      0.208503
      8.38652      2.93296      8.08262         0.146512     -0.157858      0.236398
      5.29586      3.86947     11.14404         0.011410     -0.025635     -0.272466
      1.52553      0.76933     14.77524        -0.149413     -0.093694     -0.977531
      6.99350      4.70528     14.88562        -0.752062      0.164095     -1.767847
      5.60347      0.80319     15.39422         0.122647      0.030162     -0.944861
      2.92318      4.75520     15.45765         0.234272      0.068248     -1.268610
      7.87716      5.61833     18.66149        -0.091356     -0.020678     -0.672151
      4.12709      2.50311     22.18711         0.057016     -0.027315     -0.317709
      9.33815      6.47785     22.08826         0.014768      0.092109     -0.237520
      0.22835      0.14724     11.11175         0.077533      0.030240     -0.136242
      4.25154      0.02074     11.64799        -0.092106     -0.096541     -0.249858
      1.39336      4.10916     11.62701        -0.021422     -0.061106     -0.211207
      2.68472      1.89920     18.60608        -0.002556      0.096045     -0.476925
      6.73076      1.77867     19.08911        -0.106215      0.185167     -0.514073
      3.88532      5.82470     19.10541        -0.138425      0.057733     -0.504429
 -----------------------------------------------------------------------------------
    total drift:                               -0.061594     -0.003384      0.059376
```

For CO₂ alone:

```
  FREE ENERGIE OF THE ION-ELECTRON SYSTEM (eV)
  ---------------------------------------------------
  free  energy   TOTEN  =       -25.19075556 eV

  energy  without entropy=      -25.19075556  energy(sigma->0) =      -25.19075556
```

So E = −1090.3428 − (−1064.6823) − (−25.1908) = −0.470 eV, against PET-MAD's −0.761. The largest force on the molecule's atoms is 0.17 eV/Å.

With H₂O, split:

```
       N       E                     dE             d eps       ncg     rms          rms(c)
DAV:   1    -0.108014610340E+04   -0.10801E+04   -0.14394E+01  5664   0.228E+01    0.284E+00
DAV:   2    -0.108024874146E+04   -0.10264E+00   -0.22824E+00  5736   0.144E+01    0.175E+00
DAV:   3    -0.108026661881E+04   -0.17877E-01   -0.54541E-01  5560   0.949E+00    0.101E+00
DAV:   4    -0.108030834587E+04   -0.41727E-01   -0.43699E-01  6104   0.431E+00    0.599E-01
DAV:   5    -0.108032702800E+04   -0.18682E-01   -0.21055E-01  5584   0.294E+00    0.546E-01
DAV:   6    -0.108033432918E+04   -0.73012E-02   -0.80141E-02  5424   0.171E+00    0.380E-01
DAV:   7    -0.108033823150E+04   -0.39023E-02   -0.34170E-02  5544   0.166E+00    0.173E-01
DAV:   8    -0.108034102730E+04   -0.27958E-02   -0.26911E-02  5272   0.109E+00    0.119E-01
DAV:   9    -0.108034263825E+04   -0.16109E-02   -0.13100E-02  4864   0.596E-01    0.806E-02
DAV:  10    -0.108034353279E+04   -0.89454E-03   -0.74989E-03  4112   0.473E-01    0.769E-02
DAV:  11    -0.108034386955E+04   -0.33676E-03   -0.27666E-03  3952   0.388E-01    0.261E-02
DAV:  12    -0.108034421219E+04   -0.34265E-03   -0.31247E-03  4056   0.254E-01    0.519E-02
DAV:  13    -0.108034440796E+04   -0.19577E-03   -0.16503E-03  3816   0.167E-01    0.392E-02
DAV:  14    -0.108034441575E+04   -0.77856E-05   -0.27808E-04  2952   0.135E-01
   1 F= -.10803444E+04 E0= -.10803444E+04  d E =-.379513E-14

  FREE ENERGIE OF THE ION-ELECTRON SYSTEM (eV)
  ---------------------------------------------------
  free  energy   TOTEN  =     -1080.34441575 eV

  energy  without entropy=    -1080.34441575  energy(sigma->0) =    -1080.34441575

 dipolmoment           0.000000      0.000000     -0.393324 electrons x Angstroem

 POSITION                                       TOTAL-FORCE (eV/Angst)
 -----------------------------------------------------------------------------------
      0.93377      1.43398     22.35476        -0.056186      0.018680     -0.057870
      6.72691      2.47088     21.51581        -0.062048     -0.037655     -0.000978
      6.30910      1.53613      9.76980        -0.219167      0.171963     -0.104726
      7.77988      5.51264      9.59392        -0.043458      0.101549     -0.100649
      3.63851      5.55590      9.65076        -0.001967      0.035807      0.016720
      2.40226      1.51573      9.57407        -0.104469      0.068708     -0.032679
      3.37124      2.25962     13.04156         0.388398      0.241450     -0.444120
      4.60893      6.22267     13.05198         0.484089     -1.091031     -0.584538
      8.87769      6.30926     13.09761         0.364480     -0.038085     -0.044513
      7.65545      2.28269     13.19059         0.269560      0.108659     -0.815434
      8.90496      3.25004     17.04130         0.499371     -0.127152     -0.395431
     10.21074      7.22377     17.10566        -0.019471     -0.004440     -0.716931
      6.16151      7.25502     17.14370         0.217905      0.285199     -0.274485
      4.90706      3.25035     17.15189        -0.121394      0.001401     -0.621852
      5.97608      4.11190     20.61456        -0.088260      0.157510     -0.118623
      4.65164      0.14384     20.64583        -0.031085      0.043948     -0.187437
      0.60597      0.18891     20.47072         0.211869      0.074008     -0.155997
      1.99307      3.99384     20.71161        -0.046809      0.169466     -0.182415
      7.40714      6.06263      8.37755        -0.030125      0.060327      0.059506
      2.05332      2.06560      8.35155        -0.067396      0.088857      0.012960
      4.87996      5.42604      9.00398        -0.087225      0.125027     -0.078541
      5.41195      2.47976      9.45821         0.113152     -0.067042      0.035341
      7.62339      1.53221      9.22752         0.052249      0.050660     -0.089279
      2.89464      6.64062      9.48865         0.028054     -0.037842      0.035289
      8.55883      4.31301      9.52189        -0.015937     -0.045306     -0.066595
      3.22972      0.35765      9.55458         0.006019     -0.002677     -0.037180
      6.16770      0.56726     10.70985         0.003647     -0.042920      0.051247
      3.36680      4.49232     10.52193         0.004038     -0.016519     -0.019175
      7.48715      5.94664     10.81592         0.064822      0.029938      0.049615
      1.90003      1.88748     10.76227        -0.009426     -0.025955      0.056285
      4.66491      6.99250     11.93494        -0.013469      0.007991      0.155747
      7.60636      2.93473     12.02252         0.074445     -0.113696      0.207966
      4.45633      2.27608     12.17411        -0.104986     -0.030948      0.100795
      9.94281      6.28059     12.26403        -0.083753     -0.015102      0.113384
      4.98861      4.88917     13.06163        -0.194864      0.681264      0.667923
      8.27755      1.02867     13.21035         0.182496     -0.061019      0.592752
      2.53376      3.25880     13.30118        -0.234127      0.104461      0.284944
      8.06730      7.36128     13.38192        -0.112399      0.118290      0.468397
      3.18575      0.99236     13.57147        -0.140794     -0.084682      0.489333
      8.57714      5.03625     13.62711        -0.309871     -0.079665      0.416199
      4.28059      6.71248     14.32153        -0.264439      0.408701      0.768127
      7.19136      2.75742     14.39652        -0.147956      0.140337      0.524388
      9.86935      7.77509     15.86750         0.005858     -0.100304      0.270609
      4.66868      3.89055     15.93709         0.033660     -0.182266      0.622152
      7.35286      7.12458     16.44367        -0.130053     -0.201819      0.464842
      8.03145      4.17630     16.52589         0.331591     -0.005048      1.174704
      2.15035      3.26288     16.65182        -0.283822     -0.222965      0.491031
      2.84885      0.45230     16.96596         0.219216     -0.038806      0.645509
      2.96397      6.09550     17.05602        -0.021500      0.287123      0.683094
      5.73071      2.12933     17.12044        -0.047555      0.108605     -0.029492
      8.61407      2.39301     18.04313        -0.083313     -0.112851      0.117652
      5.92545      6.23475     18.07504         0.125032     -0.103811      0.255023
      9.79697      7.68144     18.29240        -0.042682     -0.025169      0.198392
      4.34434      3.59529     18.32880        -0.012559      0.070876      0.268037
      4.61320      0.86694     19.51563        -0.014369     -0.120323      0.186979
      1.96831      4.56627     19.49724         0.020136     -0.090772      0.204404
      7.03672      4.05508     19.68531        -0.016580     -0.048101      0.110271
      1.68164      0.18795     19.65144        -0.065238     -0.021504      0.214667
      7.93233      6.77206     20.61214         0.049744      0.003743      0.260835
      2.61344      2.74588     20.81217         0.090183     -0.076077      0.337862
      5.09305      5.07213     20.70813         0.158781     -0.107371      0.235019
      7.86373      1.20430     20.80918         0.132388     -0.130376      0.303568
      5.87491      2.91936     21.35530         0.025796     -0.035208      0.133954
      2.80616      6.76552     20.94402        -0.134586     -0.066613      0.167452
      4.16335      0.44932     21.87304        -0.179390      0.172379      0.166068
      1.46648      4.55395     21.86718        -0.043664     -0.021579      0.072437
      1.59656      1.25761     23.04557         0.206103      0.051091      0.025161
      5.67544      6.92563      8.02501         0.141056     -0.167123      0.208074
      8.38652      2.93296      8.08262         0.147665     -0.159113      0.238436
      5.29586      3.86947     11.14404         0.004194     -0.026352     -0.266577
      1.52553      0.76933     14.77524        -0.131892     -0.101657     -0.945626
      6.99350      4.70528     14.88562        -0.721415      0.181553     -1.739041
      5.60347      0.80319     15.39422         0.093524     -0.098619     -1.053729
      2.92318      4.75520     15.45765         0.195364      0.113850     -1.245119
      7.87564      5.61169     18.68579        -0.072586     -0.043256     -0.503841
      3.30763      2.09951     22.60145        -0.100431     -0.196273     -0.377115
      9.33341      6.49481     22.09522        -0.020682     -0.015659     -0.194300
      0.22835      0.14724     11.11175         0.077866      0.030302     -0.133980
      4.25154      0.02074     11.64799        -0.096378     -0.094728     -0.251344
      1.39336      4.10916     11.62701        -0.018686     -0.061567     -0.211562
      2.68581      1.91614     18.61584         0.050690      0.072485     -0.313572
      6.71400      1.77144     19.03435        -0.102627      0.181453     -0.349799
      3.90383      5.78558     19.12268        -0.122348      0.029389     -0.418601
 -----------------------------------------------------------------------------------
    total drift:                               -0.026080     -0.079266     -0.027847
```

So E = −1080.3444 − (−1064.6823) − (−15.0644) = −0.598 eV, against PET-MAD's −0.642. The largest force on the molecule's atoms is 0.21 eV/Å.

### Result

| Molecule | PET-MAD (eV) | DFT at that geometry, where checked (eV) | Closest contacts (Å) |
| --- | --- | --- | --- |
| NH₃ | −0.89 | −0.77 | H–O 2.15, N–Sb 2.53 |
| H₂O | −0.87 | −0.79 | H–O 1.72, O–O 2.69 |
| CO₂ | −0.76 | −0.47 | C–O 2.85, O–O 3.00 |
| H₂O, split | −0.64 | −0.60 | H–O 0.98, O–Sb 1.96 |
| CO | −0.37 |  | C–O 2.92, O–O 3.19 |

DFT differs from PET-MAD by +0.12, +0.08, +0.29 and +0.04 eV. The largest in size, 0.29 eV, is taken as PET-MAD's error bar for the molecules that were checked.

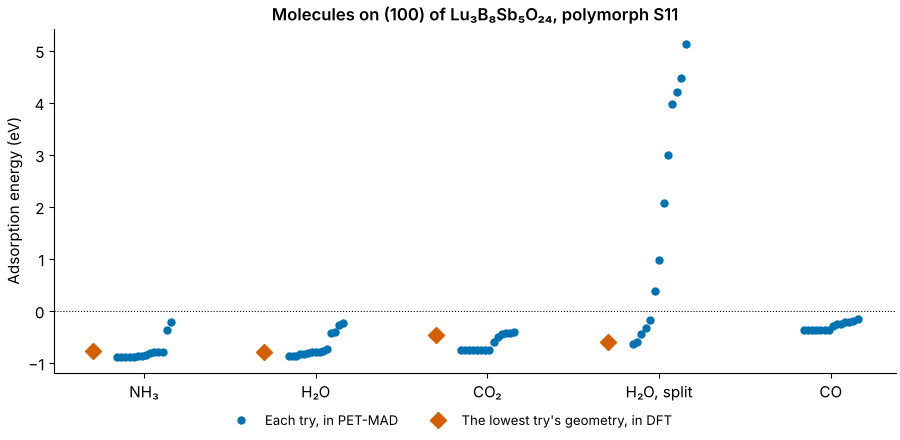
The adsorption energy at the end of each try that counts. Below zero the molecule is bound.

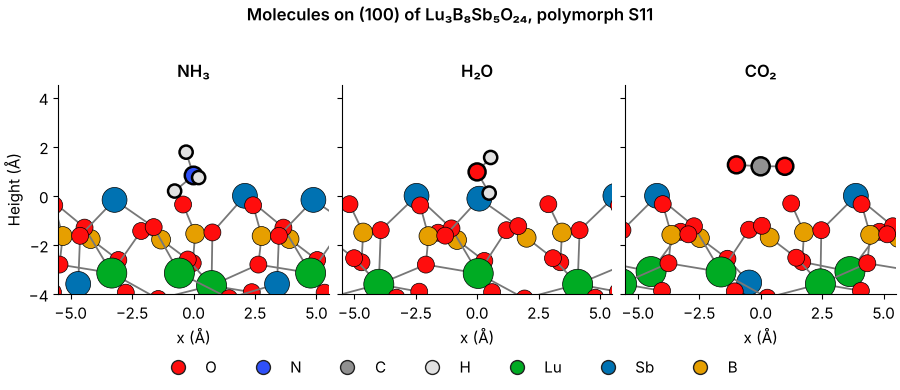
The geometries of the most strongly bound molecules in PET-MAD, seen along y, with a slice of the slab 7.2 Å deep. The molecule's atoms have heavy outlines and are drawn in front, and heights are from the face's outermost atom, which can lie outside the slice.

### Limits

These are static energies at 0 K for one molecule in each cell, with no zero-point energy or entropy. No barrier to splitting was calculated, and a search from random starts can miss the lowest site. Molecules with a spin, such as O₂, were left out, as PET-MAD has none. CO₂ was only started straight, and its lowest try stayed nearly so. Bent and bonded to the face, it might bind far more strongly. Under H₂O, split, an atom of the face moves 1.0 Å.
